# Simulated properties of Si3Sn2Se9O, polymorph F1

The nominal charges in Si3Sn2Se9O are Si +4, Sn +4, Se -2 and O -2. A structure search gave the polymorphs and their orderings their names. “The learned potential” is the interatomic potential of that search. Our DFT code, like VASP, is a plane-wave DFT code. These logs supplement a report on the compound, whose other calculations supply the inputs that aren't derived here.

F1-80, an ordering of polymorph F1, as relaxed in r²SCAN+rVV10 with no U, in fractional coordinates:
P1; a 4.766, b 15.423, c 18.436, α 112.5, β 91.8, γ 98.3
Si 0.398 0.419 0.489
Si 0.737 0.997 0.321
Si 0.039 0.575 0.542
Si 0.440 0.378 0.125
Si 0.335 0.171 0.050
Si 0.770 0.038 0.004
Si 0.636 0.787 0.255
Si 0.452 0.412 0.804
Si 0.345 0.205 0.728
Sn 0.746 0.004 0.655
Sn 0.175 0.850 0.943
Sn 0.045 0.612 0.872
Sn 0.326 0.199 0.396
Sn 0.644 0.766 0.582
Sn 0.035 0.584 0.193
Se 0.523 0.946 0.886
Se 0.971 0.890 0.700
Se 0.848 0.729 0.824
Se 0.298 0.687 0.652
Se 0.271 0.507 0.753
Se 0.735 0.493 0.595
Se 0.639 0.313 0.697
Se 0.121 0.304 0.517
Se 0.071 0.119 0.611
Se 0.564 0.084 0.436
Se 0.450 0.880 0.530
Se 0.940 0.893 0.360
Se 0.848 0.643 0.467
Se 0.373 0.700 0.313
Se 0.727 0.468 0.239
Se 0.572 0.344 0.372
Se 0.195 0.268 0.166
Se 0.990 0.096 0.272
Se 0.443 0.891 0.214
Se 0.927 0.947 0.063
Se 0.811 0.695 0.143
Se 0.367 0.733 0.992
Se 0.233 0.468 0.073
Se 0.724 0.502 0.920
Se 0.585 0.278 0.010
Se 0.162 0.303 0.836
Se 0.526 0.107 0.776
O 0.224 0.500 0.482
O 0.553 0.102 0.060
O 0.049 0.105 0.992
Si has 4 Se/O at 1.64–2.30 Å; Sn has 4 Se at 2.54–2.59 Å.
By those neighbours, the Si polyhedra share corners and edges with one another and form isolated groups and chains; the Sn polyhedra share edges with one another and form isolated groups. All the bonds between cations and anions together form sheets.

F1-1, one ordering of polymorph F1, as relaxed in r²SCAN+rVV10 with no U, in fractional coordinates:
P1; a 4.776, b 15.531, c 18.292, α 113.6, β 91.6, γ 98.1
Si 0.387 0.198 0.056
Si 0.470 0.404 0.143
Si 0.736 0.985 0.666
Si 0.843 0.226 0.407
Si 0.410 0.358 0.453
Si 0.748 0.043 0.003
Si 0.838 0.194 0.736
Si 0.047 0.594 0.209
Si 0.145 0.802 0.272
Sn 0.739 0.005 0.333
Sn 0.005 0.546 0.519
Sn 0.134 0.784 0.599
Sn 0.042 0.611 0.880
Sn 0.144 0.850 0.958
Sn 0.440 0.396 0.805
Se 0.977 0.129 0.287
Se 0.227 0.287 0.175
Se 0.767 0.498 0.256
Se 0.255 0.450 0.396
Se 0.339 0.703 0.317
Se 0.811 0.666 0.476
Se 0.986 0.902 0.386
Se 0.460 0.892 0.550
Se 0.607 0.131 0.461
Se 0.019 0.088 0.628
Se 0.650 0.285 0.682
Se 0.657 0.447 0.574
Se 0.251 0.509 0.753
Se 0.326 0.665 0.643
Se 0.820 0.726 0.838
Se 0.917 0.894 0.721
Se 0.491 0.931 0.891
Se 0.552 0.091 0.774
Se 0.054 0.122 0.949
Se 0.118 0.285 0.851
Se 0.657 0.313 0.030
Se 0.735 0.507 0.935
Se 0.248 0.500 0.100
Se 0.343 0.735 0.006
Se 0.846 0.692 0.166
Se 0.940 0.973 0.077
Se 0.398 0.889 0.214
O 0.566 0.119 0.064
O 0.627 0.294 0.396
O 0.131 0.292 0.464
Si has 4 Se/O at 1.63–2.30 Å; Sn has 4 Se at 2.54–2.59 Å.
By those neighbours, the Si polyhedra share corners and edges with one another and form isolated groups and chains; the Sn polyhedra share corners and edges with one another and form isolated groups and chains. All the bonds between cations and anions together form sheets.

A calculation below may use another cell or other axes, or relax the structure again.

## Charges and bonding of Si3Sn2Se9O in polymorph F1

Values are weighted means over 2 orderings of this polymorph, ordering F1-80 (P1) (83%) and ordering F1-1 (P1) (16%), which together stand for 99% of its weight at 300 K. Each one's share includes the orderings that it stands for, which have no DFT of their own.

Bader's analysis divides space at the surfaces across which the electron density has no gradient, so that each nucleus has a basin. The basins were found in the density of all electrons, rebuilt from the projector-augmented waves, with the weights of Yu and Trinkle in critic2. The smooth valence density was then added up in them, since a grid can't resolve the cusps at the nuclei.

### Ordering F1-80 (P1)

The cell has 45 atoms, and these vectors in Å, which fix the axes x, y and z and all fractional coordinates: a₁ = (4.7654, -0.0371, 0.0811); a₂ = (-2.4073, 15.2785, -0.1618); a₃ = (0.2403, -7.0893, 17.0163). The density is that of r²SCAN+rVV10 in VASP at 600 eV, on a 4×2×1 mesh of k-points, and is tabulated on a grid of 72×240×270 points.

```
       N       E                     dE             d eps       ncg     rms          rms(c)
DAV:   1    -0.653936054401E+03   -0.65394E+03   -0.74084E+00  3952   0.131E+01    0.474E+00
DAV:   2    -0.653868257164E+03    0.67797E-01   -0.78066E-01  4520   0.677E+00    0.367E+00
DAV:   3    -0.653894397223E+03   -0.26140E-01   -0.45593E-01  4464   0.253E+00    0.655E-01
DAV:   4    -0.653878377647E+03    0.16020E-01   -0.90191E-02  4424   0.170E+00    0.438E-01
DAV:   5    -0.653878700095E+03   -0.32245E-03   -0.13325E-02  4472   0.549E-01    0.157E-01
DAV:   6    -0.653878625866E+03    0.74229E-04   -0.10583E-03  4432   0.234E-01    0.832E-02
DAV:   7    -0.653878400701E+03    0.22517E-03   -0.34654E-04  3896   0.103E-01    0.288E-02
DAV:   8    -0.653878439827E+03   -0.39126E-04   -0.30256E-05  2384   0.612E-02    0.136E-02
DAV:   9    -0.653878369918E+03    0.69909E-04   -0.28038E-05  2424   0.534E-02    0.966E-03
DAV:  10    -0.653878396441E+03   -0.26523E-04   -0.83328E-06  2032   0.478E-02    0.396E-03
DAV:  11    -0.653878397695E+03   -0.12533E-05   -0.68128E-06  1992   0.341E-02
   1 F= -.65387840E+03 E0= -.65387840E+03  d E =-.525751E-16
```

This is critic2's table, with the atoms in order of atomic number. Volumes are in bohr³, each of 0.14818 Å³. The last column has the valence electrons in each basin, and the columns cp, ncp and mult, which label the sites, aren't used. Nor are Pop and Lap, the sums of the whole density and its Laplacian, which the cusps spoil.

```
* Integrated atomic properties
# Integrable properties 1 to 4
# Id   cp   ncp   Name  Z   mult     Volume            Pop             Lap          electrons
  1    1    1      O    8   --   1.21845274E+02  9.71045396E+00  2.99995736E-01  7.63499697E+00
  2    2    2      O    8   --   1.24396708E+02  9.63078263E+00  1.16698546E-01  7.63925970E+00
  3    3    3      O    8   --   1.29197500E+02  9.72454880E+00 -2.05587833E-01  7.64287016E+00
  4    4    4      Si   14  --   4.66341705E+01  1.13396549E+01 -2.48321165E-02  1.56493775E+00
  5    5    5      Si   14  --   6.00135275E+01  1.17631426E+01  1.19131466E-01  1.91462335E+00
  6    6    6      Si   14  --   4.56890291E+01  1.12937479E+01 -9.46348473E-02  1.54536267E+00
  7    7    7      Si   14  --   6.15623444E+01  1.17962807E+01  2.56598816E-02  1.92385979E+00
  8    8    8      Si   14  --   3.56444983E+01  1.11173459E+01  2.87625201E-02  1.22389079E+00
  9    9    9      Si   14  --   3.51319481E+01  1.13479509E+01  1.68293016E-01  1.23016684E+00
  10   10   10     Si   14  --   6.03878902E+01  1.25005973E+01  1.30586148E-02  1.92447109E+00
  11   11   11     Si   14  --   5.88538538E+01  1.22096822E+01 -3.34767129E-02  1.90043477E+00
  12   12   12     Si   14  --   5.90491898E+01  1.18116661E+01  9.45018132E-03  1.90472180E+00
  13   13   13     Se   34  --   2.52375060E+02  3.38842754E+01 -6.72926206E-01  6.88049138E+00
  14   14   14     Se   34  --   2.39134539E+02  3.39616423E+01 -2.66780547E-04  6.61739921E+00
  15   15   15     Se   34  --   2.35134764E+02  3.31300086E+01  1.00022665E-01  6.61366746E+00
  16   16   16     Se   34  --   2.27233122E+02  4.59121215E+01  4.84086660E+00  6.86821479E+00
  17   17   17     Se   34  --   2.27333371E+02  3.36774246E+01 -3.35665830E+00  6.85286791E+00
  18   18   18     Se   34  --   2.23212057E+02  3.35894086E+01 -1.54724210E+00  7.09904332E+00
  19   19   19     Se   34  --   2.30281533E+02  3.39990618E+01 -2.10379572E-01  7.03044908E+00
  20   20   20     Se   34  --   2.35476000E+02  3.45460893E+01 -1.85976916E+00  6.85672699E+00
  21   21   21     Se   34  --   2.44704505E+02  3.34436017E+01  2.93199629E+00  6.85267121E+00
  22   22   22     Se   34  --   2.39088262E+02  3.34272252E+01 -3.63188685E-01  6.83683449E+00
  23   23   23     Se   34  --   2.53199574E+02  4.09564625E+01 -1.04048412E+00  6.62126016E+00
  24   24   24     Se   34  --   2.36308917E+02  3.36430001E+01  1.15735438E+00  7.01867542E+00
  25   25   25     Se   34  --   2.65705253E+02  3.62192994E+01 -1.01346859E+00  6.86325911E+00
  26   26   26     Se   34  --   2.52178316E+02  3.33106115E+01  8.68812634E-01  6.84434009E+00
  27   27   27     Se   34  --   2.65815338E+02  3.33504267E+01 -1.45150081E+00  6.83309798E+00
  28   28   28     Se   34  --   2.71749952E+02  3.33283314E+01  2.19278085E+00  6.85376147E+00
  29   29   29     Se   34  --   2.69070415E+02  3.40531214E+01  7.24396164E-01  7.08725867E+00
  30   30   30     Se   34  --   2.70596990E+02  3.33942325E+01 -1.61107246E+00  6.85600710E+00
  31   31   31     Se   34  --   2.37660665E+02  3.51131264E+01  1.43676914E-01  7.01887129E+00
  32   32   32     Se   34  --   2.48083915E+02  3.37978744E+01 -3.00499249E-02  6.88527648E+00
  33   33   33     Se   34  --   2.40445814E+02  3.33776873E+01  1.82366829E-01  6.83372255E+00
  34   34   34     Se   34  --   2.41629867E+02  3.39256583E+01  3.42802508E-01  6.62504498E+00
  35   35   35     Se   34  --   2.40066271E+02  3.37266556E+01  3.22692649E-01  6.83278607E+00
  36   36   36     Se   34  --   2.45003581E+02  3.43479697E+01  1.17795493E+00  6.85288073E+00
  37   37   37     Se   34  --   2.57959550E+02  3.54720827E+01 -1.72085930E+00  7.07547391E+00
  38   38   38     Se   34  --   2.41501415E+02  3.47930333E+01  3.43026733E-01  7.03059154E+00
  39   39   39     Se   34  --   2.59506503E+02  3.42245591E+01  1.05708979E+00  6.85175663E+00
  40   40   40     Sn   50  --   1.38899492E+02  4.70617757E+01 -1.62811254E-01  1.27473367E+01
  41   41   41     Sn   50  --   1.36935122E+02  4.70213589E+01 -1.35312341E-01  1.27379733E+01
  42   42   42     Sn   50  --   1.37887904E+02  4.73203926E+01 -2.46732550E-02  1.27473255E+01
  43   43   43     Sn   50  --   1.40217638E+02  5.58858936E+01 -1.07555049E+00  1.27321664E+01
  44   44   44     Sn   50  --   1.37347315E+02  4.76514057E+01 -5.58203328E-01  1.27330928E+01
  45   45   45     Sn   50  --   1.40707646E+02  4.71420064E+01  2.60582815E-02  1.27600797E+01
------------------------------------------------------------------------------------------------
  Sum                            8.32085660E+03  1.36293368E+03 -1.61254239E-11  3.00000000E+02
```

critic2 took 20.0 s, reading the grids included, with 16 threads (AMD EPYC).

The basins hold 300.000 of the cell's 300 valence electrons, and fill 1233.02 of its 1233.02 Å³. An atom's charge is the valence count that the calculation gives it, less the electrons N in its basin. Its radius is that of a sphere of the basin's volume.

| Site | Atoms | Fractional position | Valence | N | Charge (e) | Volume (Å³) | Radius (Å) |
| --- | --- | --- | --- | --- | --- | --- | --- |
| Si1 | 1 | 0.979 0.581 0.511 | 4 | 1.565 | +2.435 | 6.91 | 1.18 |
| Si2 | 1 | 0.741 0.003 0.679 | 4 | 1.915 | +2.085 | 8.89 | 1.29 |
| Si3 | 1 | 0.465 0.425 0.458 | 4 | 1.545 | +2.455 | 6.77 | 1.17 |
| Si4 | 1 | 0.062 0.622 0.875 | 4 | 1.924 | +2.076 | 9.12 | 1.30 |
| Si5 | 1 | 0.164 0.829 0.950 | 4 | 1.224 | +2.776 | 5.28 | 1.08 |
| Si6 | 1 | 0.732 0.962 0.996 | 4 | 1.230 | +2.770 | 5.21 | 1.08 |
| Si7 | 1 | 0.849 0.213 0.745 | 4 | 1.925 | +2.075 | 8.95 | 1.29 |
| Si8 | 1 | 0.040 0.588 0.196 | 4 | 1.900 | +2.100 | 8.72 | 1.28 |
| Si9 | 1 | 0.141 0.795 0.272 | 4 | 1.905 | +2.095 | 8.75 | 1.28 |
| Sn1 | 1 | 0.743 0.996 0.345 | 14 | 12.747 | +1.253 | 20.58 | 1.70 |
| Sn2 | 1 | 0.325 0.150 0.057 | 14 | 12.738 | +1.262 | 20.29 | 1.69 |
| Sn3 | 1 | 0.433 0.388 0.128 | 14 | 12.747 | +1.253 | 20.43 | 1.70 |
| Sn4 | 1 | 0.126 0.801 0.604 | 14 | 12.732 | +1.268 | 20.78 | 1.71 |
| Sn5 | 1 | 0.878 0.234 0.418 | 14 | 12.733 | +1.267 | 20.35 | 1.69 |
| Sn6 | 1 | 0.451 0.416 0.807 | 14 | 12.760 | +1.240 | 20.85 | 1.71 |
| Se1 | 1 | 0.577 0.054 0.114 | 6 | 6.880 | -0.880 | 37.40 | 2.07 |
| Se2 | 1 | 0.081 0.110 0.300 | 6 | 6.617 | -0.617 | 35.44 | 2.04 |
| Se3 | 1 | 0.119 0.271 0.176 | 6 | 6.614 | -0.614 | 34.84 | 2.03 |
| Se4 | 1 | 0.611 0.313 0.348 | 6 | 6.868 | -0.868 | 33.67 | 2.00 |
| Se5 | 1 | 0.764 0.493 0.247 | 6 | 6.853 | -0.853 | 33.69 | 2.00 |
| Se6 | 1 | 0.242 0.507 0.405 | 6 | 7.099 | -1.099 | 33.08 | 1.99 |
| Se7 | 1 | 0.325 0.687 0.303 | 6 | 7.030 | -1.030 | 34.12 | 2.01 |
| Se8 | 1 | 0.816 0.696 0.483 | 6 | 6.857 | -0.857 | 34.89 | 2.03 |
| Se9 | 1 | 0.952 0.881 0.389 | 6 | 6.853 | -0.853 | 36.26 | 2.05 |
| Se10 | 1 | 0.480 0.916 0.564 | 6 | 6.837 | -0.837 | 35.43 | 2.04 |
| Se11 | 1 | 0.570 0.120 0.470 | 6 | 6.621 | -0.621 | 37.52 | 2.08 |
| Se12 | 1 | 0.047 0.107 0.640 | 6 | 7.019 | -1.019 | 35.02 | 2.03 |
| Se13 | 1 | 0.205 0.357 0.533 | 6 | 6.863 | -0.863 | 39.37 | 2.11 |
| Se14 | 1 | 0.673 0.300 0.687 | 6 | 6.844 | -0.844 | 37.37 | 2.07 |
| Se15 | 1 | 0.258 0.532 0.761 | 6 | 6.833 | -0.833 | 39.39 | 2.11 |
| Se16 | 1 | 0.228 0.656 0.628 | 6 | 6.854 | -0.854 | 40.27 | 2.13 |
| Se17 | 1 | 0.927 0.732 0.834 | 6 | 7.087 | -1.087 | 39.87 | 2.12 |
| Se18 | 1 | 0.895 0.904 0.728 | 6 | 6.856 | -0.856 | 40.10 | 2.12 |
| Se19 | 1 | 0.552 0.109 0.786 | 6 | 7.019 | -1.019 | 35.22 | 2.03 |
| Se20 | 1 | 0.980 0.053 0.937 | 6 | 6.885 | -0.885 | 36.76 | 2.06 |
| Se21 | 1 | 0.116 0.305 0.857 | 6 | 6.834 | -0.834 | 35.63 | 2.04 |
| Se22 | 1 | 0.634 0.267 0.008 | 6 | 6.625 | -0.625 | 35.81 | 2.04 |
| Se23 | 1 | 0.764 0.532 0.927 | 6 | 6.833 | -0.833 | 35.57 | 2.04 |
| Se24 | 1 | 0.223 0.498 0.080 | 6 | 6.853 | -0.853 | 36.31 | 2.05 |
| Se25 | 1 | 0.307 0.722 0.990 | 6 | 7.075 | -1.075 | 38.23 | 2.09 |
| Se26 | 1 | 0.859 0.697 0.164 | 6 | 7.031 | -1.031 | 35.79 | 2.04 |
| Se27 | 1 | 0.419 0.893 0.224 | 6 | 6.852 | -0.852 | 38.45 | 2.09 |
| O1 | 1 | 0.723 0.500 0.518 | 6 | 7.635 | -1.635 | 18.06 | 1.63 |
| O2 | 1 | 0.451 0.898 0.940 | 6 | 7.639 | -1.639 | 18.43 | 1.64 |
| O3 | 1 | 0.944 0.895 0.008 | 6 | 7.643 | -1.643 | 19.15 | 1.66 |

For an error bar the charges were found again in r²SCAN with lighter settings: 500 eV, a 3×1×1 mesh, a grid of 60×192×240 points and no rVV10.

```
* Integrated atomic properties
# Integrable properties 1 to 4
# Id   cp   ncp   Name  Z   mult     Volume            Pop             Lap          electrons
  1    1    1      O    8   --   1.21359213E+02  9.62219643E+00  5.49857200E-01  7.62871489E+00
  2    2    2      O    8   --   1.24010372E+02  9.62890917E+00 -1.36892446E+00  7.63384770E+00
  3    3    3      O    8   --   1.28886463E+02  9.68213126E+00 -1.02387886E+00  7.63818161E+00
  4    4    4      Si   14  --   4.68838585E+01  1.12531145E+01  3.26342133E-02  1.57660791E+00
  5    5    5      Si   14  --   6.01812878E+01  1.15906939E+01  1.26968581E-01  1.92564948E+00
  6    6    6      Si   14  --   4.60372255E+01  1.18999170E+01  6.44957756E-02  1.55913654E+00
  7    7    7      Si   14  --   6.18795881E+01  1.16240071E+01 -4.25330586E-02  1.93631073E+00
  8    8    8      Si   14  --   3.56780702E+01  1.18084327E+01 -2.15962460E-01  1.23383211E+00
  9    9    9      Si   14  --   3.54389054E+01  1.15259113E+01  3.82708526E-02  1.24356306E+00
  10   10   10     Si   14  --   6.05950806E+01  1.34975015E+01 -1.63757270E-01  1.93587623E+00
  11   11   11     Si   14  --   5.90600427E+01  1.19203131E+01  1.91746989E-01  1.91201707E+00
  12   12   12     Si   14  --   5.92706245E+01  1.14531015E+01  1.00213351E-01  1.91679791E+00
  13   13   13     Se   34  --   2.52756818E+02  3.33022697E+01 -4.48725296E-01  6.87643700E+00
  14   14   14     Se   34  --   2.39175274E+02  4.26051300E+01  3.43115709E+00  6.61580084E+00
  15   15   15     Se   34  --   2.35385730E+02  4.01020733E+01 -4.28605992E+00  6.61262707E+00
  16   16   16     Se   34  --   2.27108110E+02  3.33140254E+01  4.96843496E-01  6.86317121E+00
  17   17   17     Se   34  --   2.27269064E+02  3.33873906E+01  1.68614419E-01  6.84735380E+00
  18   18   18     Se   34  --   2.23131683E+02  3.35956516E+01  5.00828211E-01  7.09368872E+00
  19   19   19     Se   34  --   2.30132709E+02  3.36508260E+01 -1.86936586E-02  7.02552233E+00
  20   20   20     Se   34  --   2.35441025E+02  3.40128070E+01 -2.97016592E+00  6.85321780E+00
  21   21   21     Se   34  --   2.44861820E+02  3.71415921E+01  3.02092373E+00  6.84977126E+00
  22   22   22     Se   34  --   2.39108329E+02  3.36090048E+01  2.31373336E-01  6.83306756E+00
  23   23   23     Se   34  --   2.53652063E+02  3.43325928E+01 -1.85661198E+00  6.62069453E+00
  24   24   24     Se   34  --   2.36147782E+02  3.35503275E+01  7.77174505E-01  7.01323167E+00
  25   25   25     Se   34  --   2.65881455E+02  3.33507973E+01  4.37269764E-01  6.85820890E+00
  26   26   26     Se   34  --   2.52219432E+02  3.33503500E+01  8.38132377E-01  6.83904480E+00
  27   27   27     Se   34  --   2.65737985E+02  3.33358794E+01 -1.39536976E+00  6.82883374E+00
  28   28   28     Se   34  --   2.72283270E+02  3.39257903E+01  4.21294475E+00  6.85119912E+00
  29   29   29     Se   34  --   2.69188805E+02  3.34899174E+01  1.51190178E-02  7.08271223E+00
  30   30   30     Se   34  --   2.70607387E+02  3.37225874E+01 -6.09911101E-01  6.85069369E+00
  31   31   31     Se   34  --   2.37688814E+02  3.39231702E+01 -6.89258148E-01  7.01471617E+00
  32   32   32     Se   34  --   2.48178714E+02  3.43714673E+01  2.08255853E+00  6.87969836E+00
  33   33   33     Se   34  --   2.40468565E+02  3.43957107E+01  3.07522435E-01  6.82949680E+00
  34   34   34     Se   34  --   2.41912729E+02  3.45731800E+01  4.92025253E-01  6.62419760E+00
  35   35   35     Se   34  --   2.39988955E+02  3.37610558E+01  2.69221261E-01  6.82733380E+00
  36   36   36     Se   34  --   2.45159319E+02  3.32660099E+01 -4.20443305E-01  6.85022155E+00
  37   37   37     Se   34  --   2.58026408E+02  3.34637556E+01  4.64329476E-01  7.07027954E+00
  38   38   38     Se   34  --   2.41511674E+02  3.34162977E+01 -1.25842603E-01  7.02554396E+00
  39   39   39     Se   34  --   2.59212107E+02  3.33495172E+01 -1.09411725E+00  6.84602412E+00
  40   40   40     Sn   50  --   1.38442470E+02  4.64262878E+01  3.18668161E-01  1.27504143E+01
  41   41   41     Sn   50  --   1.36556167E+02  4.64047589E+01  2.35684104E-02  1.27407158E+01
  42   42   42     Sn   50  --   1.37455715E+02  4.72963903E+01  1.56146947E-01  1.27502497E+01
  43   43   43     Sn   50  --   1.39677671E+02  4.67869520E+01 -3.39573571E+00  1.27349171E+01
  44   44   44     Sn   50  --   1.36951766E+02  4.73507416E+01  7.14863223E-02  1.27364647E+01
  45   45   45     Sn   50  --   1.40256052E+02  5.15473267E+01  7.05896297E-01  1.27639169E+01
------------------------------------------------------------------------------------------------
  Sum                            8.32085660E+03  1.34961786E+03 -1.02640119E-11  3.00000002E+02
```

critic2 took 9.4 s, reading the grids included, with 16 threads (AMD EPYC).

Then they were found with those settings in the hybrid HSE06.

```
       N       E                     dE             d eps       ncg     rms          rms(c)
DAV:   1    -0.253955837666E+03   -0.25396E+03   -0.70676E+00  1208   0.127E+01    0.204E+00
DAV:   2    -0.254056702439E+03   -0.10086E+00   -0.79374E-01  1360   0.367E+00    0.205E+00
DAV:   3    -0.254049749357E+03    0.69531E-02   -0.42933E-02  1192   0.114E+00    0.170E+00
DAV:   4    -0.254045710353E+03    0.40390E-02   -0.17909E-02  1144   0.497E-01    0.133E+00
DAV:   5    -0.254045401448E+03    0.30890E-03   -0.81984E-03   912   0.413E-01    0.103E+00
DAV:   6    -0.254045497025E+03   -0.95577E-04   -0.16191E-03   544   0.363E-01    0.780E-01
DAV:   7    -0.254045835990E+03   -0.33897E-03   -0.41423E-03   552   0.459E-01    0.588E-01
DAV:   8    -0.254046017821E+03   -0.18183E-03   -0.10771E-03   464   0.354E-01    0.442E-01
DAV:   9    -0.254046134428E+03   -0.11661E-03   -0.78565E-04   448   0.427E-01    0.333E-01
DAV:  10    -0.254046240865E+03   -0.10644E-03   -0.78950E-04   448   0.336E-01    0.251E-01
DAV:  11    -0.254046335960E+03   -0.95095E-04   -0.67764E-04   448   0.397E-01    0.189E-01
DAV:  12    -0.254046420856E+03   -0.84897E-04   -0.63321E-04   448   0.308E-01    0.142E-01
DAV:  13    -0.254046490545E+03   -0.69689E-04   -0.51491E-04   448   0.347E-01    0.107E-01
DAV:  14    -0.254046549157E+03   -0.58612E-04   -0.45121E-04   448   0.270E-01
   1 F= -.25404655E+03 E0= -.25404655E+03  d E =-.510751E-17
```

```
* Integrated atomic properties
# Integrable properties 1 to 4
# Id   cp   ncp   Name  Z   mult     Volume            Pop             Lap          electrons
  1    1    1      O    8   --   1.21380875E+02  9.62466951E+00  5.10583876E-01  7.63109248E+00
  2    2    2      O    8   --   1.23920854E+02  9.62803659E+00 -1.32781677E+00  7.63282887E+00
  3    3    3      O    8   --   1.28871096E+02  9.68113562E+00 -1.21166456E+00  7.63708750E+00
  4    4    4      Si   14  --   4.70150015E+01  1.12664282E+01  4.12763726E-02  1.59012656E+00
  5    5    5      Si   14  --   6.01459291E+01  1.16022051E+01  1.27603127E-01  1.93744973E+00
  6    6    6      Si   14  --   4.62113976E+01  1.19140134E+01  5.80390609E-02  1.57341962E+00
  7    7    7      Si   14  --   6.17944928E+01  1.16355120E+01 -5.96034913E-02  1.94804447E+00
  8    8    8      Si   14  --   3.59926287E+01  1.18272053E+01 -2.20210690E-01  1.25248868E+00
  9    9    9      Si   14  --   3.57097805E+01  1.15425293E+01  4.91384856E-02  1.26010604E+00
  10   10   10     Si   14  --   6.05502812E+01  1.35086591E+01 -1.34687289E-01  1.94733422E+00
  11   11   11     Si   14  --   5.90556641E+01  1.19324897E+01  1.60895334E-01  1.92444469E+00
  12   12   12     Si   14  --   5.92640843E+01  1.14652281E+01  9.32189203E-02  1.92918045E+00
  13   13   13     Se   34  --   2.52832209E+02  3.32998467E+01 -5.71107236E-01  6.87359043E+00
  14   14   14     Se   34  --   2.39476372E+02  4.26096318E+01  3.64372698E+00  6.62012900E+00
  15   15   15     Se   34  --   2.35649662E+02  4.01061224E+01 -4.30555741E+00  6.61618631E+00
  16   16   16     Se   34  --   2.27367095E+02  3.33158236E+01  4.14902622E-01  6.86459591E+00
  17   17   17     Se   34  --   2.27576638E+02  3.33903697E+01  1.21750921E-01  6.84997395E+00
  18   18   18     Se   34  --   2.23189665E+02  3.35910587E+01  4.56769762E-01  7.08861173E+00
  19   19   19     Se   34  --   2.30090672E+02  3.36438836E+01  1.78503637E-02  7.01839397E+00
  20   20   20     Se   34  --   2.35429121E+02  3.40085767E+01 -2.92127487E+00  6.84866945E+00
  21   21   21     Se   34  --   2.45169131E+02  3.71444576E+01  2.98462047E+00  6.85248499E+00
  22   22   22     Se   34  --   2.39455795E+02  3.36123236E+01  1.81186337E-01  6.83619189E+00
  23   23   23     Se   34  --   2.53902822E+02  3.43355482E+01 -1.85716666E+00  6.62367023E+00
  24   24   24     Se   34  --   2.36185478E+02  3.35445662E+01  7.60691958E-01  7.00741482E+00
  25   25   25     Se   34  --   2.66030699E+02  3.33488785E+01  3.48080882E-01  6.85634677E+00
  26   26   26     Se   34  --   2.52475509E+02  3.33519268E+01  8.21122474E-01  6.84058439E+00
  27   27   27     Se   34  --   2.66109898E+02  3.33371955E+01 -1.16639841E+00  6.83015106E+00
  28   28   28     Se   34  --   2.72237131E+02  3.39198501E+01  3.91514345E+00  6.84534296E+00
  29   29   29     Se   34  --   2.69025418E+02  3.34783398E+01  3.75742086E-02  7.07098505E+00
  30   30   30     Se   34  --   2.71055891E+02  3.37247566E+01 -6.02430393E-01  6.85294701E+00
  31   31   31     Se   34  --   2.37694050E+02  3.39173948E+01 -6.88924836E-01  7.00886175E+00
  32   32   32     Se   34  --   2.48209992E+02  3.43687741E+01  2.06530077E+00  6.87654128E+00
  33   33   33     Se   34  --   2.40718070E+02  3.43971347E+01  2.82343194E-01  6.83077426E+00
  34   34   34     Se   34  --   2.42193829E+02  3.45770156E+01  4.37330711E-01  6.62775375E+00
  35   35   35     Se   34  --   2.40251910E+02  3.37625183E+01  2.98380627E-01  6.82853187E+00
  36   36   36     Se   34  --   2.45444088E+02  3.32684767E+01 -3.18066729E-01  6.85254283E+00
  37   37   37     Se   34  --   2.57809679E+02  3.34517672E+01  4.04241375E-01  7.05796381E+00
  38   38   38     Se   34  --   2.41455837E+02  3.34092213E+01 -1.23879540E-01  7.01840705E+00
  39   39   39     Se   34  --   2.59679835E+02  3.33526716E+01 -9.04648056E-01  6.84917558E+00
  40   40   40     Sn   50  --   1.37559411E+02  4.64108838E+01  3.27417263E-01  1.27357316E+01
  41   41   41     Sn   50  --   1.35751827E+02  4.63899443E+01  6.49320310E-03  1.27264019E+01
  42   42   42     Sn   50  --   1.36607305E+02  4.72813231E+01  2.05282274E-01  1.27358855E+01
  43   43   43     Sn   50  --   1.38766896E+02  4.67718601E+01 -3.16698812E+00  1.27204144E+01
  44   44   44     Sn   50  --   1.36106765E+02  4.73358877E+01  1.78973979E-01  1.27222154E+01
  45   45   45     Sn   50  --   1.39435813E+02  5.15319909E+01  6.30486058E-01  1.27489277E+01
------------------------------------------------------------------------------------------------
  Sum                            8.32085660E+03  1.34961813E+03 -1.94655403E-12  3.00000002E+02
```

The error bar is the root of the sum of the squares of the two changes in each element's mean. It covers the settings and the choice between these two functionals, and not the choice of how to divide space.

| Element | First run (e) | Lighter settings (e) | HSE06 (e) | ± |
| --- | --- | --- | --- | --- |
| Si | +2.319 | +2.307 | +2.293 | 0.018 |
| Sn | +1.257 | +1.254 | +1.268 | 0.015 |
| Se | -0.870 | -0.866 | -0.865 | 0.004 |
| O | -1.639 | -1.634 | -1.634 | 0.006 |

Hirshfeld's rule divides space otherwise. It shares the density at each point among the atoms in proportion to their free, neutral densities, and usually gives smaller charges. Here it was applied to the smooth valence density of the first run.

```
* Integrated atomic properties
# Integrable properties 1 to 4
# Id   cp   ncp   Name  Z   mult     Volume            Pop             Lap          electrons
  1    1    1      O    8   --   6.84013353E+01  8.35597063E+00 -2.93623311E+00  6.26111389E+00
  2    2    2      O    8   --   6.88886859E+01  8.27425180E+00 -2.93448448E+00  6.26379302E+00
  3    3    3      O    8   --   7.06729849E+01  8.36394837E+00 -2.93712523E+00  6.26342693E+00
  4    4    4      Si   14  --   1.39359671E+02  1.35338543E+01  2.83273029E+00  3.74098244E+00
  5    5    5      Si   14  --   1.39883799E+02  1.37011533E+01  1.80283210E+00  3.81623415E+00
  6    6    6      Si   14  --   1.34917713E+02  1.35197143E+01  2.84692465E+00  3.75159398E+00
  7    7    7      Si   14  --   1.43281998E+02  1.37105548E+01  1.80451664E+00  3.80258351E+00
  8    8    8      Si   14  --   1.48201774E+02  1.35540851E+01  3.81202419E+00  3.65854589E+00
  9    9    9      Si   14  --   1.41320350E+02  1.38002457E+01  3.81879272E+00  3.68125781E+00
  10   10   10     Si   14  --   1.38707050E+02  1.44250440E+01  1.80925936E+00  3.81290080E+00
  11   11   11     Si   14  --   1.36522716E+02  1.41633546E+01  1.81502874E+00  3.81728743E+00
  12   12   12     Si   14  --   1.38727261E+02  1.37611133E+01  1.80891430E+00  3.81748682E+00
  13   13   13     Se   34  --   2.11445777E+02  3.31041746E+01 -7.24280731E-01  6.11895661E+00
  14   14   14     Se   34  --   2.06954555E+02  3.34881758E+01 -5.04129302E-01  6.16126747E+00
  15   15   15     Se   34  --   2.04056138E+02  3.26552021E+01 -5.03071378E-01  6.15601305E+00
  16   16   16     Se   34  --   1.93034789E+02  4.51512982E+01 -7.84933885E-01  6.12608293E+00
  17   17   17     Se   34  --   1.90804766E+02  3.29345453E+01 -7.45510003E-01  6.12830179E+00
  18   18   18     Se   34  --   1.83843816E+02  3.25864059E+01 -9.12777503E-01  6.11547119E+00
  19   19   19     Se   34  --   1.94531484E+02  3.30408243E+01 -8.73850346E-01  6.09068493E+00
  20   20   20     Se   34  --   1.99530608E+02  3.38052668E+01 -6.86321172E-01  6.13426003E+00
  21   21   21     Se   34  --   2.04988597E+02  3.27053788E+01 -7.42262896E-01  6.13231341E+00
  22   22   22     Se   34  --   2.01811959E+02  3.26966960E+01 -7.36164969E-01  6.12428670E+00
  23   23   23     Se   34  --   2.18946799E+02  4.04784648E+01 -5.34162225E-01  6.16009917E+00
  24   24   24     Se   34  --   2.01075968E+02  3.26982284E+01 -8.66407447E-01  6.09219295E+00
  25   25   25     Se   34  --   2.22488024E+02  3.54560824E+01 -7.31154711E-01  6.11829287E+00
  26   26   26     Se   34  --   2.12466689E+02  3.25787057E+01 -7.37142744E-01  6.13006630E+00
  27   27   27     Se   34  --   2.22961727E+02  3.26272033E+01 -7.22423823E-01  6.12758742E+00
  28   28   28     Se   34  --   2.29545330E+02  3.25751763E+01 -6.83904374E-01  6.11874583E+00
  29   29   29     Se   34  --   2.22944417E+02  3.30416319E+01 -8.83663004E-01  6.09484472E+00
  30   30   30     Se   34  --   2.23263215E+02  3.26499499E+01 -7.41095623E-01  6.12950225E+00
  31   31   31     Se   34  --   2.00980037E+02  3.41660188E+01 -8.82225519E-01  6.08984329E+00
  32   32   32     Se   34  --   2.07758366E+02  3.30153749E+01 -7.19491643E-01  6.12156992E+00
  33   33   33     Se   34  --   2.03762790E+02  3.26544033E+01 -7.26873855E-01  6.12825119E+00
  34   34   34     Se   34  --   2.08561808E+02  3.34471082E+01 -5.10517813E-01  6.16362587E+00
  35   35   35     Se   34  --   2.03079913E+02  3.30068313E+01 -7.25204048E-01  6.13084755E+00
  36   36   36     Se   34  --   2.05428706E+02  3.36077931E+01 -7.46678509E-01  6.13066328E+00
  37   37   37     Se   34  --   2.14411572E+02  3.44692883E+01 -8.78395323E-01  6.09171439E+00
  38   38   38     Se   34  --   2.05494462E+02  3.38332988E+01 -8.77847869E-01  6.08929109E+00
  39   39   39     Se   34  --   2.16486336E+02  3.34828571E+01 -7.48803114E-01  6.12807787E+00
  40   40   40     Sn   50  --   2.08298550E+02  4.80231081E+01  1.07175474E+00  1.36738592E+01
  41   41   41     Sn   50  --   2.01827446E+02  4.79711544E+01  1.08975743E+00  1.36538261E+01
  42   42   42     Sn   50  --   2.03751949E+02  4.82842197E+01  1.05948347E+00  1.36759200E+01
  43   43   43     Sn   50  --   2.13078582E+02  5.68447196E+01  1.00727064E+00  1.36552046E+01
  44   44   44     Sn   50  --   2.04140322E+02  4.86118874E+01  1.11494281E+00  1.36590869E+01
  45   45   45     Sn   50  --   2.10215761E+02  4.80789145E+01  1.04290458E+00  1.36620428E+01
------------------------------------------------------------------------------------------------
  Sum                            8.32085660E+03  1.36293368E+03 -3.61687569E-10  3.00000000E+02
```

critic2 took 28.4 s, reading the grids included, with 16 threads (AMD EPYC).

| Element | Valence | Mean N | Hirshfeld charge (e) | Bader charge (e) |
| --- | --- | --- | --- | --- |
| Si | 4 | 3.767 | +0.233 | +2.319 |
| Sn | 14 | 13.663 | +0.337 | +1.257 |
| Se | 6 | 6.123 | -0.123 | -0.870 |
| O | 6 | 6.263 | -0.263 | -1.639 |

The nominal charges are oxidation states that were assumed with the composition, and not calculated, so they need not be this structure's. Against them the mean Bader charges are Si +2.32 for +4 (58%), Sn +1.26 for +4 (31%), Se -0.87 for -2 (44%) and O -1.64 for -2 (82%).

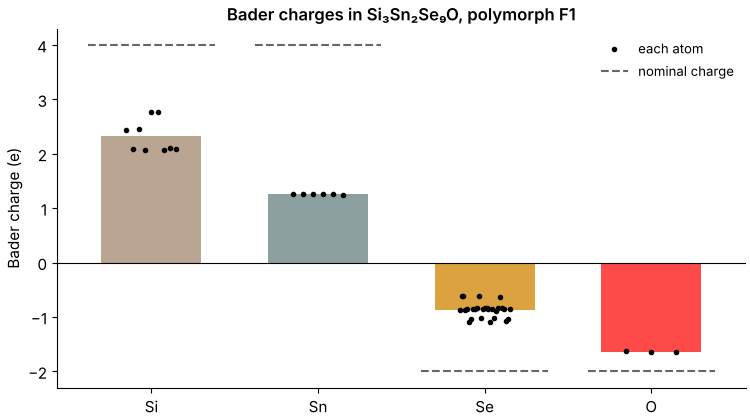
Ordering F1-80 (P1). The Bader charge of each atom (dots) and each element's mean (bars), with the assumed nominal charges (dashed).

Neighbours are pairs with no third atom in the sphere that they span, and within 1.2 times either atom's nearest distance, with each distance scaled by the two covalent radii. A contact with under a fifth of the density of the densest one between the same elements is left out, as is one whose line dips twice. Along each pair's straight line the density of all electrons was interpolated, and its least value found. That lies close to the bond critical point of an unbent bond. It is low where closed shells touch, and higher where electrons are shared. Its place divides the distance into two radii.

| Pair | Distance (Å) | In the cell | Least density (e/Å³) | First radius (Å) | Second radius (Å) |
| --- | --- | --- | --- | --- | --- |
| Si6–O2 | 1.635 | 1 | 1.024 | 0.67 | 0.96 |
| Si3–O1 | 1.637 | 1 | 1.017 | 0.67 | 0.97 |
| Si6–O3 | 1.637 | 1 | 1.021 | 0.67 | 0.97 |
| Si1–O1 | 1.640 | 1 | 1.009 | 0.67 | 0.97 |
| Si5–O2 | 1.642 | 1 | 1.007 | 0.67 | 0.97 |
| Si5–O3 | 1.645 | 1 | 1.002 | 0.67 | 0.97 |
| Si3–Se4 | 2.266 | 1 | 0.652 | 0.82 | 1.45 |
| Si6–Se20 | 2.267 | 1 | 0.661 | 0.82 | 1.45 |
| Si5–Se25 | 2.268 | 1 | 0.663 | 0.82 | 1.45 |
| Si5–Se17 | 2.269 | 1 | 0.661 | 0.82 | 1.45 |
| Si6–Se1 | 2.270 | 1 | 0.658 | 0.82 | 1.45 |
| Si3–Se6 | 2.271 | 1 | 0.647 | 0.82 | 1.45 |
| Si8–Se5 | 2.273 | 1 | 0.635 | 0.82 | 1.45 |
| Si3–Se13 | 2.274 | 1 | 0.645 | 0.82 | 1.46 |
| Si9–Se27 | 2.275 | 1 | 0.635 | 0.82 | 1.46 |
| Si1–Se16 | 2.276 | 1 | 0.653 | 0.82 | 1.46 |
| Si8–Se26 | 2.280 | 1 | 0.633 | 0.82 | 1.46 |
| Si8–Se24 | 2.280 | 1 | 0.628 | 0.82 | 1.46 |
| Si2–Se10 | 2.281 | 1 | 0.628 | 0.82 | 1.46 |
| Si7–Se21 | 2.281 | 1 | 0.628 | 0.82 | 1.46 |
| Si9–Se7 | 2.281 | 1 | 0.633 | 0.82 | 1.46 |
| Si4–Se23 | 2.282 | 1 | 0.625 | 0.82 | 1.46 |
| Si9–Se9 | 2.283 | 1 | 0.627 | 0.82 | 1.46 |
| Si2–Se18 | 2.284 | 1 | 0.626 | 0.82 | 1.46 |
| Si4–Se15 | 2.284 | 1 | 0.624 | 0.82 | 1.46 |
| Si1–Se8 | 2.285 | 1 | 0.646 | 0.82 | 1.46 |
| Si2–Se12 | 2.285 | 1 | 0.631 | 0.82 | 1.46 |
| Si2–Se19 | 2.285 | 1 | 0.632 | 0.82 | 1.46 |
| Si8–Se7 | 2.285 | 1 | 0.629 | 0.82 | 1.46 |
| Si9–Se26 | 2.285 | 1 | 0.628 | 0.82 | 1.46 |
| Si7–Se14 | 2.287 | 1 | 0.622 | 0.82 | 1.46 |
| Si7–Se12 | 2.287 | 1 | 0.630 | 0.82 | 1.46 |
| Si1–Se6 | 2.295 | 1 | 0.623 | 0.83 | 1.47 |
| Si4–Se17 | 2.295 | 1 | 0.618 | 0.85 | 1.45 |
| Si7–Se19 | 2.295 | 1 | 0.621 | 0.83 | 1.47 |
| Si4–Se25 | 2.297 | 1 | 0.617 | 0.85 | 1.45 |
| Sn4–Se8 | 2.537 | 1 | 0.515 | 1.22 | 1.32 |
| Sn3–Se22 | 2.549 | 1 | 0.507 | 1.22 | 1.33 |
| Sn1–Se2 | 2.550 | 1 | 0.509 | 1.22 | 1.33 |
| Sn3–Se5 | 2.553 | 1 | 0.500 | 1.23 | 1.33 |
| Sn3–Se3 | 2.554 | 1 | 0.504 | 1.23 | 1.33 |
| Sn5–Se2 | 2.555 | 1 | 0.505 | 1.23 | 1.33 |
| Sn2–Se3 | 2.557 | 1 | 0.502 | 1.23 | 1.33 |
| Sn3–Se24 | 2.558 | 1 | 0.497 | 1.23 | 1.33 |
| Sn4–Se18 | 2.558 | 1 | 0.496 | 1.23 | 1.33 |
| Sn6–Se23 | 2.558 | 1 | 0.500 | 1.23 | 1.33 |
| Sn1–Se9 | 2.559 | 1 | 0.496 | 1.23 | 1.33 |
| Sn4–Se16 | 2.559 | 1 | 0.494 | 1.23 | 1.33 |
| Sn6–Se15 | 2.559 | 1 | 0.499 | 1.23 | 1.33 |
| Sn1–Se11 | 2.560 | 1 | 0.498 | 1.23 | 1.33 |
| Sn2–Se22 | 2.561 | 1 | 0.499 | 1.23 | 1.33 |
| Sn4–Se10 | 2.561 | 1 | 0.494 | 1.23 | 1.33 |
| Sn5–Se11 | 2.562 | 1 | 0.497 | 1.23 | 1.33 |
| Sn1–Se27 | 2.564 | 1 | 0.492 | 1.23 | 1.33 |
| Sn6–Se21 | 2.564 | 1 | 0.493 | 1.23 | 1.33 |
| Sn6–Se14 | 2.565 | 1 | 0.493 | 1.23 | 1.33 |
| Sn5–Se4 | 2.566 | 1 | 0.489 | 1.23 | 1.33 |
| Sn5–Se13 | 2.579 | 1 | 0.480 | 1.24 | 1.34 |
| Sn2–Se20 | 2.584 | 1 | 0.475 | 1.24 | 1.34 |
| Sn2–Se1 | 2.589 | 1 | 0.471 | 1.24 | 1.35 |

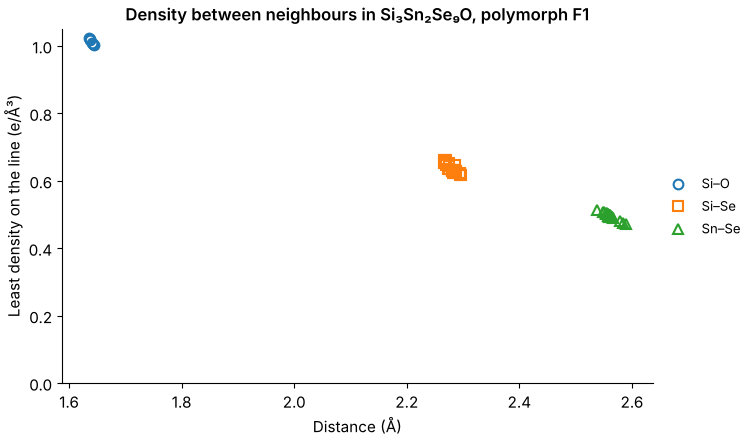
Ordering F1-80 (P1). The least electron density on the straight line between each pair of neighbours, against their distance.

This is the density in e/Å³ along the densest contact of each pair of elements, against the share of the way from the first atom to the second.

| Share | Si–O, 1.64 Å | Si–Se, 2.27 Å | Sn–Se, 2.54 Å |
| --- | --- | --- | --- |
| 0.15 | 34.6 | 12.2 | 24.2 |
| 0.20 | 14.2 | 3.32 | 11.9 |
| 0.25 | 5.56 | 1.18 | 4.69 |
| 0.30 | 2.36 | 0.732 | 1.9 |
| 0.35 | 1.3 | 0.664 | 0.939 |
| 0.40 | 1.03 | 0.671 | 0.619 |
| 0.45 | 1.07 | 0.698 | 0.525 |
| 0.50 | 1.25 | 0.747 | 0.521 |
| 0.55 | 1.54 | 0.826 | 0.573 |
| 0.60 | 1.98 | 0.943 | 0.678 |
| 0.65 | 2.6 | 1.13 | 0.842 |
| 0.70 | 3.44 | 1.56 | 1.12 |
| 0.75 | 4.55 | 3.02 | 1.88 |
| 0.80 | 5.87 | 9.08 | 5.13 |
| 0.85 | 8.04 | 32.8 | 20.8 |

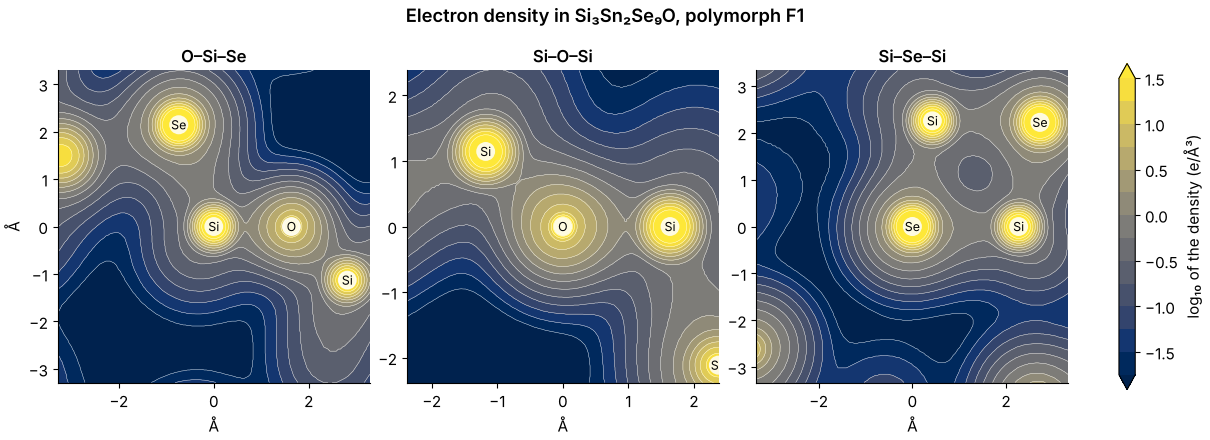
Ordering F1-80 (P1). The density of all electrons in planes through O–Si–Se, Si–O–Si and Si–Se–Si, with contours a quarter of a decade apart. Atoms within 0.35 Å of a plane are labelled.

The electron localisation function, ELF, is near 1 where electrons pair, 0.5 in a uniform gas, and near 0 between closed shells. It was found from the smooth valence orbitals on a grid of 30×96×112 points, so it is only qualitative near a nucleus, and means nothing inside the cores. These are its values along the same lines.

| Share | Si–O | Si–Se | Sn–Se |
| --- | --- | --- | --- |
| 0.25 | 0.31 | 0.79 | 0.13 |
| 0.30 | 0.50 | 0.88 | 0.26 |
| 0.35 | 0.66 | 0.91 | 0.33 |
| 0.40 | 0.76 | 0.92 | 0.36 |
| 0.45 | 0.81 | 0.91 | 0.46 |
| 0.50 | 0.84 | 0.89 | 0.63 |
| 0.55 | 0.85 | 0.88 | 0.75 |
| 0.60 | 0.86 | 0.85 | 0.79 |
| 0.65 | 0.84 | 0.82 | 0.80 |
| 0.70 | 0.81 | 0.77 | 0.78 |
| 0.75 | 0.75 | 0.69 | 0.72 |

| Pair | Mean ELF where the density is least |
| --- | --- |
| Si–O | 0.77 |
| Si–Se | 0.89 |
| Sn–Se | 0.57 |

Only the outer shell of Si counts in this ELF, which raises it beside that element even where a bond is ionic. A high value there doesn't show covalent bonding.

Its maxima above 0.6 that lie over 0.45 Å from every nucleus mark bonding pairs, lone pairs, or the closed outer shell of an anion or a cation. One this close to a heavy atom can lie inside its core. In a void with almost no density the function is unreliable. Those over 0.5 Å beyond the nearest atom's covalent radius aren't listed. This is the highest beside each site.

| Nearest site | ELF | Fractional position | Distance (Å) | Next nearest | Its distance (Å) |
| --- | --- | --- | --- | --- | --- |
| Se16 | 0.94 | 0.400 0.646 0.625 | 0.86 | Si1 | 2.72 |
| Se19 | 0.94 | 0.367 0.104 0.777 | 0.89 | Si2 | 2.72 |
| Se7 | 0.94 | 0.500 0.688 0.295 | 0.84 | Si9 | 2.72 |
| Se25 | 0.94 | 0.500 0.729 0.991 | 0.91 | Si5 | 2.71 |
| Se17 | 0.94 | 0.733 0.740 0.839 | 0.94 | Si5 | 2.72 |
| Se11 | 0.94 | 0.400 0.125 0.464 | 0.84 | Sn5 | 2.92 |
| Se13 | 0.94 | 0.100 0.396 0.562 | 0.85 | Si3 | 2.68 |
| Se3 | 0.94 | 0.933 0.271 0.170 | 0.90 | Sn3 | 3.01 |
| Se26 | 0.94 | 0.667 0.698 0.170 | 0.92 | Si9 | 2.81 |
| Se8 | 0.94 | 0.900 0.698 0.438 | 0.92 | Si1 | 2.72 |
| Se12 | 0.94 | 0.233 0.104 0.643 | 0.90 | Si2 | 2.81 |
| Se15 | 0.94 | 0.400 0.562 0.750 | 0.83 | Si4 | 2.71 |
| Se21 | 0.94 | 0.233 0.271 0.866 | 0.89 | Si7 | 2.70 |
| Se22 | 0.94 | 0.800 0.271 0.018 | 0.81 | Sn3 | 2.90 |
| Se1 | 0.94 | 0.733 0.094 0.143 | 0.92 | Si6 | 2.68 |
| Se20 | 0.94 | 0.867 0.094 0.938 | 0.89 | Si6 | 2.64 |
| Se9 | 0.94 | 0.800 0.844 0.393 | 0.87 | Si9 | 2.65 |
| Se18 | 0.94 | 0.033 0.938 0.759 | 0.84 | Si2 | 2.64 |
| Se6 | 0.94 | 0.133 0.469 0.366 | 0.85 | Si3 | 2.69 |
| Se2 | 0.94 | 0.267 0.115 0.312 | 0.91 | Sn5 | 2.95 |
| Se23 | 0.94 | 0.633 0.562 0.955 | 0.88 | Si4 | 2.74 |
| Se4 | 0.94 | 0.733 0.333 0.321 | 0.86 | Si3 | 2.76 |
| Se14 | 0.94 | 0.533 0.260 0.652 | 0.91 | Si7 | 2.70 |
| Se27 | 0.94 | 0.533 0.865 0.188 | 0.87 | Si9 | 2.75 |
| Se10 | 0.94 | 0.367 0.948 0.554 | 0.86 | Si2 | 2.73 |
| Se24 | 0.93 | 0.367 0.531 0.062 | 0.91 | Si8 | 2.79 |
| Se5 | 0.93 | 0.667 0.531 0.286 | 0.90 | Si8 | 2.67 |
| Si5 | 0.92 | 0.067 0.802 0.902 | 0.92 | Se17 | 1.38 |
| Si6 | 0.92 | 0.667 0.990 0.045 | 0.90 | Se1 | 1.39 |
| Si1 | 0.91 | 0.900 0.625 0.500 | 0.92 | Se8 | 1.37 |
| Si3 | 0.91 | 0.367 0.396 0.491 | 0.96 | Se13 | 1.31 |
| Si2 | 0.90 | 0.633 0.042 0.723 | 0.99 | Se19 | 1.31 |
| Si7 | 0.90 | 0.967 0.177 0.705 | 0.96 | Se12 | 1.36 |
| Si8 | 0.90 | 0.933 0.625 0.179 | 0.96 | Se26 | 1.34 |
| Si9 | 0.90 | 0.000 0.760 0.232 | 0.94 | Se26 | 1.37 |
| Si4 | 0.89 | 0.200 0.656 0.920 | 0.99 | Se25 | 1.35 |
| O1 | 0.88 | 0.733 0.490 0.545 | 0.58 | Si3 | 1.91 |
| O3 | 0.87 | 0.900 0.885 0.036 | 0.61 | Si6 | 1.90 |
| O2 | 0.87 | 0.433 0.906 0.911 | 0.62 | Si5 | 1.92 |

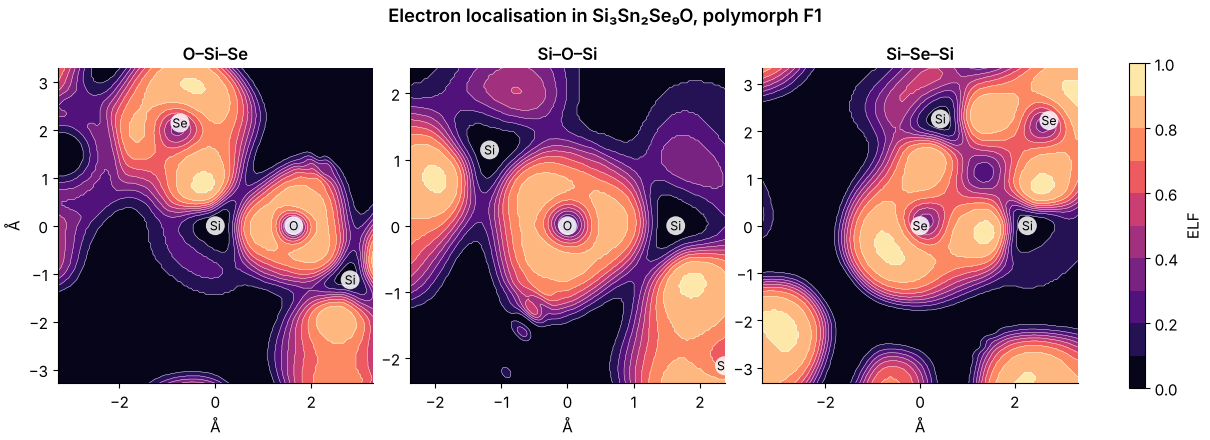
Ordering F1-80 (P1). The electron localisation function of the valence electrons in planes through O–Si–Se, Si–O–Si and Si–Se–Si. Atoms within 0.35 Å of a plane are labelled, and values inside their cores mean nothing. Any specks or ragged edges where the density is low are numerical noise.

VASP averages an electron's electrostatic energy in the smooth density over a small sphere round each nucleus. Between atoms of one element, a lower energy tends to bind the core electrons more tightly. It isn't a core level, which also feels exchange and correlation, and the true shape of the atom's own shells inside its sphere. So calculated core levels can split by more or less. These are VASP's values in eV, with the atoms in order of atomic number.

```
 average (electrostatic) potential at core
       1-122.9754       2-122.9697       3-122.9774       4 -91.0023       5 -91.0068
       6 -91.0228       7 -91.0770       8 -91.1471       9 -91.1412      10 -91.0301
      11 -90.9332      12 -90.9296      13 -60.0982      14 -59.9671      15 -59.9807
      16 -60.0232      17 -60.0597      18 -59.8795      19 -59.9597      20 -59.8949
      21 -60.1037      22 -60.1790      23 -59.9941      24 -60.0263      25 -60.1695
      26 -60.1682      27 -60.1432      28 -59.9754      29 -59.9491      30 -60.1812
      31 -60.0627      32 -60.0653      33 -60.1351      34 -59.9682      35 -60.1151
      36 -60.1148      37 -59.9329      38 -59.9729      39 -60.0949      40 -84.4182
      41 -84.5267      42 -84.3981      43 -84.4965      44 -84.5030      45 -84.5377
```

| Site | Energy at the core (eV) | Below the element's mean (eV) | Madelung potential of the Bader charges (V) | Of the nominal charges (V) |
| --- | --- | --- | --- | --- |
| Si1 | -91.002 | -0.03 | -21.11 | -33.80 |
| Si2 | -91.007 | -0.03 | -15.14 | -30.16 |
| Si3 | -91.023 | -0.01 | -21.37 | -33.89 |
| Si4 | -91.077 | +0.04 | -14.95 | -30.36 |
| Si5 | -91.147 | +0.11 | -26.16 | -36.61 |
| Si6 | -91.141 | +0.11 | -26.60 | -37.19 |
| Si7 | -91.030 | 0.00 | -15.08 | -30.09 |
| Si8 | -90.933 | -0.10 | -15.59 | -31.17 |
| Si9 | -90.930 | -0.10 | -15.43 | -30.74 |
| Sn1 | -84.418 | -0.06 | -9.21 | -27.48 |
| Sn2 | -84.527 | +0.05 | -9.12 | -27.88 |
| Sn3 | -84.398 | -0.08 | -9.41 | -28.15 |
| Sn4 | -84.496 | +0.02 | -8.69 | -26.59 |
| Sn5 | -84.503 | +0.02 | -9.11 | -27.30 |
| Sn6 | -84.538 | +0.06 | -8.66 | -26.27 |
| Se1 | -60.098 | +0.05 | +8.67 | +18.44 |
| Se2 | -59.967 | -0.08 | +4.81 | +17.99 |
| Se3 | -59.981 | -0.06 | +4.62 | +17.26 |
| Se4 | -60.023 | -0.02 | +8.63 | +18.87 |
| Se5 | -60.060 | +0.01 | +8.27 | +18.94 |
| Se6 | -59.880 | -0.17 | +12.00 | +19.40 |
| Se7 | -59.960 | -0.09 | +11.42 | +20.34 |
| Se8 | -59.895 | -0.15 | +8.68 | +19.17 |
| Se9 | -60.104 | +0.06 | +8.40 | +19.74 |
| Se10 | -60.179 | +0.13 | +8.53 | +20.22 |
| Se11 | -59.994 | -0.05 | +4.92 | +18.29 |
| Se12 | -60.026 | -0.02 | +11.55 | +21.24 |
| Se13 | -60.169 | +0.12 | +8.60 | +20.18 |
| Se14 | -60.168 | +0.12 | +8.53 | +20.74 |
| Se15 | -60.143 | +0.10 | +8.40 | +20.61 |
| Se16 | -59.975 | -0.07 | +8.53 | +19.80 |
| Se17 | -59.949 | -0.10 | +12.15 | +20.58 |
| Se18 | -60.181 | +0.14 | +8.74 | +20.71 |
| Se19 | -60.063 | +0.02 | +11.41 | +20.88 |
| Se20 | -60.065 | +0.02 | +8.91 | +18.95 |
| Se21 | -60.135 | +0.09 | +8.44 | +20.29 |
| Se22 | -59.968 | -0.08 | +4.81 | +17.81 |
| Se23 | -60.115 | +0.07 | +8.47 | +20.24 |
| Se24 | -60.115 | +0.07 | +8.27 | +19.38 |
| Se25 | -59.933 | -0.11 | +12.00 | +19.79 |
| Se26 | -59.973 | -0.07 | +11.44 | +20.49 |
| Se27 | -60.095 | +0.05 | +8.44 | +19.72 |
| O1 | -122.975 | 0.00 | +25.84 | +37.34 |
| O2 | -122.970 | 0.00 | +26.78 | +36.00 |
| O3 | -122.977 | 0.00 | +26.65 | +35.59 |

The Madelung potentials are Ewald sums over point charges at the other nuclei. A higher one binds electrons more tightly, but it leaves out the atom's own charge and the shapes of its neighbours, so it need not follow small shifts. Their energy, E = ½ Σ qV, is -9.13 eV per atom with the Bader charges and -34.54 with the nominal ones.

### Ordering F1-1 (P1)

The cell has 45 atoms, and these vectors in Å, which fix the axes x, y and z and all fractional coordinates: a₁ = (4.7759, -0.0021, 0.0007); a₂ = (-2.1784, 15.3772, -0.0489); a₃ = (-0.5030, -7.4046, 16.7183). The density is that of r²SCAN+rVV10 in VASP at 600 eV, on a 4×2×1 mesh of k-points, and is tabulated on a grid of 72×240×270 points.

```
       N       E                     dE             d eps       ncg     rms          rms(c)
DAV:   1    -0.654070244087E+03   -0.65407E+03   -0.78760E+00  4472   0.150E+01    0.509E+00
DAV:   2    -0.653969602711E+03    0.10064E+00   -0.67665E-01  4440   0.669E+00    0.360E+00
DAV:   3    -0.654000543208E+03   -0.30940E-01   -0.56266E-01  4440   0.325E+00    0.757E-01
DAV:   4    -0.653979907417E+03    0.20636E-01   -0.13596E-01  4352   0.241E+00    0.572E-01
DAV:   5    -0.653978652241E+03    0.12552E-02   -0.30503E-02  4384   0.994E-01    0.208E-01
DAV:   6    -0.653979025465E+03   -0.37322E-03   -0.71978E-03  4328   0.402E-01    0.135E-01
DAV:   7    -0.653978739361E+03    0.28610E-03   -0.96042E-04  3936   0.208E-01    0.883E-02
DAV:   8    -0.653978767289E+03   -0.27927E-04   -0.51615E-04  3544   0.938E-02    0.297E-02
DAV:   9    -0.653978627266E+03    0.14002E-03   -0.61945E-05  2656   0.567E-02    0.185E-02
DAV:  10    -0.653978664675E+03   -0.37409E-04   -0.16413E-05  2136   0.604E-02    0.613E-03
DAV:  11    -0.653978653113E+03    0.11562E-04   -0.92599E-06  2016   0.383E-02
   1 F= -.65397865E+03 E0= -.65397865E+03  d E =-.910309E-16
```

This is critic2's table, with the atoms in order of atomic number. Volumes are in bohr³, each of 0.14818 Å³. The last column has the valence electrons in each basin, and the columns cp, ncp and mult, which label the sites, aren't used. Nor are Pop and Lap, the sums of the whole density and its Laplacian, which the cusps spoil.

```
* Integrated atomic properties
# Integrable properties 1 to 4
# Id   cp   ncp   Name  Z   mult     Volume            Pop             Lap          electrons
  1    1    1      O    8   --   1.24472033E+02  9.63387740E+00 -6.73264050E-01  7.63881393E+00
  2    2    2      O    8   --   1.24602158E+02  9.66526763E+00 -2.35692956E-01  7.64406906E+00
  3    3    3      O    8   --   1.24619147E+02  9.64913370E+00  1.17281641E-01  7.63921369E+00
  4    4    4      Si   14  --   4.62637249E+01  1.14636848E+01  3.49284445E-02  1.54863979E+00
  5    5    5      Si   14  --   6.12751062E+01  1.18663847E+01 -1.01944733E-01  1.93949509E+00
  6    6    6      Si   14  --   5.94177620E+01  1.19421803E+01  3.71626902E-02  1.90817959E+00
  7    7    7      Si   14  --   3.61998487E+01  1.12141395E+01 -3.08149581E-01  1.24690191E+00
  8    8    8      Si   14  --   3.47725301E+01  1.10073103E+01 -6.38489906E-03  1.22294525E+00
  9    9    9      Si   14  --   4.59429639E+01  1.16713448E+01  5.32337755E-01  1.54910092E+00
  10   10   10     Si   14  --   5.97121937E+01  1.16743084E+01 -4.28569248E-02  1.91315582E+00
  11   11   11     Si   14  --   6.01105722E+01  1.16477111E+01 -1.35956634E-01  1.92405097E+00
  12   12   12     Si   14  --   5.98917103E+01  1.16251501E+01  2.13612685E-02  1.91037030E+00
  13   13   13     Se   34  --   2.83315404E+02  3.36012614E+01  6.63067948E-01  6.88987969E+00
  14   14   14     Se   34  --   2.74106392E+02  3.44748922E+01 -1.57996305E-01  7.04736429E+00
  15   15   15     Se   34  --   2.40336969E+02  3.40121529E+01 -2.78819439E-01  7.03741294E+00
  16   16   16     Se   34  --   2.46435283E+02  3.46224789E+01 -5.63167734E-01  6.89636117E+00
  17   17   17     Se   34  --   2.39342930E+02  3.36173547E+01  3.47197927E-01  7.02621239E+00
  18   18   18     Se   34  --   2.40861994E+02  3.31542437E+01 -1.43986640E-01  6.61865718E+00
  19   19   19     Se   34  --   2.47432299E+02  3.37520617E+01 -1.46102740E-01  6.84634989E+00
  20   20   20     Se   34  --   2.44513846E+02  3.39747483E+01  2.82287451E-01  6.85017506E+00
  21   21   21     Se   34  --   2.67359755E+02  3.34702059E+01 -1.02425377E+00  6.89054643E+00
  22   22   22     Se   34  --   2.42362357E+02  3.35667449E+01  1.80015842E+00  7.02641383E+00
  23   23   23     Se   34  --   2.57067057E+02  3.40109750E+01 -2.03603904E-01  6.84458613E+00
  24   24   24     Se   34  --   2.48551139E+02  3.39007130E+01  6.95256372E-02  6.88444884E+00
  25   25   25     Se   34  --   2.43299946E+02  3.50338755E+01  2.50393376E+00  6.63201597E+00
  26   26   26     Se   34  --   2.44892503E+02  3.30921856E+01 -2.31881268E+00  6.61438222E+00
  27   27   27     Se   34  --   2.39747399E+02  3.58118224E+01 -7.12435168E-01  6.61029174E+00
  28   28   28     Se   34  --   2.36909353E+02  3.36928059E+01  1.00039253E+00  6.85305241E+00
  29   29   29     Se   34  --   2.26709002E+02  3.33572900E+01 -1.17873476E+00  6.87615052E+00
  30   30   30     Se   34  --   2.26761495E+02  3.69820367E+01  9.52336937E-01  7.02669890E+00
  31   31   31     Se   34  --   2.23652409E+02  3.50100541E+01  7.81822551E-01  7.08927316E+00
  32   32   32     Se   34  --   2.33255735E+02  3.33563982E+01  3.89559509E-01  6.83304743E+00
  33   33   33     Se   34  --   2.30891970E+02  3.61828746E+01 -4.29937760E-02  7.06122106E+00
  34   34   34     Se   34  --   2.44549203E+02  3.37159583E+01 -8.96585643E-01  6.64145540E+00
  35   35   35     Se   34  --   2.33090103E+02  4.69776108E+01 -3.69422634E-01  7.03432887E+00
  36   36   36     Se   34  --   2.47883219E+02  3.31942257E+01  4.10298283E-01  6.62031737E+00
  37   37   37     Se   34  --   2.36083487E+02  3.81275181E+01  3.90939121E-01  7.02593374E+00
  38   38   38     Se   34  --   2.58918026E+02  3.37049111E+01 -1.47211861E-01  6.86306559E+00
  39   39   39     Se   34  --   2.47948558E+02  3.34364047E+01  1.02656108E-01  6.84023090E+00
  40   40   40     Sn   50  --   1.40094695E+02  5.19468299E+01  2.08512117E-02  1.27207926E+01
  41   41   41     Sn   50  --   1.36652551E+02  4.78944146E+01  1.26242733E-01  1.27330065E+01
  42   42   42     Sn   50  --   1.38478302E+02  4.70115623E+01 -1.08309514E-01  1.27455246E+01
  43   43   43     Sn   50  --   1.38279404E+02  4.81436647E+01  1.20672104E-01  1.27457281E+01
  44   44   44     Sn   50  --   1.37824612E+02  4.70216218E+01 -9.12126798E-01  1.27361144E+01
  45   45   45     Sn   50  --   1.38629738E+02  4.71664837E+01  3.79910988E-03  1.27540245E+01
------------------------------------------------------------------------------------------------
  Sum                            8.27351688E+03  1.36007887E+03 -3.53665508E-11  3.00000000E+02
```

critic2 took 16.3 s, reading the grids included, with 16 threads (AMD EPYC).

The basins hold 300.000 of the cell's 300 valence electrons, and fill 1226.01 of its 1226.01 Å³. An atom's charge is the valence count that the calculation gives it, less the electrons N in its basin. Its radius is that of a sphere of the basin's volume.

| Site | Atoms | Fractional position | Valence | N | Charge (e) | Volume (Å³) | Radius (Å) |
| --- | --- | --- | --- | --- | --- | --- | --- |
| Si1 | 1 | 0.387 0.198 0.056 | 4 | 1.549 | +2.451 | 6.86 | 1.18 |
| Si2 | 1 | 0.470 0.404 0.143 | 4 | 1.940 | +2.061 | 9.08 | 1.29 |
| Si3 | 1 | 0.736 0.985 0.666 | 4 | 1.908 | +2.092 | 8.80 | 1.28 |
| Si4 | 1 | 0.843 0.226 0.407 | 4 | 1.247 | +2.753 | 5.36 | 1.09 |
| Si5 | 1 | 0.410 0.358 0.453 | 4 | 1.223 | +2.777 | 5.15 | 1.07 |
| Si6 | 1 | 0.748 0.043 0.003 | 4 | 1.549 | +2.451 | 6.81 | 1.18 |
| Si7 | 1 | 0.838 0.194 0.736 | 4 | 1.913 | +2.087 | 8.85 | 1.28 |
| Si8 | 1 | 0.047 0.594 0.209 | 4 | 1.924 | +2.076 | 8.91 | 1.29 |
| Si9 | 1 | 0.145 0.802 0.272 | 4 | 1.910 | +2.090 | 8.88 | 1.28 |
| Sn1 | 1 | 0.739 0.005 0.333 | 14 | 12.721 | +1.279 | 20.76 | 1.70 |
| Sn2 | 1 | 0.005 0.546 0.519 | 14 | 12.733 | +1.267 | 20.25 | 1.69 |
| Sn3 | 1 | 0.134 0.784 0.599 | 14 | 12.745 | +1.255 | 20.52 | 1.70 |
| Sn4 | 1 | 0.042 0.611 0.880 | 14 | 12.746 | +1.254 | 20.49 | 1.70 |
| Sn5 | 1 | 0.144 0.850 0.958 | 14 | 12.736 | +1.264 | 20.42 | 1.70 |
| Sn6 | 1 | 0.440 0.396 0.805 | 14 | 12.754 | +1.246 | 20.54 | 1.70 |
| Se1 | 1 | 0.977 0.129 0.287 | 6 | 6.890 | -0.890 | 41.98 | 2.16 |
| Se2 | 1 | 0.227 0.287 0.175 | 6 | 7.047 | -1.047 | 40.62 | 2.13 |
| Se3 | 1 | 0.766 0.498 0.256 | 6 | 7.037 | -1.037 | 35.61 | 2.04 |
| Se4 | 1 | 0.255 0.450 0.396 | 6 | 6.896 | -0.896 | 36.52 | 2.06 |
| Se5 | 1 | 0.339 0.703 0.317 | 6 | 7.026 | -1.026 | 35.47 | 2.04 |
| Se6 | 1 | 0.811 0.666 0.476 | 6 | 6.619 | -0.619 | 35.69 | 2.04 |
| Se7 | 1 | 0.986 0.902 0.386 | 6 | 6.846 | -0.846 | 36.67 | 2.06 |
| Se8 | 1 | 0.460 0.892 0.550 | 6 | 6.850 | -0.850 | 36.23 | 2.05 |
| Se9 | 1 | 0.607 0.131 0.461 | 6 | 6.891 | -0.891 | 39.62 | 2.11 |
| Se10 | 1 | 0.019 0.088 0.628 | 6 | 7.026 | -1.026 | 35.91 | 2.05 |
| Se11 | 1 | 0.650 0.285 0.682 | 6 | 6.845 | -0.845 | 38.09 | 2.09 |
| Se12 | 1 | 0.657 0.447 0.574 | 6 | 6.884 | -0.884 | 36.83 | 2.06 |
| Se13 | 1 | 0.251 0.509 0.753 | 6 | 6.632 | -0.632 | 36.05 | 2.05 |
| Se14 | 1 | 0.326 0.665 0.643 | 6 | 6.614 | -0.614 | 36.29 | 2.05 |
| Se15 | 1 | 0.820 0.726 0.838 | 6 | 6.610 | -0.610 | 35.53 | 2.04 |
| Se16 | 1 | 0.917 0.894 0.721 | 6 | 6.853 | -0.853 | 35.11 | 2.03 |
| Se17 | 1 | 0.491 0.931 0.891 | 6 | 6.876 | -0.876 | 33.59 | 2.00 |
| Se18 | 1 | 0.552 0.091 0.774 | 6 | 7.027 | -1.027 | 33.60 | 2.00 |
| Se19 | 1 | 0.054 0.122 0.949 | 6 | 7.089 | -1.089 | 33.14 | 1.99 |
| Se20 | 1 | 0.118 0.285 0.851 | 6 | 6.833 | -0.833 | 34.56 | 2.02 |
| Se21 | 1 | 0.657 0.313 0.030 | 6 | 7.061 | -1.061 | 34.21 | 2.01 |
| Se22 | 1 | 0.735 0.507 0.935 | 6 | 6.641 | -0.641 | 36.24 | 2.05 |
| Se23 | 1 | 0.248 0.500 0.100 | 6 | 7.034 | -1.034 | 34.54 | 2.02 |
| Se24 | 1 | 0.343 0.735 0.006 | 6 | 6.620 | -0.620 | 36.73 | 2.06 |
| Se25 | 1 | 0.846 0.692 0.166 | 6 | 7.026 | -1.026 | 34.98 | 2.03 |
| Se26 | 1 | 0.940 0.973 0.077 | 6 | 6.863 | -0.863 | 38.37 | 2.09 |
| Se27 | 1 | 0.398 0.889 0.214 | 6 | 6.840 | -0.840 | 36.74 | 2.06 |
| O1 | 1 | 0.566 0.119 0.064 | 6 | 7.639 | -1.639 | 18.44 | 1.64 |
| O2 | 1 | 0.627 0.294 0.396 | 6 | 7.644 | -1.644 | 18.46 | 1.64 |
| O3 | 1 | 0.131 0.292 0.464 | 6 | 7.639 | -1.639 | 18.47 | 1.64 |

For an error bar the charges were found again in r²SCAN with lighter settings: 500 eV, a 3×1×1 mesh, a grid of 60×192×216 points and no rVV10.

```
* Integrated atomic properties
# Integrable properties 1 to 4
# Id   cp   ncp   Name  Z   mult     Volume            Pop             Lap          electrons
  1    1    1      O    8   --   1.24296309E+02  9.88508970E+00 -1.76364457E+00  7.63426303E+00
  2    2    2      O    8   --   1.24489583E+02  9.58087185E+00 -3.95604729E-01  7.63965355E+00
  3    3    3      O    8   --   1.24417462E+02  9.75261893E+00 -1.24687482E+00  7.63454388E+00
  4    4    4      Si   14  --   4.65650966E+01  1.21571514E+01  1.10935387E+00  1.56150867E+00
  5    5    5      Si   14  --   6.13589185E+01  1.20020217E+01  1.70530467E-01  1.94782401E+00
  6    6    6      Si   14  --   5.95179893E+01  1.31677682E+01  2.87652291E-01  1.91818172E+00
  7    7    7      Si   14  --   3.65526087E+01  1.08777386E+01 -4.90283309E-02  1.25899802E+00
  8    8    8      Si   14  --   3.51915677E+01  1.10884146E+01  7.99180278E-03  1.23576892E+00
  9    9    9      Si   14  --   4.62254021E+01  1.14246833E+01 -9.39136096E-02  1.56078064E+00
  10   10   10     Si   14  --   5.98242590E+01  1.19727173E+01 -1.46532944E-01  1.92319119E+00
  11   11   11     Si   14  --   6.02613041E+01  1.26164795E+01  2.58270092E-01  1.93330595E+00
  12   12   12     Si   14  --   5.99436523E+01  1.21362785E+01  2.25783961E-01  1.91913976E+00
  13   13   13     Se   34  --   2.83381748E+02  3.39848277E+01  1.31429549E+00  6.88516427E+00
  14   14   14     Se   34  --   2.74090752E+02  3.35609403E+01 -5.28697342E-01  7.04115494E+00
  15   15   15     Se   34  --   2.40300279E+02  3.36003628E+01  6.00329960E-01  7.03325447E+00
  16   16   16     Se   34  --   2.46073611E+02  3.32961298E+01 -1.51237650E-01  6.89162121E+00
  17   17   17     Se   34  --   2.39328755E+02  3.34646869E+01  1.39482443E-01  7.02147683E+00
  18   18   18     Se   34  --   2.40775432E+02  3.43122046E+01  5.66874635E-01  6.61683585E+00
  19   19   19     Se   34  --   2.47395116E+02  3.41048830E+01 -5.47678767E-01  6.84333302E+00
  20   20   20     Se   34  --   2.44418641E+02  3.34232489E+01 -2.43555571E-01  6.84568614E+00
  21   21   21     Se   34  --   2.66966758E+02  3.32730860E+01  1.02703839E+00  6.88507022E+00
  22   22   22     Se   34  --   2.42397459E+02  3.47434861E+01 -9.57218663E-01  7.02115553E+00
  23   23   23     Se   34  --   2.56771085E+02  3.36424877E+01 -1.36398888E+00  6.84128334E+00
  24   24   24     Se   34  --   2.48167007E+02  3.37499872E+01  5.67551123E+00  6.87920104E+00
  25   25   25     Se   34  --   2.43233881E+02  3.49826451E+01 -1.56370262E+00  6.63010398E+00
  26   26   26     Se   34  --   2.44804309E+02  3.31695887E+01  7.45479259E-01  6.61259061E+00
  27   27   27     Se   34  --   2.39699618E+02  3.31723353E+01  1.83823310E-01  6.60783070E+00
  28   28   28     Se   34  --   2.36817304E+02  3.38463545E+01  1.81484338E-01  6.84986879E+00
  29   29   29     Se   34  --   2.26584701E+02  3.32416687E+01 -4.02671162E+00  6.87114197E+00
  30   30   30     Se   34  --   2.26736103E+02  3.42933164E+01  2.36871697E+00  7.02152604E+00
  31   31   31     Se   34  --   2.23614828E+02  3.38617883E+01  4.55511165E+00  7.08459285E+00
  32   32   32     Se   34  --   2.33136969E+02  3.95830509E+01 -3.74509483E+00  6.82883678E+00
  33   33   33     Se   34  --   2.30793069E+02  3.35145259E+01 -3.63216740E-01  7.05520338E+00
  34   34   34     Se   34  --   2.44410058E+02  3.50321860E+01  6.24951941E-01  6.63913488E+00
  35   35   35     Se   34  --   2.33164154E+02  3.38078264E+01 -4.31973795E-01  7.03150110E+00
  36   36   36     Se   34  --   2.47757066E+02  3.32264991E+01  6.72625822E-01  6.61807574E+00
  37   37   37     Se   34  --   2.36118508E+02  4.02423172E+01 -5.94854509E-01  7.02127212E+00
  38   38   38     Se   34  --   2.58612483E+02  3.32788996E+01 -4.08898524E-01  6.85873520E+00
  39   39   39     Se   34  --   2.47930155E+02  3.46420947E+01  2.95354517E-01  6.83751697E+00
  40   40   40     Sn   50  --   1.40130115E+02  4.80703160E+01  2.77947750E-01  1.27244207E+01
  41   41   41     Sn   50  --   1.36839674E+02  4.79200662E+01 -4.49841339E-01  1.27367605E+01
  42   42   42     Sn   50  --   1.38621841E+02  4.71590935E+01 -5.29659492E-02  1.27499435E+01
  43   43   43     Sn   50  --   1.38380263E+02  4.65209335E+01 -6.13963101E-02  1.27496979E+01
  44   44   44     Sn   50  --   1.37989811E+02  4.74608437E+01  3.27540174E-01  1.27401302E+01
  45   45   45     Sn   50  --   1.38750590E+02  4.74029185E+01 -1.98173568E-01  1.27583904E+01
  46    --   --    ??   --  --   6.80590370E-01  3.31550707E-04 -2.23134468E+00  3.31115847E-04
------------------------------------------------------------------------------------------------
  Sum                            8.27351688E+03  1.34624776E+03  6.26609875E-13  3.00000002E+02
```

critic2 took 8.5 s, reading the grids included, with 16 threads (AMD EPYC).

Then they were found with those settings in the hybrid HSE06.

```
       N       E                     dE             d eps       ncg     rms          rms(c)
DAV:   1    -0.253991358679E+03   -0.25399E+03   -0.70763E+00  1208   0.127E+01    0.214E+00
DAV:   2    -0.254089836416E+03   -0.98478E-01   -0.77498E-01  1352   0.383E+00    0.205E+00
DAV:   3    -0.254082607694E+03    0.72287E-02   -0.42343E-02  1232   0.109E+00    0.169E+00
DAV:   4    -0.254078351557E+03    0.42561E-02   -0.15786E-02  1064   0.507E-01    0.131E+00
DAV:   5    -0.254078123266E+03    0.22829E-03   -0.10592E-02   960   0.469E-01    0.101E+00
DAV:   6    -0.254078338558E+03   -0.21529E-03   -0.15502E-03   544   0.348E-01    0.770E-01
DAV:   7    -0.254078627358E+03   -0.28880E-03   -0.32428E-03   512   0.453E-01    0.580E-01
DAV:   8    -0.254078774577E+03   -0.14722E-03   -0.86665E-04   448   0.368E-01    0.436E-01
DAV:   9    -0.254078955243E+03   -0.18067E-03   -0.14762E-03   480   0.421E-01    0.329E-01
DAV:  10    -0.254079068458E+03   -0.11321E-03   -0.73975E-04   448   0.346E-01    0.247E-01
DAV:  11    -0.254079159276E+03   -0.90818E-04   -0.62338E-04   424   0.382E-01    0.186E-01
DAV:  12    -0.254079238784E+03   -0.79508E-04   -0.57225E-04   400   0.311E-01    0.140E-01
DAV:  13    -0.254079301313E+03   -0.62529E-04   -0.44563E-04   400   0.326E-01    0.105E-01
DAV:  14    -0.254079352340E+03   -0.51027E-04   -0.37580E-04   400   0.263E-01
   1 F= -.25407935E+03 E0= -.25407935E+03  d E =-.278806E-26
```

```
* Integrated atomic properties
# Integrable properties 1 to 4
# Id   cp   ncp   Name  Z   mult     Volume            Pop             Lap          electrons
  1    1    1      O    8   --   1.24218142E+02  9.88684065E+00 -1.77219902E+00  7.63640843E+00
  2    2    2      O    8   --   1.24382030E+02  9.57971715E+00 -4.41372137E-01  7.63864564E+00
  3    3    3      O    8   --   1.24353803E+02  9.75149483E+00 -9.85370362E-01  7.63365227E+00
  4    4    4      Si   14  --   4.67371973E+01  1.21717495E+01  1.07282706E+00  1.57602671E+00
  5    5    5      Si   14  --   6.13106114E+01  1.20130637E+01  1.71486613E-01  1.95884884E+00
  6    6    6      Si   14  --   5.95136915E+01  1.31800597E+01  2.52090129E-01  1.93047772E+00
  7    7    7      Si   14  --   3.68133962E+01  1.08945574E+01 -3.32706777E-02  1.27568285E+00
  8    8    8      Si   14  --   3.54581240E+01  1.11046560E+01 -2.31967769E-02  1.25185396E+00
  9    9    9      Si   14  --   4.63966651E+01  1.14386476E+01 -1.17605323E-01  1.57470721E+00
  10   10   10     Si   14  --   5.98163453E+01  1.19848777E+01 -1.35815236E-01  1.93537940E+00
  11   11   11     Si   14  --   6.02539136E+01  1.26279024E+01  2.22636101E-01  1.94475138E+00
  12   12   12     Si   14  --   5.99289722E+01  1.21485558E+01  1.91048116E-01  1.93143185E+00
  13   13   13     Se   34  --   2.83487295E+02  3.39780406E+01  1.31251406E+00  6.87840239E+00
  14   14   14     Se   34  --   2.74086766E+02  3.35505808E+01 -5.22820435E-01  7.03067814E+00
  15   15   15     Se   34  --   2.40441258E+02  3.35983043E+01  6.25488504E-01  7.03098810E+00
  16   16   16     Se   34  --   2.46150663E+02  3.32938356E+01 -1.87232769E-01  6.88903083E+00
  17   17   17     Se   34  --   2.39291036E+02  3.34571773E+01  1.69582347E-01  7.01395912E+00
  18   18   18     Se   34  --   2.41008753E+02  3.43152099E+01  7.29854992E-01  6.61966591E+00
  19   19   19     Se   34  --   2.47707883E+02  3.41074373E+01 -5.64910925E-01  6.84581506E+00
  20   20   20     Se   34  --   2.44742329E+02  3.34265611E+01 -2.00234855E-01  6.84889823E+00
  21   21   21     Se   34  --   2.66850587E+02  3.32651903E+01  1.03432544E+00  6.87711650E+00
  22   22   22     Se   34  --   2.42387545E+02  3.47371804E+01 -1.00792666E+00  7.01488625E+00
  23   23   23     Se   34  --   2.57157888E+02  3.36440385E+01 -1.18089219E+00  6.84297934E+00
  24   24   24     Se   34  --   2.48270734E+02  3.37482966E+01  5.49126426E+00  6.87720489E+00
  25   25   25     Se   34  --   2.43670299E+02  3.49905024E+01 -1.43878669E+00  6.63795526E+00
  26   26   26     Se   34  --   2.45124572E+02  3.31735626E+01  7.54856037E-01  6.61647845E+00
  27   27   27     Se   34  --   2.40029906E+02  3.31765760E+01  1.89736108E-01  6.61210854E+00
  28   28   28     Se   34  --   2.37070183E+02  3.38488051E+01  2.20010451E-01  6.85220961E+00
  29   29   29     Se   34  --   2.26843134E+02  3.32433515E+01 -3.92742301E+00  6.87253224E+00
  30   30   30     Se   34  --   2.26729413E+02  3.42867359E+01  2.23947061E+00  7.01490647E+00
  31   31   31     Se   34  --   2.23573182E+02  3.38551420E+01  4.36662585E+00  7.07743217E+00
  32   32   32     Se   34  --   2.33352130E+02  3.95844505E+01 -3.58070247E+00  6.83012753E+00
  33   33   33     Se   34  --   2.30658463E+02  3.35049151E+01 -2.11551683E-01  7.04522927E+00
  34   34   34     Se   34  --   2.44755659E+02  3.50381436E+01  4.24522560E-01  6.64508821E+00
  35   35   35     Se   34  --   2.33364759E+02  3.38066483E+01 -3.95959893E-01  7.03004668E+00
  36   36   36     Se   34  --   2.48042518E+02  3.32302874E+01  6.49885550E-01  6.62189098E+00
  37   37   37     Se   34  --   2.36079163E+02  4.02348788E+01 -4.95585439E-01  7.01375262E+00
  38   38   38     Se   34  --   2.58777327E+02  3.32772935E+01 -3.19281390E-01  6.85715039E+00
  39   39   39     Se   34  --   2.48275666E+02  3.46452890E+01  2.89845247E-01  6.84069878E+00
  40   40   40     Sn   50  --   1.39279232E+02  4.80568715E+01  2.81722315E-01  1.27112856E+01
  41   41   41     Sn   50  --   1.36050402E+02  4.79056898E+01 -5.00763754E-01  1.27226399E+01
  42   42   42     Sn   50  --   1.37757739E+02  4.71439122E+01 -1.21066040E-01  1.27352100E+01
  43   43   43     Sn   50  --   1.37530300E+02  4.65063753E+01 -1.05644335E-01  1.27356403E+01
  44   44   44     Sn   50  --   1.37146951E+02  4.74459692E+01  2.98253370E-01  1.27256807E+01
  45   45   45     Sn   50  --   1.37950693E+02  4.73882201E+01 -2.34171405E-01  1.27441358E+01
  46    --   --    ??   --  --   6.89562081E-01  3.07975025E-04 -2.48426223E+00  3.10971105E-04
------------------------------------------------------------------------------------------------
  Sum                            8.27351688E+03  1.34624790E+03  1.09334763E-11  3.00000002E+02
```

The error bar is the root of the sum of the squares of the two changes in each element's mean. It covers the settings and the choice between these two functionals, and not the choice of how to divide space.

| Element | First run (e) | Lighter settings (e) | HSE06 (e) | ± |
| --- | --- | --- | --- | --- |
| Si | +2.315 | +2.305 | +2.291 | 0.017 |
| Sn | +1.261 | +1.257 | +1.271 | 0.015 |
| Se | -0.870 | -0.866 | -0.864 | 0.004 |
| O | -1.641 | -1.636 | -1.636 | 0.005 |

Hirshfeld's rule divides space otherwise. It shares the density at each point among the atoms in proportion to their free, neutral densities, and usually gives smaller charges. Here it was applied to the smooth valence density of the first run.

```
* Integrated atomic properties
# Integrable properties 1 to 4
# Id   cp   ncp   Name  Z   mult     Volume            Pop             Lap          electrons
  1    1    1      O    8   --   6.93511333E+01  8.27406203E+00 -2.92038418E+00  6.25972780E+00
  2    2    2      O    8   --   6.91554149E+01  8.30326284E+00 -2.93205616E+00  6.26277887E+00
  3    3    3      O    8   --   6.90656263E+01  8.29242826E+00 -2.93241884E+00  6.26355209E+00
  4    4    4      Si   14  --   1.41291461E+02  1.36607573E+01  2.81180771E+00  3.72657217E+00
  5    5    5      Si   14  --   1.40315358E+02  1.37616174E+01  1.83307578E+00  3.79879770E+00
  6    6    6      Si   14  --   1.37539585E+02  1.38883057E+01  1.81198195E+00  3.81768656E+00
  7    7    7      Si   14  --   1.47605233E+02  1.36395454E+01  3.82675956E+00  3.67174677E+00
  8    8    8      Si   14  --   1.39921446E+02  1.34680699E+01  3.81876755E+00  3.68268300E+00
  9    9    9      Si   14  --   1.35884298E+02  1.38900308E+01  2.80711167E+00  3.74803108E+00
  10   10   10     Si   14  --   1.38739137E+02  1.36124422E+01  1.81188420E+00  3.81488304E+00
  11   11   11     Si   14  --   1.38303774E+02  1.35622876E+01  1.84271417E+00  3.80215392E+00
  12   12   12     Si   14  --   1.39521130E+02  1.35664642E+01  1.81094268E+00  3.81525808E+00
  13   13   13     Se   34  --   2.34595277E+02  3.28242118E+01 -6.92981304E-01  6.13131108E+00
  14   14   14     Se   34  --   2.26389193E+02  3.34930038E+01 -8.83869857E-01  6.08374851E+00
  15   15   15     Se   34  --   1.98982043E+02  3.30591988E+01 -9.25817651E-01  6.10262150E+00
  16   16   16     Se   34  --   2.04880952E+02  3.38313921E+01 -7.34629420E-01  6.12400302E+00
  17   17   17     Se   34  --   2.02150340E+02  3.26627030E+01 -8.74364153E-01  6.08976659E+00
  18   18   18     Se   34  --   2.09076118E+02  3.26793662E+01 -4.98014805E-01  6.16099786E+00
  19   19   19     Se   34  --   2.07900288E+02  3.30143001E+01 -7.36453336E-01  6.12664498E+00
  20   20   20     Se   34  --   2.05754307E+02  3.32390248E+01 -7.44651153E-01  6.13238247E+00
  21   21   21     Se   34  --   2.23608463E+02  3.26912720E+01 -6.89016513E-01  6.13035982E+00
  22   22   22     Se   34  --   2.06245320E+02  3.26127378E+01 -8.70457689E-01  6.09071890E+00
  23   23   23     Se   34  --   2.14998281E+02  3.32765768E+01 -7.33492978E-01  6.12805537E+00
  24   24   24     Se   34  --   2.07737804E+02  3.31186191E+01 -7.29280205E-01  6.12099454E+00
  25   25   25     Se   34  --   2.08328599E+02  3.45421625E+01 -5.43401195E-01  6.15763142E+00
  26   26   26     Se   34  --   2.11975879E+02  3.26184317E+01 -4.99412966E-01  6.15777222E+00
  27   27   27     Se   34  --   2.08381575E+02  3.53442476E+01 -5.02586600E-01  6.16006794E+00
  28   28   28     Se   34  --   1.98781661E+02  3.29497577E+01 -7.40495131E-01  6.12808115E+00
  29   29   29     Se   34  --   1.91729900E+02  3.25932341E+01 -7.40086209E-01  6.13075855E+00
  30   30   30     Se   34  --   1.90624860E+02  3.60290031E+01 -8.95573506E-01  6.09187813E+00
  31   31   31     Se   34  --   1.84941488E+02  3.40127061E+01 -9.12281019E-01  6.11144281E+00
  32   32   32     Se   34  --   1.97326430E+02  3.26316253E+01 -7.21297050E-01  6.12634211E+00
  33   33   33     Se   34  --   1.92855895E+02  3.52018307E+01 -8.86070899E-01  6.09903115E+00
  34   34   34     Se   34  --   2.08919615E+02  3.32193934E+01 -5.39544156E-01  6.16221741E+00
  35   35   35     Se   34  --   1.93703658E+02  4.60261594E+01 -9.89732381E-01  6.10105023E+00
  36   36   36     Se   34  --   2.14352277E+02  3.27178557E+01 -5.05390564E-01  6.16087949E+00
  37   37   37     Se   34  --   1.99996611E+02  3.71738673E+01 -8.90139219E-01  6.09062465E+00
  38   38   38     Se   34  --   2.15915999E+02  3.29420636E+01 -7.24916515E-01  6.11833534E+00
  39   39   39     Se   34  --   2.07732964E+02  3.27030682E+01 -7.37246991E-01  6.12494178E+00
  40   40   40     Sn   50  --   2.14061311E+02  5.29119124E+01  1.01563768E+00  1.36499594E+01
  41   41   41     Sn   50  --   2.01470673E+02  4.88472013E+01  1.08878956E+00  1.36518676E+01
  42   42   42     Sn   50  --   2.06589216E+02  4.79746393E+01  1.05847216E+00  1.36736006E+01
  43   43   43     Sn   50  --   2.06728211E+02  4.91154948E+01  1.06619948E+00  1.36830953E+01
  44   44   44     Sn   50  --   2.04203144E+02  4.79812628E+01  1.07676660E+00  1.36611963E+01
  45   45   45     Sn   50  --   2.05884935E+02  4.81212771E+01  1.04515190E+00  1.36737509E+01
------------------------------------------------------------------------------------------------
  Sum                            8.27351688E+03  1.36007887E+03  1.43867074E-09  3.00000000E+02
```

critic2 took 22.9 s, reading the grids included, with 16 threads (AMD EPYC).

| Element | Valence | Mean N | Hirshfeld charge (e) | Bader charge (e) |
| --- | --- | --- | --- | --- |
| Si | 4 | 3.764 | +0.236 | +2.315 |
| Sn | 14 | 13.666 | +0.334 | +1.261 |
| Se | 6 | 6.124 | -0.124 | -0.870 |
| O | 6 | 6.262 | -0.262 | -1.641 |

The nominal charges are oxidation states that were assumed with the composition, and not calculated, so they need not be this structure's. Against them the mean Bader charges are Si +2.32 for +4 (58%), Sn +1.26 for +4 (32%), Se -0.87 for -2 (43%) and O -1.64 for -2 (82%).

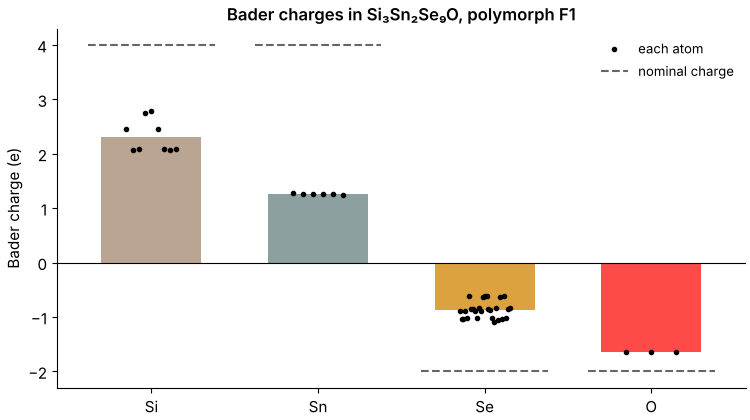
Ordering F1-1 (P1). The Bader charge of each atom (dots) and each element's mean (bars), with the assumed nominal charges (dashed).

Neighbours are pairs with no third atom in the sphere that they span, and within 1.2 times either atom's nearest distance, with each distance scaled by the two covalent radii. A contact with under a fifth of the density of the densest one between the same elements is left out, as is one whose line dips twice. Along each pair's straight line the density of all electrons was interpolated, and its least value found. That lies close to the bond critical point of an unbent bond. It is low where closed shells touch, and higher where electrons are shared. Its place divides the distance into two radii.

| Pair | Distance (Å) | In the cell | Least density (e/Å³) | First radius (Å) | Second radius (Å) |
| --- | --- | --- | --- | --- | --- |
| Si5–O2 | 1.631 | 1 | 1.036 | 0.69 | 0.95 |
| Si5–O3 | 1.632 | 1 | 1.033 | 0.69 | 0.95 |
| Si1–O1 | 1.641 | 1 | 1.007 | 0.67 | 0.97 |
| Si4–O2 | 1.642 | 1 | 1.008 | 0.67 | 0.97 |
| Si4–O3 | 1.643 | 1 | 1.002 | 0.67 | 0.97 |
| Si6–O1 | 1.643 | 1 | 1.003 | 0.67 | 0.97 |
| Si5–Se4 | 2.264 | 1 | 0.663 | 0.82 | 1.45 |
| Si6–Se17 | 2.265 | 1 | 0.653 | 0.82 | 1.45 |
| Si5–Se12 | 2.270 | 1 | 0.657 | 0.82 | 1.45 |
| Si6–Se19 | 2.273 | 1 | 0.644 | 0.82 | 1.45 |
| Si6–Se26 | 2.275 | 1 | 0.645 | 0.82 | 1.46 |
| Si3–Se16 | 2.276 | 1 | 0.633 | 0.82 | 1.46 |
| Si4–Se9 | 2.278 | 1 | 0.658 | 0.82 | 1.46 |
| Si9–Se7 | 2.278 | 1 | 0.632 | 0.82 | 1.46 |
| Si1–Se2 | 2.279 | 1 | 0.646 | 0.82 | 1.46 |
| Si1–Se21 | 2.279 | 1 | 0.647 | 0.82 | 1.46 |
| Si2–Se21 | 2.279 | 1 | 0.640 | 0.84 | 1.44 |
| Si3–Se8 | 2.279 | 1 | 0.630 | 0.82 | 1.46 |
| Si7–Se20 | 2.279 | 1 | 0.631 | 0.82 | 1.46 |
| Si7–Se11 | 2.280 | 1 | 0.629 | 0.82 | 1.46 |
| Si4–Se1 | 2.281 | 1 | 0.656 | 0.82 | 1.46 |
| Si9–Se27 | 2.283 | 1 | 0.627 | 0.82 | 1.46 |
| Si1–Se19 | 2.284 | 1 | 0.636 | 0.82 | 1.46 |
| Si3–Se10 | 2.284 | 1 | 0.631 | 0.82 | 1.46 |
| Si8–Se5 | 2.284 | 1 | 0.631 | 0.82 | 1.46 |
| Si8–Se25 | 2.284 | 1 | 0.632 | 0.82 | 1.46 |
| Si9–Se25 | 2.284 | 1 | 0.633 | 0.82 | 1.46 |
| Si3–Se18 | 2.287 | 1 | 0.628 | 0.82 | 1.46 |
| Si7–Se10 | 2.287 | 1 | 0.628 | 0.82 | 1.46 |
| Si8–Se23 | 2.288 | 1 | 0.627 | 0.82 | 1.46 |
| Si9–Se5 | 2.288 | 1 | 0.627 | 0.82 | 1.46 |
| Si8–Se3 | 2.289 | 1 | 0.625 | 0.82 | 1.46 |
| Si7–Se18 | 2.290 | 1 | 0.626 | 0.82 | 1.47 |
| Si2–Se3 | 2.291 | 1 | 0.623 | 0.82 | 1.47 |
| Si2–Se23 | 2.292 | 1 | 0.621 | 0.83 | 1.47 |
| Si2–Se2 | 2.300 | 1 | 0.616 | 0.85 | 1.45 |
| Sn1–Se9 | 2.542 | 1 | 0.507 | 1.22 | 1.32 |
| Sn1–Se1 | 2.548 | 1 | 0.501 | 1.22 | 1.32 |
| Sn6–Se13 | 2.549 | 1 | 0.504 | 1.22 | 1.33 |
| Sn3–Se6 | 2.550 | 1 | 0.507 | 1.22 | 1.33 |
| Sn6–Se22 | 2.550 | 1 | 0.503 | 1.22 | 1.33 |
| Sn1–Se27 | 2.551 | 1 | 0.502 | 1.22 | 1.33 |
| Sn5–Se15 | 2.551 | 1 | 0.508 | 1.22 | 1.33 |
| Sn3–Se14 | 2.553 | 1 | 0.505 | 1.23 | 1.33 |
| Sn4–Se22 | 2.553 | 1 | 0.498 | 1.23 | 1.33 |
| Sn4–Se15 | 2.553 | 1 | 0.506 | 1.23 | 1.33 |
| Sn6–Se20 | 2.554 | 1 | 0.501 | 1.23 | 1.33 |
| Sn2–Se6 | 2.555 | 1 | 0.504 | 1.23 | 1.33 |
| Sn1–Se7 | 2.556 | 1 | 0.498 | 1.23 | 1.33 |
| Sn4–Se13 | 2.556 | 1 | 0.495 | 1.23 | 1.33 |
| Sn2–Se14 | 2.557 | 1 | 0.502 | 1.23 | 1.33 |
| Sn3–Se16 | 2.557 | 1 | 0.498 | 1.23 | 1.33 |
| Sn5–Se24 | 2.558 | 1 | 0.500 | 1.23 | 1.33 |
| Sn4–Se24 | 2.561 | 1 | 0.497 | 1.23 | 1.33 |
| Sn3–Se8 | 2.562 | 1 | 0.493 | 1.23 | 1.33 |
| Sn6–Se11 | 2.562 | 1 | 0.495 | 1.23 | 1.33 |
| Sn5–Se17 | 2.568 | 1 | 0.487 | 1.23 | 1.34 |
| Sn5–Se26 | 2.582 | 1 | 0.479 | 1.24 | 1.34 |
| Sn2–Se4 | 2.590 | 1 | 0.470 | 1.24 | 1.35 |
| Sn2–Se12 | 2.591 | 1 | 0.470 | 1.24 | 1.35 |

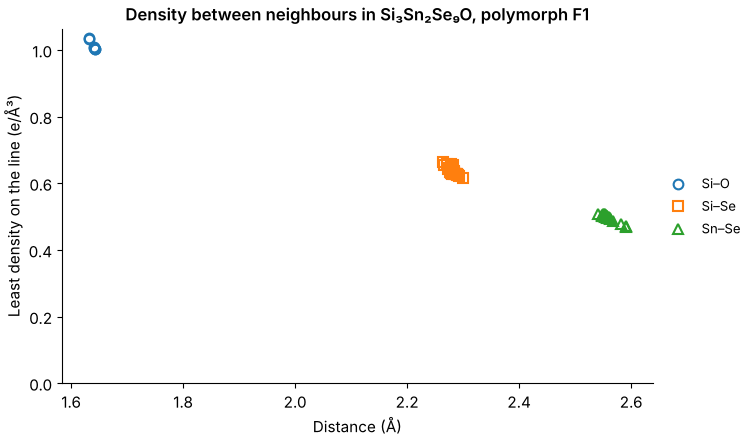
Ordering F1-1 (P1). The least electron density on the straight line between each pair of neighbours, against their distance.

This is the density in e/Å³ along the densest contact of each pair of elements, against the share of the way from the first atom to the second.

| Share | Si–O, 1.63 Å | Si–Se, 2.26 Å | Sn–Se, 2.55 Å |
| --- | --- | --- | --- |
| 0.15 | 34.8 | 12.2 | 24 |
| 0.20 | 14.3 | 3.35 | 11.7 |
| 0.25 | 5.61 | 1.18 | 4.57 |
| 0.30 | 2.39 | 0.731 | 1.85 |
| 0.35 | 1.32 | 0.664 | 0.918 |
| 0.40 | 1.04 | 0.673 | 0.608 |
| 0.45 | 1.08 | 0.703 | 0.518 |
| 0.50 | 1.26 | 0.754 | 0.515 |
| 0.55 | 1.56 | 0.837 | 0.567 |
| 0.60 | 2 | 0.959 | 0.671 |
| 0.65 | 2.62 | 1.15 | 0.835 |
| 0.70 | 3.47 | 1.58 | 1.11 |
| 0.75 | 4.58 | 3.06 | 1.85 |
| 0.80 | 5.9 | 9.17 | 5 |
| 0.85 | 8.08 | 33 | 20.3 |

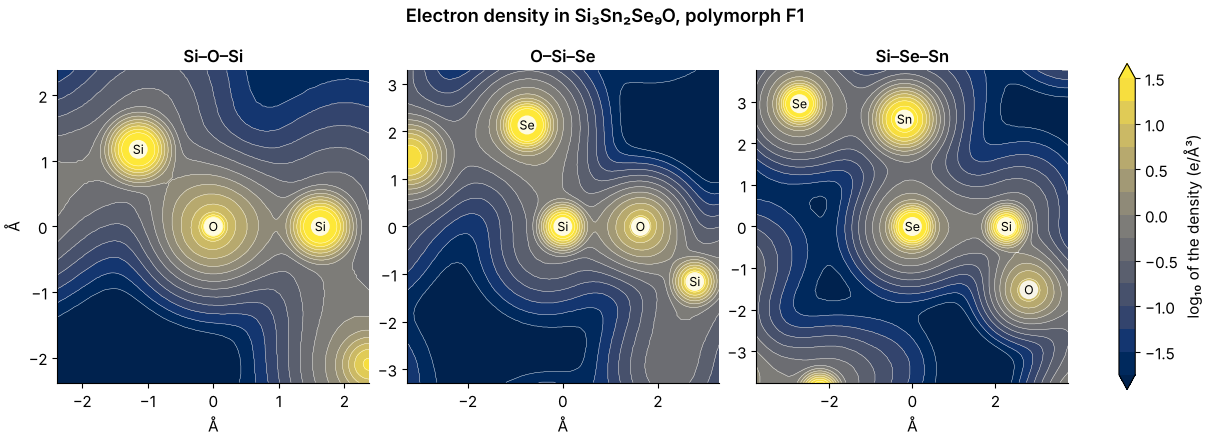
Ordering F1-1 (P1). The density of all electrons in planes through Si–O–Si, O–Si–Se and Si–Se–Sn, with contours a quarter of a decade apart. Atoms within 0.35 Å of a plane are labelled.

The electron localisation function, ELF, is near 1 where electrons pair, 0.5 in a uniform gas, and near 0 between closed shells. It was found from the smooth valence orbitals on a grid of 30×96×112 points, so it is only qualitative near a nucleus, and means nothing inside the cores. These are its values along the same lines.

| Share | Si–O | Si–Se | Sn–Se |
| --- | --- | --- | --- |
| 0.25 | 0.32 | 0.79 | 0.14 |
| 0.30 | 0.51 | 0.88 | 0.26 |
| 0.35 | 0.67 | 0.91 | 0.33 |
| 0.40 | 0.76 | 0.92 | 0.37 |
| 0.45 | 0.81 | 0.92 | 0.47 |
| 0.50 | 0.84 | 0.90 | 0.64 |
| 0.55 | 0.85 | 0.89 | 0.76 |
| 0.60 | 0.86 | 0.87 | 0.80 |
| 0.65 | 0.85 | 0.84 | 0.81 |
| 0.70 | 0.81 | 0.79 | 0.79 |
| 0.75 | 0.75 | 0.71 | 0.73 |

| Pair | Mean ELF where the density is least |
| --- | --- |
| Si–O | 0.77 |
| Si–Se | 0.89 |
| Sn–Se | 0.56 |

Only the outer shell of Si counts in this ELF, which raises it beside that element even where a bond is ionic. A high value there doesn't show covalent bonding.

Its maxima above 0.6 that lie over 0.45 Å from every nucleus mark bonding pairs, lone pairs, or the closed outer shell of an anion or a cation. One this close to a heavy atom can lie inside its core. In a void with almost no density the function is unreliable. Those over 0.5 Å beyond the nearest atom's covalent radius aren't listed. This is the highest beside each site.

| Nearest site | ELF | Fractional position | Distance (Å) | Next nearest | Its distance (Å) |
| --- | --- | --- | --- | --- | --- |
| Se2 | 0.94 | 0.033 0.281 0.170 | 0.91 | Si1 | 2.74 |
| Se19 | 0.94 | 0.133 0.083 0.911 | 0.86 | Si1 | 2.68 |
| Se14 | 0.94 | 0.500 0.667 0.634 | 0.85 | Sn3 | 2.92 |
| Se1 | 0.94 | 0.167 0.135 0.295 | 0.90 | Si4 | 2.66 |
| Se18 | 0.94 | 0.367 0.094 0.768 | 0.90 | Si7 | 2.77 |
| Se26 | 0.94 | 0.100 0.010 0.107 | 0.91 | Si6 | 2.74 |
| Se24 | 0.94 | 0.533 0.740 0.000 | 0.91 | Sn5 | 2.97 |
| Se6 | 0.94 | 0.633 0.667 0.491 | 0.90 | Sn2 | 2.92 |
| Se25 | 0.94 | 0.667 0.688 0.170 | 0.86 | Si8 | 2.73 |
| Se5 | 0.94 | 0.533 0.708 0.312 | 0.93 | Si9 | 2.76 |
| Se10 | 0.94 | 0.200 0.083 0.634 | 0.88 | Si3 | 2.73 |
| Se21 | 0.94 | 0.833 0.312 0.036 | 0.85 | Si1 | 2.71 |
| Se15 | 0.94 | 0.900 0.729 0.795 | 0.90 | Sn5 | 2.92 |
| Se3 | 0.94 | 0.867 0.458 0.268 | 0.92 | Si2 | 2.70 |
| Se9 | 0.94 | 0.433 0.135 0.455 | 0.85 | Si4 | 2.63 |
| Se20 | 0.94 | 0.233 0.250 0.857 | 0.86 | Si7 | 2.65 |
| Se27 | 0.94 | 0.500 0.854 0.179 | 0.87 | Si9 | 2.71 |
| Se11 | 0.94 | 0.500 0.250 0.652 | 0.86 | Si7 | 2.65 |
| Se17 | 0.94 | 0.400 0.958 0.866 | 0.88 | Si6 | 2.70 |
| Se7 | 0.94 | 0.833 0.875 0.402 | 0.90 | Si9 | 2.77 |
| Se16 | 0.94 | 0.067 0.927 0.759 | 0.92 | Si3 | 2.76 |
| Se23 | 0.94 | 0.100 0.469 0.062 | 0.90 | Si8 | 2.65 |
| Se4 | 0.94 | 0.400 0.490 0.393 | 0.88 | Si5 | 2.69 |
| Se12 | 0.94 | 0.567 0.490 0.607 | 0.87 | Si5 | 2.75 |
| Se8 | 0.93 | 0.367 0.927 0.536 | 0.87 | Si3 | 2.69 |
| Se22 | 0.93 | 0.867 0.479 0.946 | 0.87 | Sn4 | 2.82 |
| Se13 | 0.93 | 0.100 0.479 0.723 | 0.85 | Sn4 | 2.83 |
| Si4 | 0.92 | 0.900 0.198 0.357 | 0.91 | Se1 | 1.40 |
| Si5 | 0.92 | 0.367 0.396 0.429 | 0.91 | Se4 | 1.36 |
| Si1 | 0.91 | 0.333 0.229 0.107 | 0.92 | Se2 | 1.37 |
| Si6 | 0.91 | 0.833 0.021 0.036 | 0.91 | Se26 | 1.38 |
| Si2 | 0.90 | 0.567 0.375 0.098 | 0.93 | Se21 | 1.36 |
| Si8 | 0.90 | 0.133 0.552 0.170 | 0.91 | Se23 | 1.39 |
| Si3 | 0.90 | 0.633 0.021 0.705 | 0.91 | Se18 | 1.40 |
| Si7 | 0.90 | 0.700 0.156 0.750 | 0.93 | Se18 | 1.37 |
| Si9 | 0.90 | 0.000 0.760 0.232 | 0.95 | Se25 | 1.35 |
| O1 | 0.88 | 0.600 0.125 0.098 | 0.60 | Si6 | 1.93 |
| O3 | 0.87 | 0.167 0.271 0.482 | 0.59 | Si4 | 1.89 |
| O2 | 0.87 | 0.633 0.302 0.366 | 0.61 | Si5 | 1.91 |

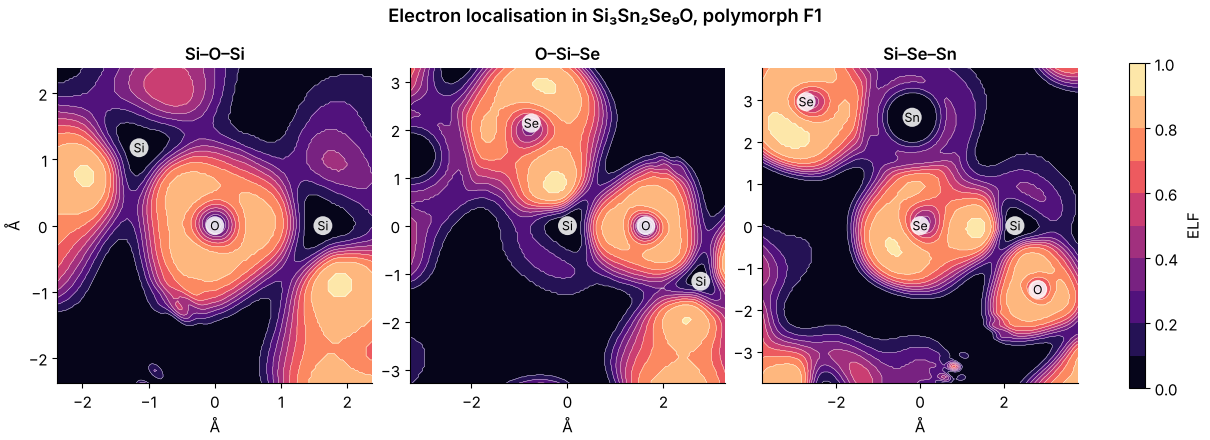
Ordering F1-1 (P1). The electron localisation function of the valence electrons in planes through Si–O–Si, O–Si–Se and Si–Se–Sn. Atoms within 0.35 Å of a plane are labelled, and values inside their cores mean nothing. Any specks or ragged edges where the density is low are numerical noise.

VASP averages an electron's electrostatic energy in the smooth density over a small sphere round each nucleus. Between atoms of one element, a lower energy tends to bind the core electrons more tightly. It isn't a core level, which also feels exchange and correlation, and the true shape of the atom's own shells inside its sphere. So calculated core levels can split by more or less. These are VASP's values in eV, with the atoms in order of atomic number.

```
 average (electrostatic) potential at core
       1-122.9941       2-122.8676       3-122.8804       4 -91.0373       5 -91.0060
       6 -90.8946       7 -91.0459       8 -91.0483       9 -91.0326      10 -90.9094
      11 -90.9834      12 -90.9961      13 -59.8774      14 -60.0406      15 -60.0925
      16 -60.0383      17 -60.0369      18 -59.9230      19 -60.1502      20 -60.0573
      21 -59.8438      22 -59.9345      23 -60.0652      24 -60.0571      25 -60.0789
      26 -59.9364      27 -59.8943      28 -60.0466      29 -59.9798      30 -59.9528
      31 -59.8725      32 -60.0475      33 -59.9313      34 -60.0555      35 -60.0603
      36 -59.9246      37 -60.0215      38 -60.1419      39 -60.1856      40 -84.5061
      41 -84.5078      42 -84.3619      43 -84.3636      44 -84.4436      45 -84.4624
```

| Site | Energy at the core (eV) | Below the element's mean (eV) | Madelung potential of the Bader charges (V) | Of the nominal charges (V) |
| --- | --- | --- | --- | --- |
| Si1 | -91.037 | +0.04 | -20.71 | -33.18 |
| Si2 | -91.006 | +0.01 | -14.76 | -30.54 |
| Si3 | -90.895 | -0.10 | -15.60 | -31.29 |
| Si4 | -91.046 | +0.05 | -26.48 | -36.60 |
| Si5 | -91.048 | +0.05 | -26.94 | -37.20 |
| Si6 | -91.033 | +0.04 | -21.15 | -33.56 |
| Si7 | -90.909 | -0.09 | -15.44 | -30.84 |
| Si8 | -90.983 | -0.01 | -14.94 | -30.61 |
| Si9 | -90.996 | 0.00 | -15.05 | -30.14 |
| Sn1 | -84.506 | +0.07 | -8.74 | -26.53 |
| Sn2 | -84.508 | +0.07 | -9.16 | -27.69 |
| Sn3 | -84.362 | -0.08 | -9.34 | -28.07 |
| Sn4 | -84.364 | -0.08 | -9.54 | -27.61 |
| Sn5 | -84.444 | 0.00 | -9.12 | -27.35 |
| Sn6 | -84.462 | +0.02 | -9.19 | -26.98 |
| Se1 | -59.877 | -0.13 | +8.81 | +19.63 |
| Se2 | -60.041 | +0.03 | +11.83 | +21.12 |
| Se3 | -60.093 | +0.08 | +11.66 | +20.99 |
| Se4 | -60.038 | +0.03 | +8.90 | +19.11 |
| Se5 | -60.037 | +0.03 | +11.62 | +20.86 |
| Se6 | -59.923 | -0.09 | +4.89 | +17.96 |
| Se7 | -60.150 | +0.14 | +8.62 | +20.22 |
| Se8 | -60.057 | +0.05 | +8.27 | +19.32 |
| Se9 | -59.844 | -0.17 | +8.83 | +19.03 |
| Se10 | -59.934 | -0.07 | +11.29 | +20.50 |
| Se11 | -60.065 | +0.06 | +8.34 | +20.03 |
| Se12 | -60.057 | +0.05 | +8.66 | +18.68 |
| Se13 | -60.079 | +0.07 | +4.81 | +18.41 |
| Se14 | -59.936 | -0.07 | +4.70 | +17.45 |
| Se15 | -59.894 | -0.11 | +4.67 | +17.79 |
| Se16 | -60.047 | +0.04 | +8.21 | +18.88 |
| Se17 | -59.980 | -0.03 | +8.76 | +19.01 |
| Se18 | -59.953 | -0.06 | +11.28 | +20.04 |
| Se19 | -59.873 | -0.14 | +12.21 | +19.72 |
| Se20 | -60.047 | +0.04 | +8.20 | +19.57 |
| Se21 | -59.931 | -0.08 | +11.92 | +20.17 |
| Se22 | -60.056 | +0.05 | +4.94 | +18.50 |
| Se23 | -60.060 | +0.05 | +11.58 | +20.63 |
| Se24 | -59.925 | -0.08 | +4.87 | +18.19 |
| Se25 | -60.022 | +0.01 | +11.72 | +21.04 |
| Se26 | -60.142 | +0.13 | +8.71 | +20.46 |
| Se27 | -60.186 | +0.18 | +8.70 | +20.80 |
| O1 | -122.994 | +0.08 | +26.12 | +37.75 |
| O2 | -122.868 | -0.05 | +26.49 | +36.03 |
| O3 | -122.880 | -0.03 | +26.43 | +35.84 |

The Madelung potentials are Ewald sums over point charges at the other nuclei. A higher one binds electrons more tightly, but it leaves out the atom's own charge and the shapes of its neighbours, so it need not follow small shifts. Their energy, E = ½ Σ qV, is -9.15 eV per atom with the Bader charges and -34.54 with the nominal ones.

### Means over the orderings

The weights are scaled to add to one: 0.839 and 0.161. The spread is the weighted standard deviation.

| Element | Bader charge (e) | Spread between orderings (e) | Volume (Å³) |
| --- | --- | --- | --- |
| Si | +2.318 | 0.001 | 7.62 |
| Sn | +1.258 | 0.001 | 20.54 |
| Se | -0.870 | 0.000 | 36.46 |
| O | -1.639 | 0.001 | 18.53 |

| Pair | Distance (Å) | Least density (e/Å³) | Orderings that have it |
| --- | --- | --- | --- |
| Si–O | 1.639 | 1.013 | F1-80 (P1) and F1-1 (P1) |
| Si–Se | 2.281 | 0.636 | F1-80 (P1) and F1-1 (P1) |
| Sn–Se | 2.561 | 0.496 | F1-80 (P1) and F1-1 (P1) |

## Thermal expansion and heat capacity of polymorph F1

The phonons here are calculated in the learned interatomic potential that was used for the structure search.

A harmonic crystal doesn't expand. A real one does because its frequencies change with strain, so that straining it can lower the phonons' free energy at the cost of some elastic energy. Two routes are taken. The first expands to first order about the static structure, which gives every direction. The second finds the least of the free energy over several volumes, which also gives the bulk modulus against temperature, but it keeps the static shape of the cell at each volume. Neither includes the change of frequency that the phonons' own amplitudes bring.

Polymorph F1 is an ensemble of orderings. The values are for ordering F1-80 (P1, 45 atoms) and ordering F1-1 (P1, 45 atoms), which stand for 83% and 16% of its weight at 300 K, each for itself and for any uncalculated orderings that are assigned to it. Its values are their averages with those weights, scaled to add up to one, at every temperature, and a spread is their weighted standard deviation. Each is a periodic ordering, so disorder within a crystal isn't included.

### Ordering F1-80

The ordering (P1, 45 atoms) was taken from DFT and relaxed again in the learned potential, since phonons need a structure at rest in the forces that are used. Its volume went from 27.401 to 26.700 Å³ per atom, a change of −2.6%, and the furthest that an atom moved within the cell was 0.039 Å. The conventional cell is then a = 4.722, b = 15.328 and c = 18.211 Å, with α = 112.3°, β = 91.8° and γ = 98.3°.

The force constants come from moving each of the 45 atoms of the primitive cell by ±0.02 Å along three axes, in a supercell of 1575 atoms whose shortest repeat is 36.3 Å. On a mesh of 16×6×4 wave vectors, which avoids Γ, the frequencies reach 30.90 THz and average 6.69 THz. The lowest is 0.07 THz, so none is imaginary.

The mesh's modes are spread as follows, per atom of the crystal. Each mode is divided among the elements by their shares of its kinetic energy.

| Frequency (THz) | All | Sn | Se | Si | O |
| --- | --- | --- | --- | --- | --- |
| 0.00 to 1.03 | 0.1240 | 0.0294 | 0.0849 | 0.0080 | 0.0016 |
| 1.03 to 2.06 | 0.4366 | 0.0986 | 0.3142 | 0.0201 | 0.0037 |
| 2.06 to 3.09 | 0.4962 | 0.0516 | 0.4164 | 0.0240 | 0.0042 |
| 3.09 to 4.12 | 0.2884 | 0.0342 | 0.2278 | 0.0217 | 0.0047 |
| 4.12 to 5.15 | 0.1333 | 0.0099 | 0.0989 | 0.0173 | 0.0072 |
| 5.15 to 6.18 | 0.2049 | 0.0061 | 0.1818 | 0.0101 | 0.0068 |
| 6.18 to 7.21 | 0.3188 | 0.0707 | 0.2373 | 0.0052 | 0.0056 |
| 7.21 to 8.24 | 0.2421 | 0.0963 | 0.1291 | 0.0062 | 0.0106 |
| 8.24 to 9.27 | 0.0669 | 0.0009 | 0.0182 | 0.0153 | 0.0324 |
| 9.27 to 10.30 | 0.0444 | 0.0001 | 0.0132 | 0.0093 | 0.0219 |
| 10.30 to 11.33 | 0.0667 | 0.0001 | 0.0123 | 0.0540 | 0.0003 |
| 11.33 to 12.36 | 0.0733 | 0.0003 | 0.0110 | 0.0419 | 0.0200 |
| 12.36 to 13.39 | 0.1503 | 0.0008 | 0.0241 | 0.1208 | 0.0046 |
| 13.39 to 14.42 | 0.1058 | 0.0004 | 0.0137 | 0.0879 | 0.0038 |
| 14.42 to 15.45 | 0.0928 | 0.0003 | 0.0138 | 0.0764 | 0.0024 |
| 15.45 to 16.48 | 0.0222 | 0.0000 | 0.0029 | 0.0176 | 0.0017 |
| 19.57 to 20.60 | 0.0194 | 0.0000 | 0.0002 | 0.0148 | 0.0044 |
| 20.60 to 21.63 | 0.0306 | 0.0000 | 0.0002 | 0.0222 | 0.0082 |
| 21.63 to 22.66 | 0.0159 | 0.0000 | 0.0000 | 0.0115 | 0.0043 |
| 22.66 to 23.69 | 0.0008 | 0.0000 | 0.0000 | 0.0006 | 0.0002 |
| 28.84 to 29.87 | 0.0340 | 0.0000 | 0.0000 | 0.0081 | 0.0259 |
| 29.87 to 30.90 | 0.0326 | 0.0000 | 0.0000 | 0.0072 | 0.0255 |

#### Heat capacity and entropy

With x = hν/kT, a mode adds k·x²eˣ/(eˣ − 1)² to the heat capacity, k[x/(eˣ − 1) − ln(1 − e⁻ˣ)] to the entropy, and hν/2 + kT ln(1 − e⁻ˣ) to the free energy. These are averaged over the mesh, and given per atom. The mean square frequency is 78.63 THz², which corresponds to a Debye temperature of (h/k)·√(5⟨ν²⟩/3) = 549 K.

| T (K) | Free energy (meV) | Energy (meV) | Entropy (k) | Cv (k) | Cv (J/(g K)) |
| --- | --- | --- | --- | --- | --- |
| 0 | 41.47 | 41.47 | 0.0000 | 0.0000 | 0.0000 |
| 30 | 41.21 | 42.01 | 0.3090 | 0.5622 | 0.0669 |
| 40 | 40.86 | 42.60 | 0.5033 | 0.7943 | 0.0945 |
| 50 | 40.34 | 43.37 | 0.7026 | 0.9944 | 0.1183 |
| 75 | 38.30 | 45.97 | 1.1860 | 1.3975 | 0.1662 |
| 100 | 35.26 | 49.32 | 1.6316 | 1.7018 | 0.2024 |
| 125 | 31.30 | 53.25 | 2.0376 | 1.9351 | 0.2302 |
| 150 | 26.51 | 57.62 | 2.4070 | 2.1158 | 0.2517 |
| 200 | 14.71 | 67.33 | 3.0532 | 2.3692 | 0.2818 |
| 250 | 0.34 | 77.91 | 3.6006 | 2.5314 | 0.3011 |
| 300 | −16.21 | 89.07 | 4.0724 | 2.6402 | 0.3141 |
| 350 | −34.67 | 100.61 | 4.4854 | 2.7163 | 0.3231 |
| 400 | −54.80 | 112.44 | 4.8519 | 2.7713 | 0.3297 |
| 450 | −76.42 | 124.48 | 5.1808 | 2.8122 | 0.3345 |
| 500 | −99.40 | 136.66 | 5.4788 | 2.8433 | 0.3382 |
| 600 | −148.93 | 161.36 | 6.0013 | 2.8866 | 0.3434 |
| 700 | −202.61 | 186.37 | 6.4485 | 2.9144 | 0.3467 |
| 800 | −259.90 | 211.57 | 6.8389 | 2.9332 | 0.3489 |
| 900 | −320.35 | 236.90 | 7.1852 | 2.9465 | 0.3505 |
| 1000 | −383.63 | 262.34 | 7.4962 | 2.9562 | 0.3517 |

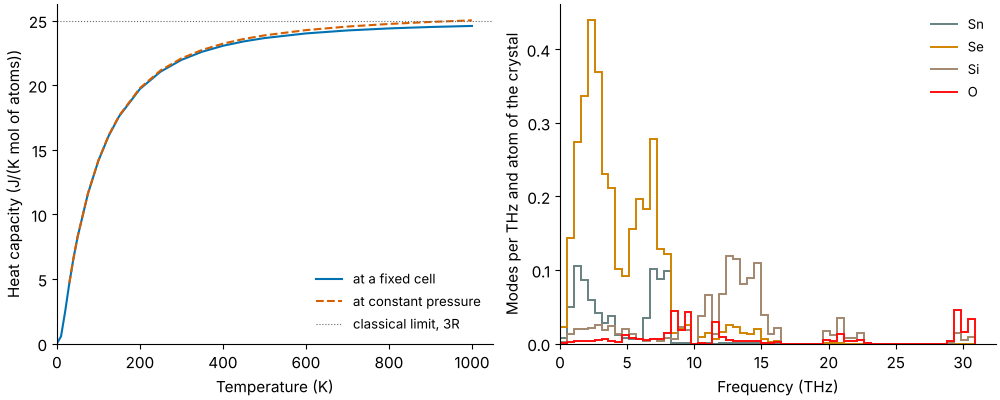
The lattice's heat capacity in ordering F1-80 (left), and the density of the phonons from which it comes, divided among the elements by their shares of each mode's kinetic energy (right).

#### Stiffness

The cell was strained by ±0.6% in each of the six Voigt directions, with shears as engineering strains, and its atoms were relaxed each time. x, y and z are the Cartesian axes in which the conventional cell's unit vectors are a = (1.000, −0.008, 0.017), b = (−0.152, −0.988, 0.002), c = (−0.013, 0.384, −0.923). Stresses are in GPa, and positive in tension.

| Strain | xx | yy | zz | yz | xz | xy | Energy (meV/atom) | Largest shift (Å) |
| --- | --- | --- | --- | --- | --- | --- | --- | --- |
| +xx | 0.195 | 0.170 | 0.061 | 0.059 | 0.002 | 0.001 | 0.101 | 0.011 |
| −xx | −0.199 | −0.176 | −0.064 | −0.061 | −0.001 | −0.001 | 0.102 | 0.011 |
| +yy | 0.169 | 0.390 | 0.095 | 0.137 | 0.006 | 0.004 | 0.198 | 0.016 |
| −yy | −0.177 | −0.395 | −0.099 | −0.137 | −0.006 | −0.003 | 0.200 | 0.016 |
| +zz | 0.060 | 0.096 | 0.105 | 0.004 | −0.001 | 0.006 | 0.056 | 0.021 |
| −zz | −0.064 | −0.098 | −0.114 | −0.004 | 0.002 | −0.005 | 0.059 | 0.021 |
| +yz | 0.059 | 0.136 | 0.004 | 0.084 | 0.002 | 0.007 | 0.044 | 0.013 |
| −yz | −0.060 | −0.137 | −0.004 | −0.083 | −0.002 | −0.007 | 0.044 | 0.013 |
| +xz | 0.001 | 0.006 | −0.002 | 0.002 | 0.049 | 0.045 | 0.027 | 0.020 |
| −xz | −0.002 | −0.007 | 0.001 | −0.002 | −0.049 | −0.045 | 0.025 | 0.020 |
| +xy | 0.000 | 0.003 | 0.005 | 0.006 | 0.045 | 0.140 | 0.073 | 0.022 |
| −xy | −0.003 | −0.005 | −0.006 | −0.007 | −0.045 | −0.140 | 0.073 | 0.022 |

Each column of the stiffness is the difference between two such stresses over 0.012. So C₁₁ = (0.195 − (−0.199))/0.012 = 32.8 GPa. Making the matrix symmetric and giving it the relaxed structure's symmetry changes no entry by more than 0.1 GPa.

| C (GPa) | xx | yy | zz | yz | xz | xy |
| --- | --- | --- | --- | --- | --- | --- |
| xx | 32.8 | 28.9 | 10.4 | 9.9 | 0.3 | 0.2 |
| yy | 28.9 | 65.4 | 16.2 | 22.8 | 1.1 | 0.6 |
| zz | 10.4 | 16.2 | 18.3 | 0.7 | −0.3 | 0.9 |
| yz | 9.9 | 22.8 | 0.7 | 13.9 | 0.4 | 1.2 |
| xz | 0.3 | 1.1 | −0.3 | 0.4 | 8.2 | 7.5 |
| xy | 0.2 | 0.6 | 0.9 | 1.2 | 7.5 | 23.3 |

Its least eigenvalue is 2.9 GPa, so it resists every strain. Its inverse is the compliance S, and one over the sum of S's upper left nine entries is the static bulk modulus under even pressure, 15.3 GPa.

#### Grüneisen parameters

The force constants were calculated again in each of the twelve strained cells. A mode with eigenvector e and angular frequency ω then has γᵢ = −⟨e|∂D/∂εᵢ|e⟩/(2ω²) = −∂ln ω/∂εᵢ, where D is the dynamical matrix, and its volume parameter is the mean of γ along x, y and z. The optical modes at Γ are these. Modes within 0.005 THz share their mean. No separate long-range electric term is added to the phonons, so the splitting of longitudinal from transverse optical modes is missing at Γ and rough near it.

| Mode | THz | Mostly | γ xx | γ yy | γ zz | γ volume |
| --- | --- | --- | --- | --- | --- | --- |
| 4 | 0.70 | Se 65% | 1.57 | 1.74 | 2.37 | 1.90 |
| 5 | 0.78 | Se 65% | 1.31 | 1.09 | 2.61 | 1.67 |
| 6 | 0.83 | Se 67% | 0.97 | 0.47 | 4.48 | 1.97 |
| 7 | 0.88 | Se 66% | 0.78 | −0.01 | 1.77 | 0.85 |
| 8 | 0.90 | Se 68% | 1.89 | 0.70 | 3.27 | 1.96 |
| 9 | 0.95 | Se 72% | 1.39 | 0.39 | 3.72 | 1.83 |
| 10 | 0.98 | Se 66% | 1.25 | 1.75 | 2.89 | 1.96 |
| 11 | 1.08 | Se 65% | 1.24 | 1.46 | 2.27 | 1.65 |
| 12 | 1.10 | Se 68% | 0.67 | 0.72 | 1.22 | 0.87 |
| 13 | 1.15 | Se 65% | 1.34 | 1.20 | 2.40 | 1.65 |
| 14 | 1.19 | Se 70% | 1.34 | 1.62 | 2.71 | 1.89 |
| 15 | 1.25 | Se 67% | 1.81 | 1.50 | 1.89 | 1.73 |
| 16 | 1.37 | Se 67% | 1.18 | 0.69 | 1.00 | 0.96 |
| 17 | 1.39 | Se 73% | 0.93 | 0.41 | 0.77 | 0.71 |
| 18 | 1.54 | Se 66% | 0.58 | 0.12 | 0.62 | 0.44 |
| 19 | 1.62 | Se 71% | 0.71 | −0.07 | 0.95 | 0.53 |
| 20 | 1.81 | Se 77% | 0.42 | 0.46 | 0.26 | 0.38 |
| 21 | 1.88 | Se 83% | 0.97 | 1.22 | 0.51 | 0.90 |
| 22 | 1.95 | Se 76% | 0.46 | 0.75 | 0.02 | 0.41 |
| 23 | 1.96 | Se 68% | 0.88 | 0.94 | 0.20 | 0.67 |
| 24 | 2.03 | Se 91% | 1.26 | 1.73 | 0.26 | 1.08 |
| 25 | 2.08 | Se 73% | 0.36 | 0.85 | 0.41 | 0.54 |
| 26 | 2.14 | Se 71% | 0.23 | 0.83 | 0.01 | 0.36 |
| 27 | 2.16 | Se 72% | 0.06 | 0.70 | 0.11 | 0.29 |
| 28 | 2.22 | Se 77% | −0.18 | 0.46 | −0.04 | 0.08 |
| 29 | 2.23 | Se 84% | 0.33 | 0.39 | 0.35 | 0.36 |
| 30 | 2.29 | Se 72% | −0.13 | 0.56 | 0.09 | 0.17 |
| 31 | 2.40 | Se 94% | 1.72 | 0.58 | 0.92 | 1.07 |
| 32 | 2.45 | Se 80% | 0.17 | 0.43 | 0.26 | 0.29 |
| 33 | 2.50 | Se 90% | 1.23 | 0.51 | 0.65 | 0.80 |
| 34 | 2.53 | Se 90% | 1.07 | 0.79 | 0.81 | 0.89 |
| 35 | 2.55 | Se 89% | 1.19 | 0.73 | 0.44 | 0.79 |
| 36 | 2.57 | Se 84% | 0.71 | 0.38 | 0.41 | 0.50 |
| 37 | 2.58 | Se 95% | 1.62 | 0.79 | 0.88 | 1.10 |
| 38 | 2.60 | Se 87% | 0.96 | 0.76 | 0.59 | 0.77 |
| 39 | 2.64 | Se 81% | 0.69 | 0.86 | 0.33 | 0.63 |
| 40 | 2.68 | Se 92% | 1.07 | 0.97 | 0.26 | 0.77 |
| 41 | 2.71 | Se 82% | 0.81 | 0.72 | 0.16 | 0.56 |
| 42 | 2.71 | Se 76% | 0.40 | 0.39 | 0.21 | 0.34 |
| 43 | 2.76 | Se 91% | 1.24 | 1.08 | 0.59 | 0.97 |
| 44 | 2.80 | Se 70% | 0.21 | 0.96 | 0.08 | 0.42 |
| 45 | 2.84 | Se 66% | 0.11 | 0.80 | 0.34 | 0.41 |
| 46 | 2.87 | Se 85% | 0.79 | 0.91 | 0.13 | 0.61 |
| 47 | 2.97 | Se 91% | 0.64 | 0.71 | 0.27 | 0.54 |
| 48 | 3.06 | Se 88% | 0.82 | 0.90 | 0.41 | 0.71 |
| 49 | 3.16 | Se 72% | 0.53 | 0.45 | 0.24 | 0.41 |
| 50 | 3.21 | Se 93% | 0.97 | 0.89 | 0.32 | 0.72 |
| 51 | 3.27 | Se 87% | 0.39 | 0.59 | 0.18 | 0.39 |
| 52 | 3.34 | Se 91% | 1.27 | 1.26 | 0.85 | 1.13 |
| 53 | 3.37 | Se 94% | 0.64 | 0.72 | 0.20 | 0.52 |
| 54 | 3.53 | Se 85% | 0.79 | 0.49 | 0.32 | 0.54 |
| 55 | 3.68 | Se 78% | 0.55 | 0.26 | 0.17 | 0.33 |
| 56 | 3.78 | Se 69% | 0.25 | 0.54 | 0.09 | 0.29 |
| 57 | 3.80 | Se 70% | 0.23 | 0.40 | 0.12 | 0.25 |
| 58 | 3.93 | Se 84% | 0.31 | 0.49 | 0.07 | 0.29 |
| 59 | 3.94 | Se 79% | 0.22 | 0.37 | 0.12 | 0.23 |
| 60 | 3.96 | Se 77% | 0.31 | 0.42 | 0.10 | 0.27 |
| 61 | 3.99 | Se 77% | 0.03 | 0.24 | −0.04 | 0.08 |
| 62 | 4.01 | Se 75% | 0.03 | 0.30 | 0.03 | 0.12 |
| 63 | 4.08 | Se 70% | 0.25 | 0.42 | 0.19 | 0.28 |
| 64 | 4.78 | Se 73% | 0.26 | 0.21 | 0.04 | 0.17 |
| 65 | 4.87 | Se 77% | 0.32 | 0.05 | 0.02 | 0.13 |
| 66 | 5.05 | Se 88% | 0.17 | 0.23 | 0.05 | 0.15 |
| 67 | 5.16 | Se 38% | 0.06 | 0.43 | 0.23 | 0.24 |
| 68 | 5.18 | Se 87% | 0.11 | 0.24 | 0.04 | 0.13 |
| 69 | 5.26 | Se 84% | 0.19 | 0.25 | 0.18 | 0.21 |
| 70 | 5.59 | Se 96% | 0.30 | 0.63 | 0.18 | 0.37 |
| 71 | 5.62 | Se 97% | 0.46 | 0.61 | 0.31 | 0.46 |
| 72 | 5.92 | Se 92% | 0.30 | 0.50 | 0.16 | 0.32 |
| 73 | 5.97 | Se 97% | 0.51 | 0.56 | 0.13 | 0.40 |
| 74 | 6.02 | Se 95% | 0.43 | 0.55 | 0.13 | 0.37 |
| 75 | 6.06 | Se 96% | 0.39 | 0.61 | 0.17 | 0.39 |
| 76 | 6.09 | Se 96% | 0.50 | 0.61 | 0.26 | 0.45 |
| 77 | 6.29 | Se 66% | 0.16 | 0.75 | 0.29 | 0.40 |
| 78 | 6.30 | Se 66% | 0.15 | 0.76 | 0.30 | 0.41 |
| 79 | 6.37 | Se 91% | 0.34 | 0.54 | 0.14 | 0.34 |
| 80 | 6.50 | Se 95% | 0.22 | 0.50 | 0.15 | 0.29 |
| 81 | 6.51 | Se 97% | 0.24 | 0.52 | 0.22 | 0.33 |
| 82 | 6.77 | Se 69% | 0.22 | 0.81 | 0.31 | 0.45 |
| 83 | 6.85 | Se 58% | 0.50 | 0.92 | 0.46 | 0.63 |
| 84 | 6.86 | Se 69% | 0.23 | 1.03 | 0.15 | 0.47 |
| 85 | 6.99 | Se 65% | 0.24 | 1.06 | 0.36 | 0.55 |
| 86 | 7.00 | Se 80% | 0.31 | 0.27 | 0.12 | 0.23 |
| 87 | 7.07 | Se 65% | 0.36 | 0.35 | 0.13 | 0.28 |
| 88 | 7.12 | Se 72% | 0.36 | 0.37 | 0.12 | 0.28 |
| 89 | 7.14 | Se 85% | 0.27 | 0.38 | 0.12 | 0.26 |
| 90 | 7.17 | Se 86% | 0.21 | 0.47 | 0.18 | 0.29 |
| 91 | 7.23 | Se 64% | 0.43 | 0.93 | 0.30 | 0.55 |
| 92 | 7.26 | Se 63% | 0.45 | 0.94 | 0.25 | 0.55 |
| 93 | 7.48 | Se 56% | 0.54 | 0.99 | 0.25 | 0.59 |
| 94 | 7.60 | Se 56% | 0.60 | 1.16 | 0.10 | 0.62 |
| 95 | 7.67 | Se 55% | 0.46 | 0.68 | 0.06 | 0.40 |
| 96 | 7.89 | Se 52% | 0.29 | 0.49 | 0.14 | 0.31 |
| 97 | 7.94 | Se 50% | 0.26 | 0.65 | 0.16 | 0.36 |
| 98 | 7.98 | Se 50% | 0.42 | 0.58 | 0.19 | 0.40 |
| 99 | 8.01 | Se 50% | 0.29 | 0.57 | 0.16 | 0.34 |
| 100 | 8.03 | Se 50% | 0.37 | 0.68 | 0.16 | 0.40 |
| 101 | 8.22 | O 44% | 0.07 | 0.45 | 0.12 | 0.21 |
| 102 | 8.55 | O 51% | −0.25 | 0.33 | 0.00 | 0.03 |
| 103 | 8.59 | O 81% | 0.03 | −0.04 | 0.01 | 0.00 |
| 104 | 8.94 | Si 44% | 0.17 | 0.46 | 0.19 | 0.28 |
| 105 | 9.49 | O 55% | 0.55 | 0.36 | 0.09 | 0.33 |
| 106 | 9.63 | O 42% | 0.39 | 0.21 | 0.11 | 0.24 |
| 107 | 10.64 | Si 80% | 0.06 | 0.47 | 0.20 | 0.24 |
| 108 | 10.80 | Si 81% | −0.04 | 0.62 | 0.13 | 0.24 |
| 109 | 10.88 | Si 81% | −0.11 | 0.54 | 0.21 | 0.22 |
| 110 | 11.48 | O 75% | 1.14 | 0.52 | 0.11 | 0.59 |
| 111 | 12.08 | Si 79% | −0.06 | 0.79 | 0.14 | 0.29 |
| 112 | 12.20 | Si 78% | −0.14 | 0.80 | 0.29 | 0.32 |
| 113 | 12.47 | Si 76% | 0.29 | 0.24 | 0.01 | 0.18 |
| 114 | 12.75 | Si 75% | 0.32 | 0.36 | 0.01 | 0.23 |
| 115 | 12.81 | Si 79% | 0.29 | 0.44 | 0.05 | 0.26 |
| 116 | 12.87 | Si 83% | 0.25 | 0.22 | 0.02 | 0.16 |
| 117 | 13.03 | Si 74% | 0.24 | 0.17 | −0.02 | 0.13 |
| 118 | 13.10 | Si 81% | 0.36 | 0.63 | 0.12 | 0.37 |
| 119 | 13.14 | Si 81% | 0.36 | 0.61 | 0.12 | 0.36 |
| 120 | 13.35 | Si 85% | 0.19 | 0.64 | 0.12 | 0.31 |
| 121 | 13.50 | Si 81% | 0.20 | 0.38 | 0.11 | 0.23 |
| 122 | 14.03 | Si 70% | 0.36 | 0.17 | 0.01 | 0.18 |
| 123 | 14.27 | Si 84% | 0.36 | 0.48 | 0.09 | 0.31 |
| 124 | 14.38 | Si 87% | 0.31 | 0.37 | 0.06 | 0.25 |
| 125 | 14.58 | Si 87% | 0.26 | 0.43 | 0.17 | 0.29 |
| 126 | 14.88 | Si 81% | 0.33 | 0.55 | 0.05 | 0.31 |
| 127 | 14.95 | Si 81% | 0.30 | 0.54 | 0.14 | 0.33 |
| 128 | 15.28 | Si 85% | 0.32 | 0.26 | 0.09 | 0.22 |
| 129 | 16.02 | Si 82% | 0.19 | 0.32 | 0.03 | 0.18 |
| 130 | 19.64 | Si 79% | 0.97 | 0.16 | 0.00 | 0.37 |
| 131 | 21.05 | Si 72% | 0.36 | 0.47 | 0.17 | 0.33 |
| 132 | 22.67 | Si 73% | 0.59 | 0.60 | 0.08 | 0.42 |
| 133 | 29.25 | O 73% | 0.36 | 0.36 | −0.05 | 0.22 |
| 134 | 29.67 | O 78% | 0.09 | 0.55 | −0.01 | 0.21 |
| 135 | 30.62 | O 83% | 0.35 | −0.02 | −0.09 | 0.08 |

Over the whole mesh, with the branches numbered by frequency at each wave vector:

| Branch | Range (THz) | Mean γ | Its standard deviation | Heat capacity at 300 K (k) | Mostly |
| --- | --- | --- | --- | --- | --- |
| 1 | 0.07 to 1.03 | 1.34 | 1.20 | 0.983 | Se 72% |
| 2 | 0.18 to 1.15 | 1.23 | 0.88 | 0.999 | Se 70% |
| 3 | 0.25 to 1.19 | 1.20 | 0.69 | 0.998 | Se 68% |
| 4 | 0.48 to 1.23 | 1.16 | 0.69 | 0.998 | Se 68% |
| 5 | 0.60 to 1.27 | 1.13 | 0.62 | 0.998 | Se 68% |
| 6 | 0.68 to 1.30 | 1.13 | 0.54 | 0.998 | Se 67% |
| 7 | 0.72 to 1.35 | 1.18 | 0.64 | 0.997 | Se 67% |
| 8 | 0.81 to 1.38 | 1.12 | 0.59 | 0.997 | Se 67% |
| 9 | 0.88 to 1.42 | 0.94 | 0.50 | 0.997 | Se 67% |
| 10 | 0.92 to 1.45 | 0.99 | 0.45 | 0.997 | Se 67% |
| 11 | 1.03 to 1.48 | 0.94 | 0.45 | 0.996 | Se 66% |
| 12 | 1.11 to 1.52 | 0.88 | 0.41 | 0.996 | Se 67% |
| 13 | 1.16 to 1.55 | 0.98 | 0.38 | 0.996 | Se 69% |
| 14 | 1.19 to 1.59 | 0.94 | 0.28 | 0.996 | Se 71% |
| 15 | 1.25 to 1.63 | 0.87 | 0.29 | 0.995 | Se 71% |
| 16 | 1.33 to 1.67 | 0.81 | 0.23 | 0.995 | Se 71% |
| 17 | 1.39 to 1.70 | 0.73 | 0.21 | 0.995 | Se 69% |
| 18 | 1.50 to 1.73 | 0.62 | 0.26 | 0.994 | Se 69% |
| 19 | 1.58 to 1.79 | 0.62 | 0.24 | 0.994 | Se 72% |
| 20 | 1.69 to 1.84 | 0.59 | 0.25 | 0.993 | Se 74% |
| 21 | 1.80 to 1.90 | 0.66 | 0.17 | 0.993 | Se 77% |
| 22 | 1.83 to 1.96 | 0.71 | 0.11 | 0.992 | Se 77% |
| 23 | 1.88 to 2.00 | 0.73 | 0.23 | 0.992 | Se 79% |
| 24 | 1.92 to 2.05 | 0.82 | 0.17 | 0.992 | Se 82% |
| 25 | 1.96 to 2.12 | 0.63 | 0.16 | 0.991 | Se 78% |
| 26 | 1.99 to 2.16 | 0.42 | 0.35 | 0.991 | Se 76% |
| 27 | 2.02 to 2.22 | 0.58 | 0.36 | 0.990 | Se 81% |
| 28 | 2.05 to 2.25 | 0.69 | 0.28 | 0.990 | Se 83% |
| 29 | 2.08 to 2.30 | 0.71 | 0.23 | 0.990 | Se 85% |
| 30 | 2.13 to 2.33 | 0.65 | 0.24 | 0.989 | Se 85% |
| 31 | 2.16 to 2.40 | 0.79 | 0.20 | 0.989 | Se 86% |
| 32 | 2.18 to 2.46 | 0.70 | 0.19 | 0.989 | Se 85% |
| 33 | 2.25 to 2.50 | 0.81 | 0.17 | 0.988 | Se 85% |
| 34 | 2.30 to 2.53 | 0.87 | 0.16 | 0.988 | Se 86% |
| 35 | 2.35 to 2.55 | 0.82 | 0.12 | 0.987 | Se 86% |
| 36 | 2.41 to 2.57 | 0.80 | 0.12 | 0.987 | Se 87% |
| 37 | 2.47 to 2.59 | 0.83 | 0.12 | 0.986 | Se 87% |
| 38 | 2.54 to 2.61 | 0.69 | 0.17 | 0.986 | Se 88% |
| 39 | 2.59 to 2.68 | 0.62 | 0.14 | 0.985 | Se 85% |
| 40 | 2.65 to 2.70 | 0.51 | 0.12 | 0.985 | Se 85% |
| 41 | 2.68 to 2.74 | 0.50 | 0.13 | 0.985 | Se 84% |
| 42 | 2.70 to 2.80 | 0.53 | 0.09 | 0.984 | Se 82% |
| 43 | 2.73 to 2.86 | 0.59 | 0.10 | 0.983 | Se 83% |
| 44 | 2.80 to 2.90 | 0.55 | 0.09 | 0.983 | Se 81% |
| 45 | 2.83 to 2.97 | 0.54 | 0.09 | 0.982 | Se 82% |
| 46 | 2.88 to 3.00 | 0.53 | 0.08 | 0.982 | Se 83% |
| 47 | 2.94 to 3.07 | 0.63 | 0.12 | 0.981 | Se 87% |
| 48 | 3.03 to 3.13 | 0.69 | 0.11 | 0.980 | Se 85% |
| 49 | 3.09 to 3.21 | 0.63 | 0.22 | 0.979 | Se 82% |
| 50 | 3.16 to 3.28 | 0.64 | 0.19 | 0.978 | Se 83% |
| 51 | 3.24 to 3.36 | 0.58 | 0.33 | 0.977 | Se 80% |
| 52 | 3.31 to 3.42 | 0.50 | 0.25 | 0.976 | Se 85% |
| 53 | 3.36 to 3.53 | 0.38 | 0.23 | 0.975 | Se 80% |
| 54 | 3.48 to 3.63 | 0.31 | 0.09 | 0.974 | Se 79% |
| 55 | 3.57 to 3.70 | 0.22 | 0.05 | 0.972 | Se 76% |
| 56 | 3.67 to 3.80 | 0.31 | 0.05 | 0.971 | Se 70% |
| 57 | 3.76 to 3.90 | 0.28 | 0.06 | 0.969 | Se 70% |
| 58 | 3.89 to 4.00 | 0.30 | 0.05 | 0.967 | Se 77% |
| 59 | 3.94 to 4.09 | 0.33 | 0.06 | 0.966 | Se 85% |
| 60 | 3.96 to 4.15 | 0.36 | 0.07 | 0.965 | Se 85% |
| 61 | 3.99 to 4.19 | 0.26 | 0.07 | 0.965 | Se 80% |
| 62 | 4.01 to 4.33 | 0.19 | 0.03 | 0.963 | Se 77% |
| 63 | 4.08 to 4.37 | 0.23 | 0.03 | 0.962 | Se 74% |
| 64 | 4.38 to 4.78 | 0.16 | 0.04 | 0.956 | Se 76% |
| 65 | 4.86 to 4.92 | 0.15 | 0.04 | 0.951 | Se 72% |
| 66 | 4.95 to 5.06 | 0.15 | 0.04 | 0.948 | Se 78% |
| 67 | 5.03 to 5.16 | 0.17 | 0.10 | 0.946 | Se 61% |
| 68 | 5.16 to 5.20 | 0.11 | 0.02 | 0.945 | Se 86% |
| 69 | 5.20 to 5.38 | 0.20 | 0.07 | 0.943 | Se 82% |
| 70 | 5.55 to 5.62 | 0.30 | 0.07 | 0.936 | Se 86% |
| 71 | 5.59 to 5.71 | 0.33 | 0.09 | 0.935 | Se 90% |
| 72 | 5.85 to 5.92 | 0.30 | 0.02 | 0.929 | Se 90% |
| 73 | 5.86 to 6.07 | 0.31 | 0.07 | 0.928 | Se 86% |
| 74 | 6.01 to 6.10 | 0.45 | 0.02 | 0.926 | Se 97% |
| 75 | 6.06 to 6.14 | 0.39 | 0.00 | 0.924 | Se 95% |
| 76 | 6.09 to 6.32 | 0.36 | 0.13 | 0.923 | Se 83% |
| 77 | 6.29 to 6.34 | 0.35 | 0.08 | 0.919 | Se 75% |
| 78 | 6.30 to 6.37 | 0.41 | 0.02 | 0.918 | Se 68% |
| 79 | 6.35 to 6.40 | 0.38 | 0.03 | 0.918 | Se 78% |
| 80 | 6.41 to 6.50 | 0.33 | 0.02 | 0.916 | Se 95% |
| 81 | 6.48 to 6.51 | 0.29 | 0.01 | 0.915 | Se 92% |
| 82 | 6.77 to 6.82 | 0.37 | 0.07 | 0.907 | Se 72% |
| 83 | 6.84 to 6.87 | 0.45 | 0.07 | 0.906 | Se 66% |
| 84 | 6.86 to 6.95 | 0.44 | 0.05 | 0.904 | Se 65% |
| 85 | 6.92 to 7.02 | 0.38 | 0.05 | 0.902 | Se 62% |
| 86 | 6.99 to 7.09 | 0.36 | 0.13 | 0.901 | Se 64% |
| 87 | 7.04 to 7.12 | 0.41 | 0.08 | 0.900 | Se 68% |
| 88 | 7.09 to 7.15 | 0.43 | 0.12 | 0.898 | Se 70% |
| 89 | 7.13 to 7.17 | 0.29 | 0.09 | 0.898 | Se 86% |
| 90 | 7.16 to 7.22 | 0.32 | 0.06 | 0.897 | Se 85% |
| 91 | 7.20 to 7.27 | 0.51 | 0.04 | 0.895 | Se 65% |
| 92 | 7.26 to 7.36 | 0.46 | 0.14 | 0.893 | Se 56% |
| 93 | 7.37 to 7.50 | 0.56 | 0.03 | 0.890 | Se 57% |
| 94 | 7.44 to 7.60 | 0.54 | 0.05 | 0.887 | Se 56% |
| 95 | 7.47 to 7.74 | 0.43 | 0.08 | 0.885 | Se 53% |
| 96 | 7.62 to 7.93 | 0.38 | 0.10 | 0.880 | Se 52% |
| 97 | 7.75 to 7.96 | 0.32 | 0.05 | 0.878 | Se 51% |
| 98 | 7.82 to 7.99 | 0.37 | 0.01 | 0.877 | Se 52% |
| 99 | 7.85 to 8.02 | 0.39 | 0.02 | 0.876 | Se 52% |
| 100 | 7.95 to 8.07 | 0.37 | 0.01 | 0.874 | Se 53% |
| 101 | 7.98 to 8.24 | 0.29 | 0.07 | 0.871 | Se 41% |
| 102 | 8.55 to 8.60 | 0.07 | 0.05 | 0.857 | O 68% |
| 103 | 8.59 to 9.07 | 0.04 | 0.05 | 0.850 | O 61% |
| 104 | 8.94 to 9.09 | 0.24 | 0.03 | 0.843 | Si 43% |
| 105 | 9.41 to 9.57 | 0.24 | 0.07 | 0.828 | O 49% |
| 106 | 9.58 to 9.69 | 0.29 | 0.05 | 0.824 | O 49% |
| 107 | 10.64 to 10.82 | 0.25 | 0.00 | 0.786 | Si 80% |
| 108 | 10.81 to 10.98 | 0.25 | 0.01 | 0.781 | Si 81% |
| 109 | 10.88 to 11.05 | 0.23 | 0.01 | 0.779 | Si 81% |
| 110 | 11.48 to 11.68 | 0.47 | 0.09 | 0.758 | O 62% |
| 111 | 11.75 to 12.23 | 0.24 | 0.05 | 0.740 | Si 60% |
| 112 | 12.21 to 12.38 | 0.29 | 0.03 | 0.732 | Si 78% |
| 113 | 12.32 to 12.58 | 0.24 | 0.03 | 0.727 | Si 79% |
| 114 | 12.41 to 12.76 | 0.23 | 0.05 | 0.724 | Si 77% |
| 115 | 12.45 to 12.87 | 0.25 | 0.03 | 0.721 | Si 81% |
| 116 | 12.50 to 13.08 | 0.25 | 0.05 | 0.717 | Si 81% |
| 117 | 13.02 to 13.13 | 0.32 | 0.04 | 0.703 | Si 81% |
| 118 | 13.10 to 13.30 | 0.30 | 0.02 | 0.698 | Si 81% |
| 119 | 13.15 to 13.36 | 0.33 | 0.04 | 0.696 | Si 82% |
| 120 | 13.35 to 13.61 | 0.27 | 0.03 | 0.688 | Si 82% |
| 121 | 13.50 to 13.89 | 0.23 | 0.02 | 0.680 | Si 81% |
| 122 | 13.78 to 14.04 | 0.23 | 0.02 | 0.672 | Si 80% |
| 123 | 14.06 to 14.32 | 0.24 | 0.02 | 0.662 | Si 87% |
| 124 | 14.22 to 14.48 | 0.29 | 0.02 | 0.656 | Si 87% |
| 125 | 14.48 to 14.71 | 0.28 | 0.01 | 0.647 | Si 84% |
| 126 | 14.76 to 14.89 | 0.29 | 0.01 | 0.639 | Si 81% |
| 127 | 14.82 to 14.98 | 0.30 | 0.02 | 0.635 | Si 81% |
| 128 | 14.91 to 15.32 | 0.26 | 0.03 | 0.630 | Si 82% |
| 129 | 15.85 to 16.08 | 0.20 | 0.01 | 0.596 | Si 79% |
| 130 | 19.65 to 20.83 | 0.38 | 0.00 | 0.450 | Si 76% |
| 131 | 20.98 to 21.06 | 0.33 | 0.00 | 0.421 | Si 73% |
| 132 | 21.31 to 22.67 | 0.41 | 0.00 | 0.386 | Si 72% |
| 133 | 29.27 to 29.86 | 0.20 | 0.01 | 0.199 | O 75% |
| 134 | 29.68 to 29.97 | 0.16 | 0.04 | 0.195 | O 77% |
| 135 | 30.49 to 30.90 | 0.13 | 0.03 | 0.182 | O 79% |

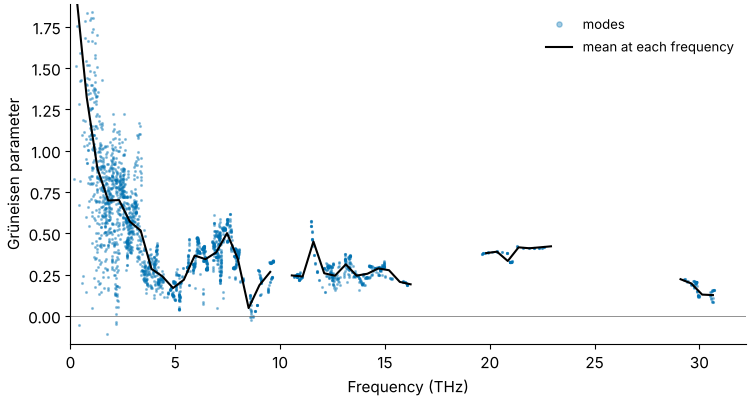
The volume Grüneisen parameters of 2,500 modes of ordering F1-80 picked at random from the mesh, of which 20 lie outside the plot. A positive one softens as the crystal swells. Modes with a negative one hold 0.5% of the heat capacity at 300 K.

#### Expansion to first order

Warming at a fixed cell builds up a thermal pressure, positive in compression, whose slope with temperature is Σ c·γᵢ/V over the modes, where c is a mode's heat capacity. Letting the cell yield turns that into α = S·Σ c·γ/V. At 300 K, Cv = 2.6402 k per atom and V = 26.700 Å³ per atom, so Cv/V = 1.3653 MPa/K.

| Direction | γ, weighted by heat capacity | Thermal pressure's slope (MPa/K) | α (10⁻⁶/K) |
| --- | --- | --- | --- |
| xx | 0.549 | 0.749 | 17.13 |
| yy | 0.577 | 0.788 | 4.26 |
| zz | 0.407 | 0.556 | 17.43 |
| yz | 0.083 | 0.114 | −11.84 |
| xz | 0.008 | 0.011 | 2.68 |
| xy | −0.006 | −0.008 | −1.60 |

The first three add up to a volume coefficient of 38.8×10⁻⁶/K, and the shears are engineering strains. The tensor's principal values are 2.0, 16.4, 20.4×10⁻⁶/K. Zero-point motion alone swells the static cell by 0.30% in volume. The heat capacity at constant pressure adds T·V·α·C·α, which is 0.0143 k per atom at 300 K.

| T (K) | γ = αBV/Cv | α along a (10⁻⁶/K) | along b | along c | α volume | Volume over the static one (%) | Cp (J/(K mol of atoms)) |
| --- | --- | --- | --- | --- | --- | --- | --- |
| 30 | 1.021 | 7.70 | 0.42 | 13.58 | 19.43 | 0.329 | 4.677 |
| 40 | 0.876 | 10.06 | 0.43 | 15.42 | 23.55 | 0.350 | 6.610 |
| 50 | 0.784 | 11.69 | 0.56 | 16.54 | 26.39 | 0.375 | 8.276 |
| 75 | 0.649 | 13.91 | 1.20 | 18.03 | 30.71 | 0.447 | 11.637 |
| 100 | 0.576 | 14.96 | 1.91 | 18.76 | 33.19 | 0.528 | 14.177 |
| 125 | 0.531 | 15.56 | 2.52 | 19.16 | 34.81 | 0.613 | 16.127 |
| 150 | 0.502 | 15.97 | 3.00 | 19.41 | 35.95 | 0.701 | 17.641 |
| 200 | 0.466 | 16.53 | 3.68 | 19.64 | 37.41 | 0.885 | 19.771 |
| 250 | 0.447 | 16.91 | 4.09 | 19.71 | 38.27 | 1.074 | 21.142 |
| 300 | 0.434 | 17.19 | 4.35 | 19.72 | 38.82 | 1.267 | 22.071 |
| 350 | 0.426 | 17.40 | 4.51 | 19.71 | 39.19 | 1.462 | 22.726 |
| 400 | 0.420 | 17.55 | 4.63 | 19.69 | 39.45 | 1.659 | 23.206 |
| 450 | 0.416 | 17.67 | 4.71 | 19.67 | 39.64 | 1.857 | 23.569 |
| 500 | 0.413 | 17.77 | 4.77 | 19.65 | 39.78 | 2.055 | 23.851 |
| 600 | 0.409 | 17.90 | 4.85 | 19.61 | 39.96 | 2.454 | 24.256 |
| 700 | 0.406 | 17.99 | 4.90 | 19.59 | 40.08 | 2.854 | 24.532 |
| 800 | 0.404 | 18.05 | 4.93 | 19.57 | 40.16 | 3.255 | 24.733 |
| 900 | 0.403 | 18.09 | 4.95 | 19.55 | 40.21 | 3.657 | 24.888 |
| 1000 | 0.402 | 18.12 | 4.97 | 19.54 | 40.25 | 4.060 | 25.013 |

Under 30 K the mesh is too coarse for the few modes that count.

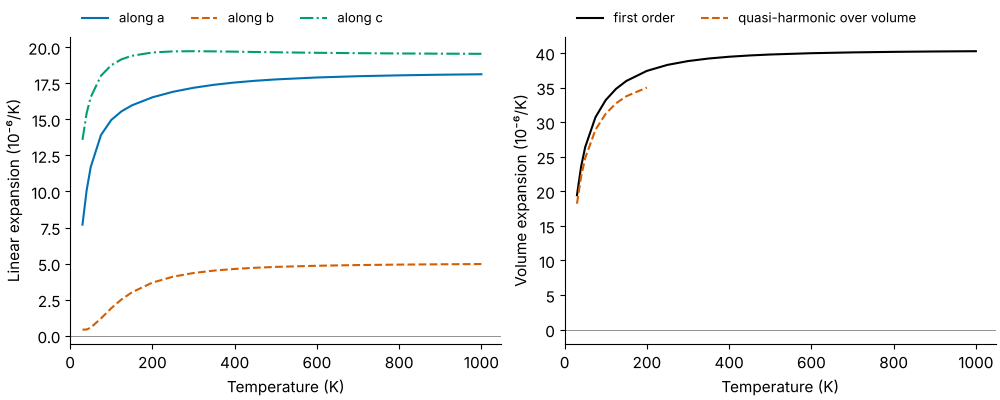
The coefficients of thermal expansion of ordering F1-80, along the conventional cell's axes to first order (left) and of its volume (right). The quasi-harmonic curve ends where its least free energy leaves the volumes in the fit, or at 1,000 K.

#### The quasi-harmonic approximation over volume

At each of these volumes the cell's shape and the atoms were relaxed in the static potential, and the phonons were calculated again. Energies are in meV per atom, the static one being measured from the static minimum.

| Change (%) | Volume (Å³/atom) | Static energy | Static pressure (GPa) | Lowest mode (THz) | Mean (THz) | Phonons' free energy at 0 K | 300 K | 600 K | 900 K | In the fit |
| --- | --- | --- | --- | --- | --- | --- | --- | --- | --- | --- |
| −3.5 | 25.765 | 1.75 | 0.637 | 0.10 | 6.734 | 41.77 | −15.05 | −146.68 | −317.02 | yes |
| −2.0 | 26.166 | 0.55 | 0.338 | 0.09 | 6.711 | 41.63 | −15.60 | −147.75 | −318.61 | yes |
| −1.0 | 26.433 | 0.13 | 0.161 | 0.09 | 6.698 | 41.55 | −15.91 | −148.34 | −319.48 | yes |
| 0.0 | 26.700 | 0.00 | 0.000 | 0.06 | 6.685 | 41.47 | −16.21 | −148.92 | −320.35 | yes |
| 1.0 | 26.967 | 0.12 | −0.145 | 0.05 | 6.673 | 41.40 | −16.54 | −149.55 | −321.29 | yes |
| 2.0 | 27.234 | 0.47 | −0.275 | 0.03i | 6.662 | 41.33 | −16.84 | −150.13 | −322.15 | no |
| 3.5 | 27.634 | 1.38 | −0.443 | 0.07i | 6.647 | 41.24 | −17.27 | −150.97 | −323.40 | no |
| 5.0 | 28.035 | 2.66 | −0.581 | 0.09i | 6.635 | 41.16 | −17.62 | −151.64 | −324.38 | no |
| 7.0 | 28.569 | 4.84 | −0.719 | 0.13i | 6.621 | 41.08 | −18.07 | −152.51 | −325.68 | no |
| 9.5 | 29.236 | 8.05 | −0.798 | 0.19i | 6.613 | 41.02 | −18.46 | −153.26 | −326.77 | no |

Modes that are imaginary or under 0.1 THz are left out of the sums, and take their entropy with them. So the fit uses the longest run of volumes round the static one in which a real lowest mode keeps a third of its frequency, the share that is left out changes by under 0.05%, the cell relaxed, and the results lie on smooth curves.

The static energy is fitted by a third-order Birch–Murnaghan curve, which gives the calculated pressures within 0.01 GPa, and the phonons' free energy by a parabola, which misses it at 300 K by at most 0.019 meV per atom. Their sum F is least at the equilibrium volume. There B = V·∂²F/∂V², α = (∂s/∂V)/B with s the entropy, and Cp = Cv + T·V·B·α².

| T (K) | Volume (Å³/atom) | B (GPa) | α volume (10⁻⁶/K) | The same to first order | Cp (J/(K mol of atoms)) |
| --- | --- | --- | --- | --- | --- |
| 0 | 26.7785 | 15.3 | 0.0 | 0.0 | 0.000 |
| 50 | 26.7968 | 15.2 | 24.8 | 26.4 | 8.287 |
| 75 | 26.8152 | 15.1 | 28.9 | 30.7 | 11.645 |
| 100 | 26.8353 | 15.1 | 31.2 | 33.2 | 14.183 |
| 125 | 26.8569 | 15.0 | 32.7 | 34.8 | 16.131 |
| 150 | 26.8792 | 15.0 | 33.7 | 35.9 | 17.642 |
| 200 | 26.9254 | 14.9 | 35.0 | 37.4 | 19.766 |

By 250 K the least free energy has left the volumes in the fit, and no value is given.

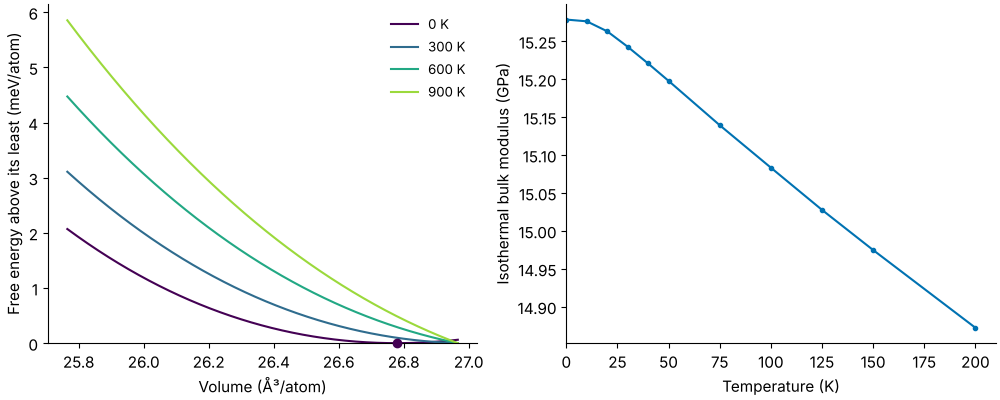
The fitted quasi-harmonic free energy of ordering F1-80 against volume, each curve measured from its own lowest value, with a dot on each minimum that lies inside the range (left). The bulk modulus is the curvature at the minimum (right).

#### Error bars

The first-order calculation was repeated with a supercell of 675 atoms, a mesh of 12×4×4 and strains of ±1.0%. Its lowest mode is 0.14 THz. At 300 K the two runs give the following.

| Run | α along a (10⁻⁶/K) | along b | along c | α volume | γ = αBV/Cv | Static B (GPa) | Cp (J/(K mol of atoms)) | Entropy (J/(K mol of atoms)) |
| --- | --- | --- | --- | --- | --- | --- | --- | --- |
| Main | 17.19 | 4.35 | 19.72 | 38.82 | 0.43 | 15.27 | 22.07 | 33.86 |
| Repeated | 17.87 | 4.88 | 19.18 | 38.77 | 0.43 | 15.29 | 22.07 | 33.87 |

The route over volume ends at 200 K, so the two theories' difference there is carried to 300 K in proportion to the temperature.

| Value | Source | Arithmetic | Change |
| --- | --- | --- | --- |
| Volume expansion, first order (10⁻⁶/K) | supercell, mesh and strain | 38.77 − 38.82 | −0.05 |
| Volume expansion, first order (10⁻⁶/K) | the two theories | (34.99 − 37.41) × 300/200 | −3.63 |
| Grüneisen parameter, αBV/Cv | supercell, mesh and strain | 0.43 − 0.43 | 0.00 |
| Grüneisen parameter, αBV/Cv | the two theories | −3.63 × 0.0112, which is BV/Cv in 10⁶ K | −0.04 |
| Cp (J/(K mol of atoms)) | supercell, mesh and strain | 22.07 − 22.07 | 0.00 |
| Cp (J/(K mol of atoms)) | the expansion's bar | 2 × 3.63/38.82 × 0.12, which is Cp − Cv | 0.02 |
| Vibrational entropy (J/(K mol of atoms)) | supercell, mesh and strain | 33.87 − 33.86 | 0.01 |
| Static bulk modulus (GPa) | supercell, mesh and strain | 15.29 − 15.27 | 0.02 |

A value's bar is the root of the sum of the squares of its changes, and at least one in the last place that is printed.

### Ordering F1-1

The ordering (P1, 45 atoms) was taken from DFT and relaxed again in the learned potential, since phonons need a structure at rest in the forces that are used. Its volume went from 27.245 to 26.557 Å³ per atom, a change of −2.5%, and the furthest that an atom moved within the cell was 0.040 Å. The conventional cell is then a = 4.732, b = 15.457 and c = 18.069 Å, with α = 113.5°, β = 91.6° and γ = 98.0°.

The force constants come from moving each of the 45 atoms of the primitive cell by ±0.02 Å along three axes, in a supercell of 1665 atoms whose shortest repeat is 37.1 Å. On a mesh of 16×6×4 wave vectors, which avoids Γ, the frequencies reach 31.05 THz and average 6.69 THz. The lowest is 0.12 THz, so none is imaginary.

The mesh's modes are spread as follows, per atom of the crystal. Each mode is divided among the elements by their shares of its kinetic energy.

| Frequency (THz) | All | O | Si | Se | Sn |
| --- | --- | --- | --- | --- | --- |
| 0.00 to 1.04 | 0.1209 | 0.0016 | 0.0076 | 0.0829 | 0.0289 |
| 1.04 to 2.07 | 0.4623 | 0.0039 | 0.0205 | 0.3353 | 0.1026 |
| 2.07 to 3.11 | 0.4837 | 0.0045 | 0.0228 | 0.4044 | 0.0520 |
| 3.11 to 4.14 | 0.2726 | 0.0037 | 0.0220 | 0.2168 | 0.0301 |
| 4.14 to 5.18 | 0.1436 | 0.0084 | 0.0189 | 0.1071 | 0.0093 |
| 5.18 to 6.21 | 0.2030 | 0.0070 | 0.0098 | 0.1808 | 0.0054 |
| 6.21 to 7.25 | 0.3413 | 0.0051 | 0.0051 | 0.2517 | 0.0794 |
| 7.25 to 8.28 | 0.2162 | 0.0108 | 0.0060 | 0.1098 | 0.0896 |
| 8.28 to 9.32 | 0.0730 | 0.0347 | 0.0166 | 0.0208 | 0.0009 |
| 9.32 to 10.35 | 0.0389 | 0.0192 | 0.0080 | 0.0116 | 0.0002 |
| 10.35 to 11.39 | 0.0667 | 0.0001 | 0.0540 | 0.0124 | 0.0001 |
| 11.39 to 12.42 | 0.0975 | 0.0199 | 0.0614 | 0.0158 | 0.0003 |
| 12.42 to 13.46 | 0.1248 | 0.0056 | 0.0988 | 0.0199 | 0.0005 |
| 13.46 to 14.49 | 0.1056 | 0.0024 | 0.0889 | 0.0139 | 0.0003 |
| 14.49 to 15.53 | 0.1056 | 0.0040 | 0.0863 | 0.0149 | 0.0004 |
| 15.53 to 16.56 | 0.0111 | 0.0002 | 0.0092 | 0.0016 | 0.0000 |
| 18.63 to 19.67 | 0.0056 | 0.0012 | 0.0043 | 0.0001 | 0.0000 |
| 19.67 to 20.70 | 0.0139 | 0.0035 | 0.0103 | 0.0001 | 0.0000 |
| 20.70 to 21.74 | 0.0306 | 0.0083 | 0.0220 | 0.0002 | 0.0000 |
| 21.74 to 22.77 | 0.0155 | 0.0043 | 0.0112 | 0.0000 | 0.0000 |
| 22.77 to 23.81 | 0.0012 | 0.0003 | 0.0008 | 0.0000 | 0.0000 |
| 28.99 to 30.02 | 0.0306 | 0.0232 | 0.0073 | 0.0000 | 0.0000 |
| 30.02 to 31.06 | 0.0361 | 0.0281 | 0.0080 | 0.0000 | 0.0000 |

#### Heat capacity and entropy

With x = hν/kT, a mode adds k·x²eˣ/(eˣ − 1)² to the heat capacity, k[x/(eˣ − 1) − ln(1 − e⁻ˣ)] to the entropy, and hν/2 + kT ln(1 − e⁻ˣ) to the free energy. These are averaged over the mesh, and given per atom. The mean square frequency is 78.84 THz², which corresponds to a Debye temperature of (h/k)·√(5⟨ν²⟩/3) = 550 K.

| T (K) | Free energy (meV) | Energy (meV) | Entropy (k) | Cv (k) | Cv (J/(g K)) |
| --- | --- | --- | --- | --- | --- |
| 0 | 41.50 | 41.50 | 0.0000 | 0.0000 | 0.0000 |
| 30 | 41.24 | 42.04 | 0.3084 | 0.5652 | 0.0672 |
| 40 | 40.89 | 42.63 | 0.5036 | 0.7967 | 0.0948 |
| 50 | 40.37 | 43.40 | 0.7033 | 0.9961 | 0.1185 |
| 75 | 38.33 | 46.00 | 1.1872 | 1.3985 | 0.1664 |
| 100 | 35.28 | 49.36 | 1.6331 | 1.7024 | 0.2025 |
| 125 | 31.32 | 53.29 | 2.0391 | 1.9353 | 0.2302 |
| 150 | 26.52 | 57.66 | 2.4086 | 2.1159 | 0.2517 |
| 200 | 14.71 | 67.36 | 3.0548 | 2.3690 | 0.2818 |
| 250 | 0.34 | 77.94 | 3.6021 | 2.5312 | 0.3011 |
| 300 | −16.22 | 89.10 | 4.0739 | 2.6401 | 0.3141 |
| 350 | −34.68 | 100.65 | 4.4869 | 2.7162 | 0.3231 |
| 400 | −54.82 | 112.48 | 4.8534 | 2.7712 | 0.3297 |
| 450 | −76.45 | 124.51 | 5.1823 | 2.8122 | 0.3345 |
| 500 | −99.43 | 136.69 | 5.4802 | 2.8433 | 0.3382 |
| 600 | −148.97 | 161.40 | 6.0028 | 2.8867 | 0.3434 |
| 700 | −202.67 | 186.40 | 6.4500 | 2.9145 | 0.3467 |
| 800 | −259.97 | 211.60 | 6.8405 | 2.9334 | 0.3489 |
| 900 | −320.44 | 236.94 | 7.1868 | 2.9467 | 0.3505 |
| 1000 | −383.73 | 262.38 | 7.4978 | 2.9564 | 0.3517 |

#### Stiffness

The cell was strained by ±0.6% in each of the six Voigt directions, with shears as engineering strains, and its atoms were relaxed each time. x, y and z are the Cartesian axes in which the conventional cell's unit vectors are a = (1.000, 0.000, 0.000), b = (−0.140, 0.990, −0.001), c = (−0.028, −0.406, 0.914). Stresses are in GPa, and positive in tension.

| Strain | xx | yy | zz | yz | xz | xy | Energy (meV/atom) | Largest shift (Å) |
| --- | --- | --- | --- | --- | --- | --- | --- | --- |
| +xx | 0.196 | 0.172 | 0.067 | 0.057 | −0.001 | −0.003 | 0.101 | 0.012 |
| −xx | −0.200 | −0.178 | −0.070 | −0.059 | 0.001 | 0.004 | 0.102 | 0.012 |
| +yy | 0.171 | 0.396 | 0.096 | 0.131 | −0.002 | −0.007 | 0.200 | 0.017 |
| −yy | −0.179 | −0.400 | −0.100 | −0.131 | 0.002 | 0.007 | 0.201 | 0.017 |
| +zz | 0.066 | 0.097 | 0.122 | 0.014 | −0.003 | −0.003 | 0.065 | 0.015 |
| −zz | −0.071 | −0.099 | −0.135 | −0.014 | 0.003 | 0.003 | 0.069 | 0.014 |
| +yz | 0.057 | 0.130 | 0.014 | 0.085 | −0.001 | −0.006 | 0.045 | 0.014 |
| −yz | −0.059 | −0.132 | −0.014 | −0.083 | 0.001 | 0.006 | 0.044 | 0.014 |
| +xz | −0.001 | −0.003 | −0.004 | −0.001 | 0.059 | 0.043 | 0.032 | 0.016 |
| −xz | 0.000 | 0.001 | 0.002 | 0.002 | −0.058 | −0.043 | 0.029 | 0.016 |
| +xy | −0.005 | −0.008 | −0.004 | −0.006 | 0.043 | 0.136 | 0.071 | 0.022 |
| −xy | 0.002 | 0.006 | 0.002 | 0.005 | −0.043 | −0.136 | 0.071 | 0.022 |

Each column of the stiffness is the difference between two such stresses over 0.012. So C₁₁ = (0.196 − (−0.200))/0.012 = 33.0 GPa. Making the matrix symmetric and giving it the relaxed structure's symmetry changes no entry by more than 0.1 GPa.

| C (GPa) | xx | yy | zz | yz | xz | xy |
| --- | --- | --- | --- | --- | --- | --- |
| xx | 33.0 | 29.2 | 11.4 | 9.6 | −0.1 | −0.6 |
| yy | 29.2 | 66.4 | 16.3 | 21.8 | −0.4 | −1.1 |
| zz | 11.4 | 16.3 | 21.4 | 2.3 | −0.5 | −0.5 |
| yz | 9.6 | 21.8 | 2.3 | 14.0 | −0.2 | −0.9 |
| xz | −0.1 | −0.4 | −0.5 | −0.2 | 9.8 | 7.1 |
| xy | −0.6 | −1.1 | −0.5 | −0.9 | 7.1 | 22.7 |

Its least eigenvalue is 5.2 GPa, so it resists every strain. Its inverse is the compliance S, and one over the sum of S's upper left nine entries is the static bulk modulus under even pressure, 16.0 GPa.

#### Grüneisen parameters

The force constants were calculated again in each of the twelve strained cells. A mode with eigenvector e and angular frequency ω then has γᵢ = −⟨e|∂D/∂εᵢ|e⟩/(2ω²) = −∂ln ω/∂εᵢ, where D is the dynamical matrix, and its volume parameter is the mean of γ along x, y and z. The optical modes at Γ are these. Modes within 0.005 THz share their mean. No separate long-range electric term is added to the phonons, so the splitting of longitudinal from transverse optical modes is missing at Γ and rough near it.

| Mode | THz | Mostly | γ xx | γ yy | γ zz | γ volume |
| --- | --- | --- | --- | --- | --- | --- |
| 4 | 0.73 | Se 62% | 2.05 | 1.88 | 3.40 | 2.45 |
| 5 | 0.81 | Se 71% | 2.10 | 2.18 | 3.90 | 2.73 |
| 6 | 0.86 | Se 68% | 0.98 | −0.53 | 3.43 | 1.29 |
| 7 | 0.89 | Se 73% | 1.16 | 1.40 | 3.08 | 1.88 |
| 8 | 0.95 | Se 64% | 1.09 | 1.04 | 3.20 | 1.78 |
| 9 | 1.00 | Se 63% | 0.75 | −0.53 | 2.81 | 1.01 |
| 10 | 1.05 | Se 74% | 2.46 | 1.57 | 4.45 | 2.83 |
| 11 | 1.07 | Se 67% | 1.71 | 1.29 | 4.33 | 2.44 |
| 12 | 1.10 | Se 72% | 1.09 | 1.37 | 1.20 | 1.22 |
| 13 | 1.15 | Se 67% | 1.54 | 1.10 | 2.49 | 1.71 |
| 14 | 1.23 | Se 61% | 1.30 | 0.35 | 4.37 | 2.01 |
| 15 | 1.26 | Se 66% | 1.25 | 1.34 | 1.61 | 1.40 |
| 16 | 1.36 | Se 76% | 1.12 | −0.05 | 1.07 | 0.71 |
| 17 | 1.47 | Se 65% | 0.55 | −0.12 | 1.39 | 0.61 |
| 18 | 1.52 | Se 77% | 1.57 | 1.51 | 0.74 | 1.27 |
| 19 | 1.59 | Se 62% | 0.41 | 0.00 | 0.12 | 0.18 |
| 20 | 1.75 | Se 74% | 0.20 | 1.02 | 0.37 | 0.53 |
| 21 | 1.83 | Se 75% | 0.51 | 0.29 | 0.53 | 0.45 |
| 22 | 1.86 | Se 86% | 0.80 | 1.72 | 0.55 | 1.03 |
| 23 | 1.96 | Se 82% | 1.02 | 1.53 | 0.42 | 0.99 |
| 24 | 2.00 | Se 75% | 0.97 | 0.85 | 0.32 | 0.71 |
| 25 | 2.01 | Se 74% | 0.49 | 0.73 | 0.26 | 0.49 |
| 26 | 2.04 | Se 72% | 0.88 | 0.81 | 0.14 | 0.61 |
| 27 | 2.09 | Se 69% | −0.29 | 0.59 | 0.16 | 0.15 |
| 28 | 2.15 | Se 80% | 0.74 | 0.73 | 0.22 | 0.56 |
| 29 | 2.22 | Se 83% | 0.98 | 0.93 | 0.69 | 0.86 |
| 30 | 2.31 | Se 86% | 0.38 | 0.53 | 0.18 | 0.36 |
| 31 | 2.33 | Se 88% | 0.35 | 0.56 | 0.16 | 0.36 |
| 32 | 2.38 | Se 69% | −0.14 | 0.26 | 0.10 | 0.07 |
| 33 | 2.42 | Se 86% | 0.15 | 0.80 | 0.34 | 0.43 |
| 34 | 2.48 | Se 87% | 1.07 | 0.83 | 0.30 | 0.73 |
| 35 | 2.50 | Se 91% | 1.27 | 0.76 | 0.36 | 0.80 |
| 36 | 2.52 | Se 94% | 1.40 | 0.81 | 0.63 | 0.95 |
| 37 | 2.56 | Se 89% | 1.10 | 0.65 | 0.55 | 0.76 |
| 38 | 2.58 | Se 88% | 1.16 | 0.88 | 0.60 | 0.88 |
| 39 | 2.62 | Se 87% | 1.18 | 0.59 | 0.70 | 0.82 |
| 40 | 2.66 | Se 88% | 1.06 | 0.78 | 0.33 | 0.72 |
| 41 | 2.69 | Se 71% | 0.12 | 0.30 | 0.15 | 0.19 |
| 42 | 2.74 | Se 81% | 0.61 | 0.84 | 0.27 | 0.57 |
| 43 | 2.78 | Se 95% | 1.02 | 1.17 | 0.47 | 0.88 |
| 44 | 2.85 | Se 81% | 0.81 | 0.85 | 0.27 | 0.64 |
| 45 | 2.87 | Se 64% | 0.09 | 0.79 | 0.32 | 0.40 |
| 46 | 2.92 | Se 84% | 0.90 | 1.02 | 0.30 | 0.74 |
| 47 | 2.96 | Se 61% | 0.92 | 0.51 | 0.44 | 0.62 |
| 48 | 3.00 | Se 84% | 0.88 | 0.83 | 0.21 | 0.64 |
| 49 | 3.10 | Se 95% | 1.24 | 1.09 | 0.31 | 0.88 |
| 50 | 3.22 | Se 83% | 0.52 | 0.54 | 0.23 | 0.43 |
| 51 | 3.29 | Se 91% | 0.70 | 0.79 | 0.31 | 0.60 |
| 52 | 3.35 | Se 90% | 0.68 | 0.81 | 0.32 | 0.61 |
| 53 | 3.49 | Se 83% | 0.90 | 0.80 | 0.39 | 0.69 |
| 54 | 3.52 | Se 78% | 0.09 | 0.07 | 0.06 | 0.07 |
| 55 | 3.64 | Se 92% | 0.68 | 0.64 | 0.11 | 0.48 |
| 56 | 3.73 | Se 86% | 0.27 | 0.22 | 0.23 | 0.24 |
| 57 | 3.83 | Se 62% | 0.31 | 0.55 | 0.04 | 0.30 |
| 58 | 3.92 | Se 67% | 0.37 | 0.35 | 0.17 | 0.30 |
| 59 | 3.94 | Se 85% | 0.28 | 0.46 | 0.16 | 0.30 |
| 60 | 3.99 | Se 76% | −0.04 | 0.25 | 0.00 | 0.07 |
| 61 | 4.06 | Se 82% | 0.27 | 0.32 | 0.06 | 0.22 |
| 62 | 4.20 | Se 80% | 0.26 | 0.39 | 0.12 | 0.26 |
| 63 | 4.47 | Se 67% | 0.32 | 0.15 | 0.09 | 0.19 |
| 64 | 4.56 | Se 80% | 0.17 | 0.27 | 0.06 | 0.17 |
| 65 | 4.84 | Se 78% | 0.22 | 0.14 | 0.06 | 0.14 |
| 66 | 5.05 | Se 33% | 0.17 | 0.58 | 0.33 | 0.36 |
| 67 | 5.15 | Se 89% | 0.12 | 0.16 | 0.08 | 0.12 |
| 68 | 5.22 | Se 88% | 0.14 | 0.16 | 0.04 | 0.11 |
| 69 | 5.51 | Se 90% | 0.21 | 0.40 | 0.18 | 0.26 |
| 70 | 5.56 | Se 96% | 0.46 | 0.60 | 0.23 | 0.43 |
| 71 | 5.62 | Se 93% | 0.30 | 0.51 | 0.32 | 0.38 |
| 72 | 5.75 | Se 93% | 0.56 | 0.41 | 0.24 | 0.40 |
| 73 | 5.94 | Se 99% | 0.42 | 0.79 | 0.32 | 0.51 |
| 74 | 6.04 | Se 95% | 0.43 | 0.62 | 0.27 | 0.44 |
| 75 | 6.06 | Se 96% | 0.45 | 0.57 | 0.35 | 0.46 |
| 76 | 6.10 | Se 93% | 0.28 | 0.45 | 0.13 | 0.29 |
| 77 | 6.24 | Se 66% | 0.12 | 0.80 | 0.34 | 0.42 |
| 78 | 6.28 | Se 64% | 0.19 | 0.72 | 0.37 | 0.43 |
| 79 | 6.38 | Se 93% | 0.42 | 0.46 | 0.12 | 0.33 |
| 80 | 6.48 | Se 98% | 0.27 | 0.56 | 0.21 | 0.35 |
| 81 | 6.56 | Se 82% | 0.32 | 0.63 | 0.19 | 0.38 |
| 82 | 6.61 | Se 81% | 0.35 | 0.59 | 0.33 | 0.42 |
| 83 | 6.69 | Se 69% | 0.12 | 1.01 | 0.31 | 0.48 |
| 84 | 6.78 | Se 58% | 0.52 | 0.91 | 0.47 | 0.63 |
| 85 | 6.92 | Se 66% | 0.28 | 0.95 | 0.37 | 0.53 |
| 86 | 6.99 | Se 62% | 0.37 | 0.52 | 0.28 | 0.39 |
| 87 | 7.03 | Se 81% | 0.28 | 0.35 | 0.12 | 0.25 |
| 88 | 7.05 | Se 58% | 0.45 | 0.34 | 0.15 | 0.31 |
| 89 | 7.15 | Se 88% | 0.26 | 0.52 | 0.18 | 0.32 |
| 90 | 7.17 | Se 67% | 0.44 | 0.85 | 0.28 | 0.52 |
| 91 | 7.20 | Se 65% | 0.47 | 0.93 | 0.36 | 0.59 |
| 92 | 7.22 | Se 93% | 0.19 | 0.44 | 0.11 | 0.25 |
| 93 | 7.59 | Se 54% | 0.48 | 0.92 | 0.24 | 0.55 |
| 94 | 7.61 | Se 53% | 0.42 | 0.75 | 0.29 | 0.49 |
| 95 | 7.66 | Se 54% | 0.41 | 0.87 | 0.24 | 0.51 |
| 96 | 7.91 | Se 49% | 0.34 | 0.65 | 0.20 | 0.40 |
| 97 | 7.95 | Se 48% | 0.28 | 0.58 | 0.22 | 0.36 |
| 98 | 7.97 | Se 52% | 0.37 | 0.47 | 0.20 | 0.35 |
| 99 | 8.02 | Se 49% | 0.41 | 0.54 | 0.24 | 0.39 |
| 100 | 8.18 | Se 48% | 0.35 | 0.77 | 0.21 | 0.44 |
| 101 | 8.23 | O 39% | 0.05 | 0.43 | 0.17 | 0.21 |
| 102 | 8.60 | O 81% | −0.02 | −0.06 | −0.04 | −0.04 |
| 103 | 8.63 | O 50% | −0.20 | 0.38 | 0.14 | 0.10 |
| 104 | 9.02 | Si 44% | 0.14 | 0.45 | 0.17 | 0.25 |
| 105 | 9.46 | O 42% | 0.42 | 0.23 | 0.14 | 0.26 |
| 106 | 9.51 | O 56% | 0.55 | 0.39 | 0.08 | 0.34 |
| 107 | 10.78 | Si 78% | 0.00 | 0.60 | 0.13 | 0.24 |
| 108 | 10.84 | Si 81% | −0.07 | 0.62 | 0.18 | 0.24 |
| 109 | 11.11 | Si 81% | 0.01 | 0.58 | 0.11 | 0.23 |
| 110 | 11.45 | O 75% | 1.11 | 0.59 | 0.21 | 0.63 |
| 111 | 11.79 | Si 79% | 0.35 | 0.74 | 0.12 | 0.40 |
| 112 | 12.17 | Si 79% | −0.01 | 0.68 | 0.19 | 0.28 |
| 113 | 12.20 | Si 80% | 0.17 | 0.47 | 0.09 | 0.24 |
| 114 | 12.46 | Si 80% | 0.09 | 0.70 | 0.08 | 0.29 |
| 115 | 12.78 | Si 81% | 0.26 | 0.22 | 0.01 | 0.16 |
| 116 | 13.03 | Si 75% | 0.31 | 0.33 | 0.04 | 0.22 |
| 117 | 13.13 | Si 75% | 0.35 | 0.47 | 0.09 | 0.30 |
| 118 | 13.23 | Si 69% | 0.23 | 0.35 | 0.01 | 0.19 |
| 119 | 13.28 | Si 82% | 0.22 | 0.61 | 0.09 | 0.31 |
| 120 | 13.52 | Si 72% | 0.28 | 0.25 | 0.02 | 0.18 |
| 121 | 13.76 | Si 82% | 0.32 | 0.37 | 0.16 | 0.28 |
| 122 | 14.04 | Si 85% | 0.35 | 0.43 | 0.05 | 0.28 |
| 123 | 14.36 | Si 83% | 0.27 | 0.44 | 0.07 | 0.26 |
| 124 | 14.46 | Si 87% | 0.29 | 0.44 | 0.10 | 0.28 |
| 125 | 14.60 | Si 89% | 0.30 | 0.43 | 0.02 | 0.25 |
| 126 | 14.87 | Si 81% | 0.31 | 0.57 | 0.11 | 0.33 |
| 127 | 15.09 | Si 84% | 0.33 | 0.41 | 0.09 | 0.28 |
| 128 | 15.28 | Si 82% | 0.28 | 0.37 | 0.10 | 0.25 |
| 129 | 15.84 | Si 84% | 0.27 | 0.37 | 0.03 | 0.22 |
| 130 | 19.54 | Si 78% | 0.95 | 0.16 | 0.01 | 0.37 |
| 131 | 21.08 | Si 72% | 0.36 | 0.47 | 0.14 | 0.32 |
| 132 | 22.78 | Si 73% | 0.58 | 0.62 | 0.14 | 0.45 |
| 133 | 29.43 | O 77% | 0.09 | 0.50 | 0.01 | 0.20 |
| 134 | 29.57 | O 72% | 0.34 | 0.36 | 0.03 | 0.24 |
| 135 | 30.73 | O 83% | 0.34 | −0.06 | −0.12 | 0.05 |

Over the whole mesh, with the branches numbered by frequency at each wave vector:

| Branch | Range (THz) | Mean γ | Its standard deviation | Heat capacity at 300 K (k) | Mostly |
| --- | --- | --- | --- | --- | --- |
| 1 | 0.12 to 1.05 | 1.57 | 0.58 | 0.999 | Se 72% |
| 2 | 0.16 to 1.11 | 1.41 | 0.70 | 0.999 | Se 69% |
| 3 | 0.24 to 1.18 | 1.41 | 0.65 | 0.998 | Se 68% |
| 4 | 0.53 to 1.22 | 1.34 | 0.65 | 0.998 | Se 68% |
| 5 | 0.63 to 1.28 | 1.33 | 0.58 | 0.998 | Se 68% |
| 6 | 0.71 to 1.32 | 1.40 | 0.57 | 0.998 | Se 68% |
| 7 | 0.76 to 1.34 | 1.40 | 0.63 | 0.997 | Se 67% |
| 8 | 0.83 to 1.38 | 1.33 | 0.58 | 0.997 | Se 68% |
| 9 | 0.90 to 1.41 | 1.20 | 0.58 | 0.997 | Se 68% |
| 10 | 0.95 to 1.45 | 1.27 | 0.54 | 0.997 | Se 69% |
| 11 | 1.06 to 1.47 | 1.20 | 0.63 | 0.996 | Se 69% |
| 12 | 1.09 to 1.52 | 1.17 | 0.60 | 0.996 | Se 70% |
| 13 | 1.14 to 1.55 | 1.07 | 0.49 | 0.996 | Se 69% |
| 14 | 1.20 to 1.57 | 0.88 | 0.28 | 0.996 | Se 69% |
| 15 | 1.27 to 1.61 | 0.87 | 0.26 | 0.995 | Se 70% |
| 16 | 1.34 to 1.66 | 0.75 | 0.25 | 0.995 | Se 69% |
| 17 | 1.43 to 1.71 | 0.70 | 0.22 | 0.994 | Se 71% |
| 18 | 1.52 to 1.74 | 0.71 | 0.30 | 0.994 | Se 70% |
| 19 | 1.58 to 1.77 | 0.57 | 0.24 | 0.994 | Se 71% |
| 20 | 1.66 to 1.82 | 0.69 | 0.17 | 0.993 | Se 75% |
| 21 | 1.75 to 1.86 | 0.74 | 0.13 | 0.993 | Se 77% |
| 22 | 1.81 to 1.90 | 0.81 | 0.17 | 0.993 | Se 80% |
| 23 | 1.84 to 1.95 | 0.83 | 0.13 | 0.992 | Se 79% |
| 24 | 1.89 to 2.01 | 0.76 | 0.19 | 0.992 | Se 78% |
| 25 | 1.93 to 2.04 | 0.72 | 0.25 | 0.992 | Se 78% |
| 26 | 1.96 to 2.10 | 0.66 | 0.36 | 0.991 | Se 77% |
| 27 | 1.99 to 2.16 | 0.75 | 0.20 | 0.991 | Se 82% |
| 28 | 2.05 to 2.20 | 0.64 | 0.26 | 0.990 | Se 81% |
| 29 | 2.10 to 2.26 | 0.66 | 0.22 | 0.990 | Se 83% |
| 30 | 2.13 to 2.31 | 0.59 | 0.28 | 0.990 | Se 82% |
| 31 | 2.17 to 2.36 | 0.75 | 0.21 | 0.989 | Se 85% |
| 32 | 2.21 to 2.41 | 0.74 | 0.27 | 0.989 | Se 85% |
| 33 | 2.24 to 2.44 | 0.76 | 0.20 | 0.988 | Se 85% |
| 34 | 2.30 to 2.48 | 0.76 | 0.11 | 0.988 | Se 84% |
| 35 | 2.35 to 2.52 | 0.84 | 0.13 | 0.988 | Se 87% |
| 36 | 2.39 to 2.53 | 0.71 | 0.11 | 0.987 | Se 84% |
| 37 | 2.44 to 2.57 | 0.70 | 0.12 | 0.987 | Se 85% |
| 38 | 2.51 to 2.62 | 0.68 | 0.16 | 0.986 | Se 86% |
| 39 | 2.56 to 2.68 | 0.64 | 0.12 | 0.985 | Se 86% |
| 40 | 2.61 to 2.73 | 0.63 | 0.09 | 0.985 | Se 85% |
| 41 | 2.67 to 2.77 | 0.49 | 0.10 | 0.984 | Se 83% |
| 42 | 2.72 to 2.81 | 0.49 | 0.08 | 0.984 | Se 83% |
| 43 | 2.75 to 2.87 | 0.55 | 0.09 | 0.983 | Se 83% |
| 44 | 2.81 to 2.91 | 0.50 | 0.08 | 0.983 | Se 81% |
| 45 | 2.87 to 2.99 | 0.57 | 0.07 | 0.982 | Se 83% |
| 46 | 2.91 to 3.05 | 0.62 | 0.07 | 0.981 | Se 84% |
| 47 | 2.97 to 3.08 | 0.61 | 0.08 | 0.981 | Se 81% |
| 48 | 3.01 to 3.14 | 0.61 | 0.10 | 0.980 | Se 83% |
| 49 | 3.08 to 3.24 | 0.60 | 0.16 | 0.979 | Se 83% |
| 50 | 3.16 to 3.27 | 0.58 | 0.23 | 0.978 | Se 80% |
| 51 | 3.21 to 3.35 | 0.60 | 0.14 | 0.977 | Se 84% |
| 52 | 3.33 to 3.45 | 0.42 | 0.11 | 0.976 | Se 82% |
| 53 | 3.40 to 3.49 | 0.44 | 0.10 | 0.975 | Se 82% |
| 54 | 3.48 to 3.62 | 0.26 | 0.07 | 0.974 | Se 78% |
| 55 | 3.57 to 3.69 | 0.28 | 0.09 | 0.972 | Se 79% |
| 56 | 3.64 to 3.74 | 0.25 | 0.08 | 0.971 | Se 76% |
| 57 | 3.79 to 3.88 | 0.28 | 0.04 | 0.969 | Se 67% |
| 58 | 3.85 to 4.05 | 0.25 | 0.04 | 0.968 | Se 72% |
| 59 | 3.95 to 4.11 | 0.33 | 0.02 | 0.966 | Se 87% |
| 60 | 4.00 to 4.15 | 0.35 | 0.15 | 0.965 | Se 86% |
| 61 | 4.05 to 4.28 | 0.19 | 0.04 | 0.963 | Se 80% |
| 62 | 4.19 to 4.34 | 0.24 | 0.02 | 0.962 | Se 79% |
| 63 | 4.34 to 4.55 | 0.20 | 0.03 | 0.959 | Se 75% |
| 64 | 4.42 to 4.62 | 0.19 | 0.03 | 0.957 | Se 78% |
| 65 | 4.65 to 4.95 | 0.17 | 0.04 | 0.952 | Se 74% |
| 66 | 4.99 to 5.16 | 0.28 | 0.10 | 0.947 | Se 53% |
| 67 | 5.14 to 5.23 | 0.12 | 0.05 | 0.945 | Se 85% |
| 68 | 5.21 to 5.28 | 0.12 | 0.04 | 0.943 | Se 86% |
| 69 | 5.34 to 5.51 | 0.19 | 0.07 | 0.940 | Se 87% |
| 70 | 5.37 to 5.59 | 0.34 | 0.09 | 0.938 | Se 85% |
| 71 | 5.60 to 5.64 | 0.36 | 0.01 | 0.935 | Se 92% |
| 72 | 5.74 to 5.98 | 0.35 | 0.07 | 0.931 | Se 84% |
| 73 | 5.94 to 6.05 | 0.48 | 0.03 | 0.927 | Se 97% |
| 74 | 6.03 to 6.10 | 0.42 | 0.02 | 0.925 | Se 94% |
| 75 | 6.07 to 6.16 | 0.41 | 0.07 | 0.924 | Se 91% |
| 76 | 6.10 to 6.33 | 0.31 | 0.05 | 0.923 | Se 87% |
| 77 | 6.24 to 6.36 | 0.40 | 0.08 | 0.920 | Se 66% |
| 78 | 6.28 to 6.38 | 0.39 | 0.03 | 0.919 | Se 77% |
| 79 | 6.36 to 6.41 | 0.37 | 0.03 | 0.917 | Se 81% |
| 80 | 6.39 to 6.48 | 0.35 | 0.05 | 0.916 | Se 89% |
| 81 | 6.47 to 6.56 | 0.30 | 0.05 | 0.914 | Se 90% |
| 82 | 6.60 to 6.72 | 0.45 | 0.02 | 0.910 | Se 69% |
| 83 | 6.69 to 6.76 | 0.43 | 0.03 | 0.909 | Se 65% |
| 84 | 6.79 to 6.88 | 0.52 | 0.09 | 0.906 | Se 59% |
| 85 | 6.92 to 6.99 | 0.48 | 0.05 | 0.903 | Se 61% |
| 86 | 6.96 to 7.02 | 0.45 | 0.07 | 0.902 | Se 61% |
| 87 | 7.01 to 7.04 | 0.32 | 0.07 | 0.901 | Se 81% |
| 88 | 7.03 to 7.15 | 0.43 | 0.06 | 0.900 | Se 67% |
| 89 | 7.08 to 7.17 | 0.41 | 0.06 | 0.898 | Se 74% |
| 90 | 7.16 to 7.20 | 0.45 | 0.05 | 0.897 | Se 75% |
| 91 | 7.18 to 7.22 | 0.28 | 0.10 | 0.896 | Se 91% |
| 92 | 7.21 to 7.31 | 0.47 | 0.11 | 0.894 | Se 65% |
| 93 | 7.31 to 7.59 | 0.45 | 0.13 | 0.888 | Se 51% |
| 94 | 7.47 to 7.63 | 0.52 | 0.02 | 0.886 | Se 53% |
| 95 | 7.57 to 7.68 | 0.48 | 0.11 | 0.884 | Se 51% |
| 96 | 7.68 to 7.91 | 0.41 | 0.12 | 0.880 | Se 50% |
| 97 | 7.76 to 7.96 | 0.36 | 0.05 | 0.878 | Se 50% |
| 98 | 7.81 to 8.00 | 0.42 | 0.02 | 0.877 | Se 51% |
| 99 | 7.84 to 8.08 | 0.38 | 0.03 | 0.876 | Se 51% |
| 100 | 7.96 to 8.20 | 0.40 | 0.04 | 0.872 | Se 50% |
| 101 | 8.00 to 8.29 | 0.31 | 0.08 | 0.870 | Se 40% |
| 102 | 8.55 to 8.61 | 0.03 | 0.05 | 0.857 | O 74% |
| 103 | 8.63 to 9.07 | 0.08 | 0.04 | 0.850 | O 52% |
| 104 | 9.02 to 9.14 | 0.22 | 0.02 | 0.841 | Si 44% |
| 105 | 9.24 to 9.47 | 0.23 | 0.03 | 0.832 | O 43% |
| 106 | 9.51 to 9.73 | 0.33 | 0.00 | 0.824 | O 54% |
| 107 | 10.78 to 11.00 | 0.25 | 0.01 | 0.781 | Si 80% |
| 108 | 10.84 to 11.05 | 0.24 | 0.01 | 0.780 | Si 81% |
| 109 | 11.11 to 11.19 | 0.22 | 0.01 | 0.772 | Si 82% |
| 110 | 11.45 to 11.62 | 0.51 | 0.11 | 0.760 | O 63% |
| 111 | 11.79 to 11.91 | 0.34 | 0.04 | 0.747 | Si 74% |
| 112 | 11.87 to 12.24 | 0.27 | 0.03 | 0.740 | Si 72% |
| 113 | 12.09 to 12.39 | 0.25 | 0.05 | 0.733 | Si 73% |
| 114 | 12.38 to 12.55 | 0.26 | 0.03 | 0.726 | Si 78% |
| 115 | 12.49 to 12.93 | 0.25 | 0.06 | 0.720 | Si 80% |
| 116 | 12.59 to 13.11 | 0.24 | 0.07 | 0.715 | Si 74% |
| 117 | 13.01 to 13.27 | 0.25 | 0.04 | 0.703 | Si 80% |
| 118 | 13.20 to 13.32 | 0.29 | 0.04 | 0.696 | Si 82% |
| 119 | 13.28 to 13.45 | 0.31 | 0.06 | 0.694 | Si 82% |
| 120 | 13.50 to 13.74 | 0.24 | 0.04 | 0.682 | Si 82% |
| 121 | 13.77 to 14.17 | 0.28 | 0.02 | 0.668 | Si 84% |
| 122 | 14.04 to 14.26 | 0.29 | 0.01 | 0.664 | Si 85% |
| 123 | 14.25 to 14.38 | 0.27 | 0.01 | 0.657 | Si 86% |
| 124 | 14.38 to 14.62 | 0.26 | 0.01 | 0.652 | Si 84% |
| 125 | 14.55 to 14.68 | 0.25 | 0.01 | 0.646 | Si 84% |
| 126 | 14.79 to 14.90 | 0.31 | 0.01 | 0.638 | Si 81% |
| 127 | 14.83 to 15.11 | 0.27 | 0.01 | 0.633 | Si 83% |
| 128 | 14.95 to 15.37 | 0.27 | 0.03 | 0.624 | Si 79% |
| 129 | 15.14 to 15.89 | 0.22 | 0.01 | 0.613 | Si 82% |
| 130 | 19.55 to 20.85 | 0.39 | 0.01 | 0.452 | Si 75% |
| 131 | 21.01 to 21.08 | 0.32 | 0.00 | 0.420 | Si 72% |
| 132 | 21.28 to 22.78 | 0.43 | 0.01 | 0.384 | Si 72% |
| 133 | 29.44 to 29.64 | 0.20 | 0.00 | 0.201 | O 77% |
| 134 | 29.59 to 30.23 | 0.18 | 0.04 | 0.192 | O 75% |
| 135 | 30.64 to 31.05 | 0.10 | 0.03 | 0.179 | O 78% |

#### Expansion to first order

Warming at a fixed cell builds up a thermal pressure, positive in compression, whose slope with temperature is Σ c·γᵢ/V over the modes, where c is a mode's heat capacity. Letting the cell yield turns that into α = S·Σ c·γ/V. At 300 K, Cv = 2.6401 k per atom and V = 26.557 Å³ per atom, so Cv/V = 1.3725 MPa/K.

| Direction | γ, weighted by heat capacity | Thermal pressure's slope (MPa/K) | α (10⁻⁶/K) |
| --- | --- | --- | --- |
| xx | 0.587 | 0.805 | 18.86 |
| yy | 0.582 | 0.798 | 3.44 |
| zz | 0.457 | 0.627 | 17.91 |
| yz | 0.089 | 0.122 | −12.45 |
| xz | −0.023 | −0.032 | −3.78 |
| xy | 0.006 | 0.008 | 2.06 |

The first three add up to a volume coefficient of 40.2×10⁻⁶/K, and the shears are engineering strains. The tensor's principal values are 1.1, 17.3, 21.8×10⁻⁶/K. Zero-point motion alone swells the static cell by 0.31% in volume. The heat capacity at constant pressure adds T·V·α·C·α, which is 0.0160 k per atom at 300 K.

| T (K) | γ = αBV/Cv | α along a (10⁻⁶/K) | along b | along c | α volume | Volume over the static one (%) | Cp (J/(K mol of atoms)) |
| --- | --- | --- | --- | --- | --- | --- | --- |
| 30 | 1.124 | 8.76 | −0.34 | 14.23 | 20.60 | 0.336 | 4.703 |
| 40 | 0.959 | 11.32 | −0.22 | 16.00 | 24.76 | 0.359 | 6.630 |
| 50 | 0.855 | 13.08 | −0.03 | 17.05 | 27.61 | 0.385 | 8.292 |
| 75 | 0.705 | 15.46 | 0.60 | 18.49 | 31.95 | 0.461 | 11.648 |
| 100 | 0.625 | 16.56 | 1.23 | 19.24 | 34.48 | 0.544 | 14.186 |
| 125 | 0.576 | 17.19 | 1.78 | 19.67 | 36.13 | 0.632 | 16.135 |
| 150 | 0.544 | 17.61 | 2.22 | 19.93 | 37.29 | 0.724 | 17.648 |
| 200 | 0.505 | 18.18 | 2.84 | 20.17 | 38.77 | 0.915 | 19.779 |
| 250 | 0.483 | 18.57 | 3.22 | 20.25 | 39.65 | 1.111 | 21.153 |
| 300 | 0.470 | 18.85 | 3.46 | 20.27 | 40.21 | 1.311 | 22.084 |
| 350 | 0.461 | 19.06 | 3.62 | 20.26 | 40.58 | 1.513 | 22.743 |
| 400 | 0.455 | 19.22 | 3.73 | 20.24 | 40.84 | 1.716 | 23.226 |
| 450 | 0.450 | 19.34 | 3.80 | 20.22 | 41.03 | 1.921 | 23.592 |
| 500 | 0.447 | 19.44 | 3.86 | 20.20 | 41.17 | 2.126 | 23.876 |
| 600 | 0.442 | 19.57 | 3.93 | 20.16 | 41.36 | 2.539 | 24.287 |
| 700 | 0.439 | 19.66 | 3.97 | 20.14 | 41.48 | 2.953 | 24.569 |
| 800 | 0.437 | 19.72 | 4.00 | 20.12 | 41.56 | 3.369 | 24.776 |
| 900 | 0.436 | 19.77 | 4.02 | 20.11 | 41.62 | 3.785 | 24.936 |
| 1000 | 0.435 | 19.80 | 4.04 | 20.10 | 41.66 | 4.201 | 25.067 |

Under 30 K the mesh is too coarse for the few modes that count.

#### The quasi-harmonic approximation over volume

At each of these volumes the cell's shape and the atoms were relaxed in the static potential, and the phonons were calculated again. Energies are in meV per atom, the static one being measured from the static minimum.

| Change (%) | Volume (Å³/atom) | Static energy | Static pressure (GPa) | Lowest mode (THz) | Mean (THz) | Phonons' free energy at 0 K | 300 K | 600 K | 900 K | In the fit |
| --- | --- | --- | --- | --- | --- | --- | --- | --- | --- | --- |
| −3.5 | 25.627 | 1.85 | 0.678 | 0.13 | 6.742 | 41.82 | −14.94 | −146.50 | −316.76 | yes |
| −2.0 | 26.026 | 0.57 | 0.358 | 0.13 | 6.717 | 41.67 | −15.51 | −147.60 | −318.40 | yes |
| −1.0 | 26.291 | 0.14 | 0.170 | 0.12 | 6.703 | 41.58 | −15.87 | −148.29 | −319.43 | yes |
| 0.0 | 26.557 | 0.00 | 0.000 | 0.12 | 6.689 | 41.50 | −16.22 | −148.97 | −320.44 | yes |
| 1.0 | 26.823 | 0.13 | −0.151 | 0.12 | 6.676 | 41.42 | −16.57 | −149.65 | −321.46 | yes |
| 2.0 | 27.088 | 0.49 | −0.285 | 0.11 | 6.665 | 41.34 | −16.89 | −150.28 | −322.39 | yes |
| 3.5 | 27.486 | 1.42 | −0.457 | 0.11 | 6.650 | 41.25 | −17.34 | −151.15 | −323.69 | yes |
| 5.0 | 27.885 | 2.73 | −0.595 | 0.10 | 6.637 | 41.17 | −17.72 | −151.90 | −324.80 | yes |
| 7.0 | 28.416 | 4.94 | −0.727 | 0.08 | 6.625 | 41.10 | −18.17 | −152.76 | −326.08 | yes |
| 9.5 | 29.080 | 8.16 | −0.811 | 0.05 | 6.616 | 41.05 | −18.60 | −153.62 | −327.38 | yes |

The static energy is fitted by a third-order Birch–Murnaghan curve, which gives the calculated pressures within 0.02 GPa, and the phonons' free energy by a parabola, which misses it at 300 K by at most 0.023 meV per atom. Their sum F is least at the equilibrium volume. There B = V·∂²F/∂V², α = (∂s/∂V)/B with s the entropy, and Cp = Cv + T·V·B·α².

| T (K) | Volume (Å³/atom) | B (GPa) | α volume (10⁻⁶/K) | The same to first order | Cp (J/(K mol of atoms)) |
| --- | --- | --- | --- | --- | --- |
| 0 | 26.6321 | 16.0 | 0.0 | 0.0 | 0.000 |
| 50 | 26.6528 | 15.9 | 27.0 | 27.6 | 8.304 |
| 75 | 26.6718 | 15.8 | 31.3 | 32.0 | 11.657 |
| 100 | 26.6934 | 15.7 | 33.8 | 34.5 | 14.194 |
| 125 | 26.7167 | 15.6 | 35.4 | 36.1 | 16.141 |
| 150 | 26.7409 | 15.5 | 36.5 | 37.3 | 17.653 |
| 200 | 26.7909 | 15.4 | 38.0 | 38.8 | 19.778 |
| 250 | 26.8427 | 15.2 | 38.8 | 39.6 | 21.147 |
| 300 | 26.8945 | 15.1 | 39.3 | 40.2 | 22.072 |
| 350 | 26.9480 | 14.9 | 39.5 | 40.6 | 22.724 |
| 400 | 27.0015 | 14.8 | 39.7 | 40.8 | 23.200 |
| 450 | 27.0550 | 14.6 | 39.7 | 41.0 | 23.557 |
| 500 | 27.1086 | 14.5 | 39.7 | 41.2 | 23.833 |
| 600 | 27.2164 | 14.2 | 39.5 | 41.4 | 24.225 |
| 700 | 27.3243 | 14.0 | 39.2 | 41.5 | 24.485 |
| 800 | 27.4305 | 13.8 | 38.8 | 41.6 | 24.667 |
| 900 | 27.5367 | 13.6 | 38.2 | 41.6 | 24.800 |
| 1000 | 27.6411 | 13.5 | 37.6 | 41.7 | 24.901 |

#### Error bars

The first-order calculation was repeated with a supercell of 675 atoms, a mesh of 12×4×4 and strains of ±1.0%. Its lowest mode is 0.13 THz. At 300 K the two runs give the following.

| Run | α along a (10⁻⁶/K) | along b | along c | α volume | γ = αBV/Cv | Static B (GPa) | Cp (J/(K mol of atoms)) | Entropy (J/(K mol of atoms)) |
| --- | --- | --- | --- | --- | --- | --- | --- | --- |
| Main | 18.85 | 3.46 | 20.27 | 40.21 | 0.47 | 16.04 | 22.08 | 33.87 |
| Repeated | 18.56 | 4.41 | 20.46 | 40.16 | 0.47 | 16.05 | 22.08 | 33.87 |

The fit over volume was repeated without an outer volume.

| Fit | B (GPa) | α volume (10⁻⁶/K) |
| --- | --- | --- |
| All volumes | 15.06 | 39.27 |
| Without the smallest | 15.24 | 39.27 |
| Without the largest | 14.98 | 39.46 |

| Value | Source | Arithmetic | Change |
| --- | --- | --- | --- |
| Volume expansion, first order (10⁻⁶/K) | supercell, mesh and strain | 40.16 − 40.21 | −0.05 |
| Volume expansion, first order (10⁻⁶/K) | the two theories | 39.27 − 40.21 | −0.94 |
| Volume expansion, quasi-harmonic over volume (10⁻⁶/K) | the two theories | 40.21 − 39.27 | 0.94 |
| Volume expansion, quasi-harmonic over volume (10⁻⁶/K) | the fit's range | 39.46 − 39.27 | 0.19 |
| Grüneisen parameter, αBV/Cv | supercell, mesh and strain | 0.47 − 0.47 | 0.00 |
| Grüneisen parameter, αBV/Cv | the two theories | −0.94 × 0.0117, which is BV/Cv in 10⁶ K | −0.01 |
| Cp (J/(K mol of atoms)) | supercell, mesh and strain | 22.08 − 22.08 | 0.00 |
| Cp (J/(K mol of atoms)) | the expansion's bar | 2 × 0.94/40.21 × 0.13, which is Cp − Cv | 0.01 |
| Vibrational entropy (J/(K mol of atoms)) | supercell, mesh and strain | 33.87 − 33.87 | 0.00 |
| Static bulk modulus (GPa) | supercell, mesh and strain | 16.05 − 16.04 | 0.01 |
| Bulk modulus, quasi-harmonic over volume (GPa) | the fit's range | 15.24 − 15.06 | 0.18 |

A value's bar is the root of the sum of the squares of its changes, and at least one in the last place that is printed.

### The polymorph's values

| At 300 K | Value | Error bar | The bar covers | Spread among orderings |
| --- | --- | --- | --- | --- |
| Volume expansion, first order (10⁻⁶/K) | 39.0 | ±3.2 | supercell, mesh and strain; the two theories | 0.5 |
| Grüneisen parameter, αBV/Cv | 0.44 | ±0.04 | supercell, mesh and strain; the two theories | 0.01 |
| Cp (J/(K mol of atoms)) | 22.07 | ±0.02 | supercell, mesh and strain; the expansion's bar | 0.00 |
| Vibrational entropy (J/(K mol of atoms)) | 33.86 | ±0.01 | supercell, mesh and strain | 0.00 |
| Static bulk modulus (GPa) | 15.4 | ±0.1 | supercell, mesh and strain | 0.3 |
| Cp (J/(g K)) | 0.316 | ±0.001 | supercell, mesh and strain; the expansion's bar | 0.000 |
| Debye temperature of the hot limit, from the mean square frequency (K) | 550 | not calculated | nothing | 0 |

The linear expansion of ordering F1-80 at 300 K, to first order and in 10⁻⁶/K, is:

| Run | Along a | Along b | Along c | Least principal value | Middle | Greatest |
| --- | --- | --- | --- | --- | --- | --- |
| Main | 17.2 | 4.3 | 19.7 | 2.0 | 16.4 | 20.4 |
| Repeated with other settings | 17.9 | 4.9 | 19.2 | 1.8 | 17.0 | 20.0 |

Each error bar is the weighted mean of the orderings' own. No bar covers anharmonicity beyond the quasi-harmonic level or the functional's error. No separate long-range electric term is added to the phonons, so the splitting of longitudinal from transverse optical modes is missing at Γ and rough near it. Values above room temperature assume that the phase survives.

## Thermal conductivity of the lattice of polymorph F1

The phonons here are calculated in the learned interatomic potential that was used for the structure search.

Phonons carry heat in two ways. Each mode travels as a particle until it is scattered, which gives κ = Σ c·v·v·τ/V from its heat capacity c, group velocity v and lifetime τ. Where branches lie closer together than their widths, heat also passes between them like a wave. That second part, the coherence, comes from the terms of the Green–Kubo formula that join two different branches at one wave vector, each weighted by a Lorentzian of their difference in frequency with the sum of their widths. It is negligible in simple crystals, but its share grows with temperature, and it can dominate in large or soft cells. Both need the modes' widths, and so the cubic part of the energy.

Polymorph F1 is an ensemble of orderings. The values are for ordering F1-80 (P1, 45 atoms) and ordering F1-1 (P1, 45 atoms), which stand for 83% and 16% of its weight at 300 K, each for itself and for any uncalculated orderings that are assigned to it. Its values are their averages with those weights, scaled to add up to one, at every temperature, and a spread is their weighted standard deviation. Each is a periodic ordering, so disorder within a crystal isn't included.

### Ordering F1-80

The structure (45 atoms in the primitive cell) is at rest in the potential, and its harmonic constants come from a supercell of 1575 atoms.

#### How anharmonic it is

Six supercells were drawn at each temperature from the harmonic phonons' own distribution of displacements, with zero-point motion and without modes under 0.3 THz. The measure is the rms of the force that the harmonic constants miss, over the rms of the whole force. The test's supercell is smaller than the phonons', and has harmonic constants of its own. Perturbation theory is taken here to be rough where that passes 0.4.

| T (K) | All atoms | Sn | Se | Si | O |
| --- | --- | --- | --- | --- | --- |
| 100 | 0.167 | 0.121 | 0.144 | 0.172 | 0.188 |
| 300 | 0.197 | 0.205 | 0.200 | 0.187 | 0.207 |
| 600 | 0.276 | 0.277 | 0.276 | 0.265 | 0.296 |

#### Third-order force constants

Each atom of the primitive cell was moved by ±0.03 Å along each axis, together with each atom within 6.76 Å of it, in a supercell of 180 atoms. That took 76,284 supercells. From the force F on a third atom, Φ = −[F(+,+) − F(+,−) − F(−,+) + F(−,−)]/(4h²), where h is the step. The constants were kept for the 47,679 ordered sets of three atoms, the first in the primitive cell, that all lie within that range of one another. They should not depend on the order of the three, and averaging over the orders changed them by 0.43%. They should also sum to zero over any one atom, since moving the whole crystal costs nothing. The cut-off breaks that rule slightly, and restoring it changed them by 0.37%.

#### Widths

A mode decays into two others, or merges with one, at a rate given by the golden rule, and its width is that rate over 2π. The sum runs over a mesh of 90 wave vectors, of which 46 are distinct, with tetrahedra for the conservation of energy. Natural isotopes add a width that doesn't depend on temperature. Widths here are full widths in THz, and a lifetime is τ = 1/(2π × width). These are the optical modes at Γ. The rule fails for a mode that is wider than its frequency, and overstates the isotopes' width in a flat branch. No separate long-range electric term is added to the phonons, so the splitting of longitudinal from transverse optical modes is missing at Γ and rough near it.

| Mode | THz | Width at 100 K | 300 K | 600 K | From isotopes | Lifetime at 300 K (ps) |
| --- | --- | --- | --- | --- | --- | --- |
| 4 | 0.70 | 0.0025 | 0.0080 | 0.0161 | 0.0000 | 19.9 |
| 5 | 0.78 | 0.0034 | 0.0109 | 0.0220 | 0.0000 | 14.6 |
| 6 | 0.83 | 0.0037 | 0.0118 | 0.0238 | 0.0001 | 13.4 |
| 7 | 0.88 | 0.0034 | 0.0108 | 0.0219 | 0.0001 | 14.6 |
| 8 | 0.90 | 0.0030 | 0.0095 | 0.0192 | 0.0001 | 16.5 |
| 9 | 0.95 | 0.0043 | 0.0136 | 0.0273 | 0.0001 | 11.7 |
| 10 | 0.98 | 0.0042 | 0.0133 | 0.0268 | 0.0001 | 11.8 |
| 11 | 1.08 | 0.0027 | 0.0084 | 0.0169 | 0.0001 | 18.7 |
| 12 | 1.10 | 0.0036 | 0.0113 | 0.0227 | 0.0001 | 14.0 |
| 13 | 1.15 | 0.0044 | 0.0139 | 0.0279 | 0.0001 | 11.4 |
| 14 | 1.19 | 0.0052 | 0.0164 | 0.0331 | 0.0002 | 9.56 |
| 15 | 1.25 | 0.0046 | 0.0146 | 0.0294 | 0.0003 | 10.7 |
| 16 | 1.37 | 0.0049 | 0.0154 | 0.0310 | 0.0004 | 10.1 |
| 17 | 1.39 | 0.0053 | 0.0171 | 0.0345 | 0.0003 | 9.15 |
| 18 | 1.54 | 0.0056 | 0.0197 | 0.0402 | 0.0005 | 7.89 |
| 19 | 1.62 | 0.0053 | 0.0185 | 0.0378 | 0.0006 | 8.34 |
| 20 | 1.81 | 0.0041 | 0.0140 | 0.0285 | 0.0005 | 11.0 |
| 21 | 1.88 | 0.0046 | 0.0156 | 0.0318 | 0.0006 | 9.78 |
| 22 | 1.95 | 0.0047 | 0.0152 | 0.0306 | 0.0007 | 10.0 |
| 23 | 1.96 | 0.0036 | 0.0117 | 0.0237 | 0.0003 | 13.2 |
| 24 | 2.03 | 0.0057 | 0.0185 | 0.0375 | 0.0053 | 6.67 |
| 25 | 2.08 | 0.0044 | 0.0143 | 0.0289 | 0.0036 | 8.89 |
| 26 | 2.14 | 0.0041 | 0.0132 | 0.0267 | 0.0018 | 10.5 |
| 27 | 2.16 | 0.0041 | 0.0135 | 0.0272 | 0.0007 | 11.2 |
| 28 | 2.22 | 0.0041 | 0.0140 | 0.0285 | 0.0021 | 9.89 |
| 29 | 2.23 | 0.0057 | 0.0187 | 0.0379 | 0.0024 | 7.55 |
| 30 | 2.29 | 0.0050 | 0.0169 | 0.0344 | 0.0025 | 8.20 |
| 31 | 2.40 | 0.0104 | 0.0320 | 0.0643 | 0.0013 | 4.79 |
| 32 | 2.45 | 0.0052 | 0.0176 | 0.0360 | 0.0025 | 7.89 |
| 33 | 2.50 | 0.0085 | 0.0266 | 0.0535 | 0.0034 | 5.31 |
| 34 | 2.53 | 0.0083 | 0.0261 | 0.0524 | 0.0020 | 5.67 |
| 35 | 2.55 | 0.0089 | 0.0297 | 0.0602 | 0.0035 | 4.79 |
| 36 | 2.57 | 0.0069 | 0.0216 | 0.0434 | 0.0018 | 6.83 |
| 37 | 2.58 | 0.0101 | 0.0312 | 0.0628 | 0.0092 | 3.94 |
| 38 | 2.60 | 0.0072 | 0.0234 | 0.0474 | 0.0006 | 6.63 |
| 39 | 2.64 | 0.0059 | 0.0195 | 0.0399 | 0.0013 | 7.63 |
| 40 | 2.68 | 0.0091 | 0.0289 | 0.0584 | 0.0046 | 4.76 |
| 41 | 2.71 | 0.0067 | 0.0208 | 0.0418 | 0.0029 | 6.73 |
| 42 | 2.71 | 0.0051 | 0.0166 | 0.0337 | 0.0045 | 7.53 |
| 43 | 2.76 | 0.0114 | 0.0349 | 0.0701 | 0.0027 | 4.23 |
| 44 | 2.80 | 0.0060 | 0.0195 | 0.0397 | 0.0006 | 7.88 |
| 45 | 2.84 | 0.0059 | 0.0196 | 0.0397 | 0.0025 | 7.22 |
| 46 | 2.87 | 0.0106 | 0.0324 | 0.0652 | 0.0019 | 4.64 |
| 47 | 2.97 | 0.0104 | 0.0317 | 0.0636 | 0.0049 | 4.35 |
| 48 | 3.06 | 0.0116 | 0.0351 | 0.0704 | 0.0005 | 4.47 |
| 49 | 3.16 | 0.0078 | 0.0251 | 0.0509 | 0.0006 | 6.20 |
| 50 | 3.21 | 0.0116 | 0.0354 | 0.0710 | 0.0029 | 4.15 |
| 51 | 3.27 | 0.0144 | 0.0427 | 0.0855 | 0.0042 | 3.39 |
| 52 | 3.34 | 0.0136 | 0.0411 | 0.0823 | 0.0115 | 3.03 |
| 53 | 3.37 | 0.0137 | 0.0417 | 0.0837 | 0.0056 | 3.37 |
| 54 | 3.53 | 0.0100 | 0.0309 | 0.0622 | 0.0009 | 5.01 |
| 55 | 3.68 | 0.0104 | 0.0328 | 0.0662 | 0.0007 | 4.76 |
| 56 | 3.78 | 0.0091 | 0.0336 | 0.0695 | 0.0024 | 4.43 |
| 57 | 3.80 | 0.0113 | 0.0461 | 0.0967 | 0.0013 | 3.36 |
| 58 | 3.93 | 0.0072 | 0.0232 | 0.0471 | 0.0077 | 5.14 |
| 59 | 3.94 | 0.0082 | 0.0259 | 0.0523 | 0.0016 | 5.79 |
| 60 | 3.96 | 0.0077 | 0.0249 | 0.0507 | 0.0052 | 5.28 |
| 61 | 3.99 | 0.0082 | 0.0259 | 0.0522 | 0.0069 | 4.86 |
| 62 | 4.01 | 0.0068 | 0.0221 | 0.0449 | 0.0037 | 6.17 |
| 63 | 4.08 | 0.0112 | 0.0346 | 0.0699 | 0.0046 | 4.06 |
| 64 | 4.78 | 0.0097 | 0.0333 | 0.0685 | 0.0054 | 4.11 |
| 65 | 4.87 | 0.0117 | 0.0367 | 0.0740 | 0.0535 | 1.77 |
| 66 | 5.05 | 0.0126 | 0.0385 | 0.0774 | 0.0294 | 2.34 |
| 67 | 5.16 | 0.0128 | 0.0442 | 0.0908 | 0.0032 | 3.36 |
| 68 | 5.18 | 0.0110 | 0.0376 | 0.0771 | 0.0392 | 2.07 |
| 69 | 5.26 | 0.0109 | 0.0345 | 0.0700 | 0.0004 | 4.56 |
| 70 | 5.59 | 0.0103 | 0.0330 | 0.0667 | 0.0025 | 4.48 |
| 71 | 5.62 | 0.0097 | 0.0300 | 0.0605 | 0.0146 | 3.57 |
| 72 | 5.92 | 0.0109 | 0.0351 | 0.0719 | 0.0053 | 3.93 |
| 73 | 5.97 | 0.0102 | 0.0352 | 0.0725 | 0.0009 | 4.41 |
| 74 | 6.02 | 0.0111 | 0.0337 | 0.0678 | 0.0378 | 2.23 |
| 75 | 6.06 | 0.0154 | 0.0469 | 0.0942 | 0.0038 | 3.14 |
| 76 | 6.09 | 0.0131 | 0.0383 | 0.0765 | 0.0251 | 2.51 |
| 77 | 6.29 | 0.0198 | 0.0659 | 0.1335 | 0.0002 | 2.41 |
| 78 | 6.30 | 0.0203 | 0.0672 | 0.1361 | 0.0526 | 1.33 |
| 79 | 6.37 | 0.0080 | 0.0282 | 0.0583 | 0.1565 | 0.862 |
| 80 | 6.50 | 0.0097 | 0.0295 | 0.0595 | 0.1416 | 0.930 |
| 81 | 6.51 | 0.0072 | 0.0223 | 0.0453 | 0.1014 | 1.29 |
| 82 | 6.77 | 0.0144 | 0.0499 | 0.1031 | 0.0000 | 3.19 |
| 83 | 6.85 | 0.0104 | 0.0320 | 0.0647 | 0.0370 | 2.31 |
| 84 | 6.86 | 0.0108 | 0.0319 | 0.0643 | 0.0262 | 2.74 |
| 85 | 6.99 | 0.0147 | 0.0436 | 0.0883 | 0.0169 | 2.63 |
| 86 | 7.00 | 0.0079 | 0.0313 | 0.0663 | 0.0330 | 2.48 |
| 87 | 7.07 | 0.0085 | 0.0276 | 0.0568 | 0.0278 | 2.87 |
| 88 | 7.12 | 0.0072 | 0.0261 | 0.0549 | 0.0336 | 2.67 |
| 89 | 7.14 | 0.0069 | 0.0296 | 0.0636 | 0.1723 | 0.788 |
| 90 | 7.17 | 0.0109 | 0.0407 | 0.0855 | 0.0078 | 3.28 |
| 91 | 7.23 | 0.0122 | 0.0385 | 0.0786 | 0.0051 | 3.65 |
| 92 | 7.26 | 0.0113 | 0.0327 | 0.0658 | 0.0780 | 1.44 |
| 93 | 7.48 | 0.0122 | 0.0388 | 0.0808 | 0.1958 | 0.678 |
| 94 | 7.60 | 0.0155 | 0.0482 | 0.0985 | 0.0874 | 1.17 |
| 95 | 7.67 | 0.0057 | 0.0178 | 0.0363 | 0.0378 | 2.86 |
| 96 | 7.89 | 0.0133 | 0.0391 | 0.0790 | 0.0441 | 1.91 |
| 97 | 7.94 | 0.0161 | 0.0437 | 0.0869 | 0.0369 | 1.98 |
| 98 | 7.98 | 0.0348 | 0.0914 | 0.1801 | 0.0611 | 1.04 |
| 99 | 8.01 | 0.0182 | 0.0505 | 0.1008 | 0.0300 | 1.98 |
| 100 | 8.03 | 0.0334 | 0.0877 | 0.1731 | 0.0698 | 1.01 |
| 101 | 8.22 | 0.0156 | 0.0587 | 0.1282 | 0.0035 | 2.56 |
| 102 | 8.55 | 0.0122 | 0.0474 | 0.1064 | 0.0000 | 3.36 |
| 103 | 8.59 | 0.0100 | 0.0478 | 0.1138 | 0.0831 | 1.22 |
| 104 | 8.94 | 0.0102 | 0.0356 | 0.0744 | 0.0140 | 3.21 |
| 105 | 9.49 | 0.0099 | 0.0318 | 0.0646 | 0.0000 | 5.01 |
| 106 | 9.63 | 0.0095 | 0.0273 | 0.0549 | 0.0360 | 2.51 |
| 107 | 10.64 | 0.0443 | 0.1288 | 0.2624 | 0.0072 | 1.17 |
| 108 | 10.80 | 0.0216 | 0.0808 | 0.1671 | 0.0005 | 1.96 |
| 109 | 10.88 | 0.0186 | 0.0629 | 0.1289 | 0.1485 | 0.753 |
| 110 | 11.48 | 0.0252 | 0.0692 | 0.1430 | 0.0009 | 2.27 |
| 111 | 12.08 | 0.0311 | 0.0925 | 0.1857 | 0.0195 | 1.42 |
| 112 | 12.20 | 0.0363 | 0.1057 | 0.2116 | 0.0074 | 1.41 |
| 113 | 12.47 | 0.0288 | 0.0960 | 0.2040 | 0.0302 | 1.26 |
| 114 | 12.75 | 0.0274 | 0.0717 | 0.1434 | 0.0078 | 2.00 |
| 115 | 12.81 | 0.0274 | 0.0702 | 0.1394 | 0.0067 | 2.07 |
| 116 | 12.87 | 0.0231 | 0.0695 | 0.1402 | 0.0099 | 2.01 |
| 117 | 13.03 | 0.0284 | 0.0821 | 0.1677 | 0.0031 | 1.87 |
| 118 | 13.10 | 0.0165 | 0.0411 | 0.0807 | 0.1043 | 1.10 |
| 119 | 13.14 | 0.0177 | 0.0423 | 0.0828 | 0.0215 | 2.50 |
| 120 | 13.35 | 0.0369 | 0.0836 | 0.1619 | 0.0009 | 1.88 |
| 121 | 13.50 | 0.0332 | 0.0763 | 0.1482 | 0.0224 | 1.61 |
| 122 | 14.03 | 0.0553 | 0.1716 | 0.3706 | 0.0248 | 0.810 |
| 123 | 14.27 | 0.0976 | 0.1948 | 0.3710 | 0.0162 | 0.754 |
| 124 | 14.38 | 0.0193 | 0.0466 | 0.0918 | 0.0008 | 3.36 |
| 125 | 14.58 | 0.0192 | 0.0449 | 0.0872 | 0.0218 | 2.39 |
| 126 | 14.88 | 0.0604 | 0.1298 | 0.2475 | 0.1447 | 0.580 |
| 127 | 14.95 | 0.0577 | 0.1265 | 0.2418 | 0.3392 | 0.342 |
| 128 | 15.28 | 0.0226 | 0.0928 | 0.2463 | 0.0691 | 0.982 |
| 129 | 16.02 | 0.0276 | 0.0662 | 0.1388 | 0.0669 | 1.20 |
| 130 | 19.64 | 0.0373 | 0.0847 | 0.1642 | 0.0044 | 1.79 |
| 131 | 21.05 | 0.1120 | 0.1684 | 0.2940 | 0.7993 | 0.164 |
| 132 | 22.67 | 0.0671 | 0.1483 | 0.2930 | 0.1316 | 0.569 |
| 133 | 29.25 | 0.1719 | 0.4291 | 0.8420 | 0.0027 | 0.369 |
| 134 | 29.67 | 0.0110 | 0.0159 | 0.0268 | 0.0038 | 8.06 |
| 135 | 30.62 | 0.7539 | 0.9786 | 1.5687 | 0.0795 | 0.150 |

Over the whole mesh at 300 K, with the branches numbered by frequency and the means weighted by heat capacity:

| Branch | Mean THz | Heat capacity (kJ/(m³ K)) | Mean speed (km/s) | Mean width (THz) | Particle conductivity (mW/(m K)) |
| --- | --- | --- | --- | --- | --- |
| 1 | 0.66 | 11.4 | 1.035 | 0.0091 | 153.2 |
| 2 | 0.76 | 11.3 | 1.000 | 0.0094 | 149.1 |
| 3 | 0.83 | 11.3 | 0.877 | 0.0102 | 82.0 |
| 4 | 0.90 | 11.5 | 0.941 | 0.0108 | 88.4 |
| 5 | 0.96 | 11.5 | 0.818 | 0.0112 | 59.6 |
| 6 | 1.01 | 11.5 | 0.902 | 0.0119 | 66.4 |
| 7 | 1.07 | 11.5 | 0.732 | 0.0123 | 38.1 |
| 8 | 1.12 | 11.5 | 0.676 | 0.0127 | 31.9 |
| 9 | 1.18 | 11.5 | 0.712 | 0.0132 | 32.1 |
| 10 | 1.23 | 11.5 | 0.719 | 0.0136 | 49.2 |
| 11 | 1.28 | 11.5 | 0.511 | 0.0141 | 14.9 |
| 12 | 1.33 | 11.4 | 0.552 | 0.0144 | 18.7 |
| 13 | 1.38 | 11.4 | 0.634 | 0.0154 | 23.0 |
| 14 | 1.44 | 11.4 | 0.513 | 0.0158 | 13.3 |
| 15 | 1.50 | 11.4 | 0.509 | 0.0163 | 16.9 |
| 16 | 1.55 | 11.4 | 0.500 | 0.0172 | 16.5 |
| 17 | 1.61 | 11.4 | 0.543 | 0.0167 | 18.4 |
| 18 | 1.66 | 11.4 | 0.385 | 0.0172 | 9.8 |
| 19 | 1.71 | 11.4 | 0.316 | 0.0166 | 6.1 |
| 20 | 1.79 | 11.4 | 0.402 | 0.0158 | 26.1 |
| 21 | 1.84 | 11.4 | 0.237 | 0.0174 | 2.7 |
| 22 | 1.90 | 11.4 | 0.357 | 0.0174 | 9.0 |
| 23 | 1.95 | 11.4 | 0.235 | 0.0194 | 2.5 |
| 24 | 1.99 | 11.4 | 0.186 | 0.0203 | 1.4 |
| 25 | 2.04 | 11.4 | 0.231 | 0.0189 | 2.2 |
| 26 | 2.09 | 11.4 | 0.217 | 0.0182 | 2.4 |
| 27 | 2.13 | 11.4 | 0.252 | 0.0194 | 2.6 |
| 28 | 2.16 | 11.4 | 0.259 | 0.0215 | 2.6 |
| 29 | 2.20 | 11.4 | 0.287 | 0.0228 | 3.5 |
| 30 | 2.23 | 11.4 | 0.279 | 0.0237 | 4.0 |
| 31 | 2.28 | 11.4 | 0.285 | 0.0246 | 2.6 |
| 32 | 2.33 | 11.4 | 0.296 | 0.0243 | 2.8 |
| 33 | 2.36 | 11.4 | 0.285 | 0.0257 | 2.3 |
| 34 | 2.40 | 11.4 | 0.283 | 0.0271 | 2.2 |
| 35 | 2.44 | 11.3 | 0.308 | 0.0266 | 2.7 |
| 36 | 2.49 | 11.3 | 0.250 | 0.0273 | 1.8 |
| 37 | 2.53 | 11.3 | 0.218 | 0.0294 | 1.2 |
| 38 | 2.58 | 11.3 | 0.199 | 0.0274 | 1.2 |
| 39 | 2.63 | 11.3 | 0.286 | 0.0260 | 2.4 |
| 40 | 2.68 | 11.3 | 0.184 | 0.0243 | 1.1 |
| 41 | 2.71 | 11.3 | 0.159 | 0.0256 | 0.8 |
| 42 | 2.75 | 11.3 | 0.222 | 0.0239 | 1.5 |
| 43 | 2.80 | 11.3 | 0.251 | 0.0265 | 1.8 |
| 44 | 2.85 | 11.3 | 0.243 | 0.0268 | 1.9 |
| 45 | 2.90 | 11.3 | 0.259 | 0.0279 | 2.3 |
| 46 | 2.94 | 11.3 | 0.269 | 0.0308 | 1.7 |
| 47 | 3.01 | 11.3 | 0.197 | 0.0325 | 1.1 |
| 48 | 3.09 | 11.3 | 0.227 | 0.0393 | 1.4 |
| 49 | 3.16 | 11.2 | 0.241 | 0.0344 | 1.6 |
| 50 | 3.21 | 11.2 | 0.210 | 0.0347 | 1.2 |
| 51 | 3.29 | 11.2 | 0.414 | 0.0386 | 3.4 |
| 52 | 3.37 | 11.2 | 0.295 | 0.0367 | 1.9 |
| 53 | 3.46 | 11.2 | 0.172 | 0.0341 | 0.9 |
| 54 | 3.55 | 11.2 | 0.462 | 0.0335 | 5.0 |
| 55 | 3.64 | 11.2 | 0.207 | 0.0317 | 1.0 |
| 56 | 3.73 | 11.2 | 0.258 | 0.0372 | 1.5 |
| 57 | 3.83 | 11.1 | 0.292 | 0.0368 | 1.7 |
| 58 | 3.95 | 11.1 | 0.140 | 0.0380 | 0.5 |
| 59 | 4.03 | 11.1 | 0.159 | 0.0452 | 0.7 |
| 60 | 4.08 | 11.1 | 0.204 | 0.0412 | 0.9 |
| 61 | 4.11 | 11.1 | 0.221 | 0.0368 | 1.2 |
| 62 | 4.19 | 11.1 | 0.342 | 0.0316 | 2.6 |
| 63 | 4.25 | 11.1 | 0.371 | 0.0334 | 3.0 |
| 64 | 4.60 | 11.0 | 0.346 | 0.0366 | 3.5 |
| 65 | 4.89 | 10.9 | 0.119 | 0.0588 | 0.3 |
| 66 | 5.00 | 10.9 | 0.170 | 0.0466 | 0.5 |
| 67 | 5.12 | 10.9 | 0.224 | 0.0865 | 1.3 |
| 68 | 5.18 | 10.9 | 0.111 | 0.0788 | 0.4 |
| 69 | 5.27 | 10.8 | 0.156 | 0.0665 | 0.5 |
| 70 | 5.59 | 10.8 | 0.116 | 0.0837 | 0.2 |
| 71 | 5.64 | 10.7 | 0.212 | 0.0830 | 1.5 |
| 72 | 5.88 | 10.7 | 0.076 | 0.0988 | 0.1 |
| 73 | 5.93 | 10.7 | 0.335 | 0.0599 | 2.6 |
| 74 | 6.05 | 10.6 | 0.108 | 0.1099 | 0.1 |
| 75 | 6.10 | 10.6 | 0.085 | 0.0952 | 0.1 |
| 76 | 6.16 | 10.6 | 0.142 | 0.0574 | 0.4 |
| 77 | 6.33 | 10.6 | 0.054 | 0.1228 | 0.0 |
| 78 | 6.34 | 10.6 | 0.079 | 0.1334 | 0.0 |
| 79 | 6.37 | 10.5 | 0.052 | 0.1300 | 0.0 |
| 80 | 6.46 | 10.5 | 0.092 | 0.0723 | 0.1 |
| 81 | 6.49 | 10.5 | 0.034 | 0.1483 | 0.0 |
| 82 | 6.80 | 10.4 | 0.086 | 0.1051 | 0.0 |
| 83 | 6.86 | 10.4 | 0.072 | 0.1373 | 0.0 |
| 84 | 6.90 | 10.4 | 0.131 | 0.0625 | 0.2 |
| 85 | 6.97 | 10.4 | 0.107 | 0.0645 | 0.2 |
| 86 | 7.03 | 10.4 | 0.136 | 0.0623 | 0.3 |
| 87 | 7.08 | 10.3 | 0.115 | 0.0609 | 0.2 |
| 88 | 7.12 | 10.3 | 0.105 | 0.0927 | 0.2 |
| 89 | 7.15 | 10.3 | 0.074 | 0.1676 | 0.1 |
| 90 | 7.18 | 10.3 | 0.043 | 0.1779 | 0.0 |
| 91 | 7.25 | 10.3 | 0.039 | 0.1351 | 0.0 |
| 92 | 7.32 | 10.3 | 0.486 | 0.0688 | 7.2 |
| 93 | 7.44 | 10.2 | 0.120 | 0.1722 | 0.2 |
| 94 | 7.52 | 10.2 | 0.114 | 0.1207 | 0.1 |
| 95 | 7.61 | 10.2 | 0.158 | 0.1026 | 0.3 |
| 96 | 7.78 | 10.1 | 0.374 | 0.0994 | 3.1 |
| 97 | 7.85 | 10.1 | 0.180 | 0.1241 | 0.5 |
| 98 | 7.90 | 10.1 | 0.155 | 0.1366 | 0.1 |
| 99 | 7.93 | 10.1 | 0.147 | 0.1536 | 0.1 |
| 100 | 7.99 | 10.0 | 0.097 | 0.1518 | 0.1 |
| 101 | 8.09 | 10.0 | 0.236 | 0.1213 | 1.4 |
| 102 | 8.58 | 9.8 | 0.077 | 0.1246 | 0.1 |
| 103 | 8.79 | 9.8 | 0.437 | 0.0759 | 2.7 |
| 104 | 9.03 | 9.7 | 0.139 | 0.0770 | 0.2 |
| 105 | 9.50 | 9.5 | 0.222 | 0.0504 | 0.6 |
| 106 | 9.63 | 9.5 | 0.154 | 0.0584 | 0.3 |
| 107 | 10.74 | 9.0 | 0.163 | 0.2543 | 0.1 |
| 108 | 10.89 | 9.0 | 0.159 | 0.1850 | 0.1 |
| 109 | 10.97 | 8.9 | 0.154 | 0.1882 | 0.1 |
| 110 | 11.55 | 8.7 | 0.182 | 0.1623 | 0.3 |
| 111 | 12.04 | 8.5 | 0.534 | 0.1074 | 2.5 |
| 112 | 12.28 | 8.4 | 0.260 | 0.1617 | 0.5 |
| 113 | 12.41 | 8.4 | 0.295 | 0.1602 | 0.6 |
| 114 | 12.52 | 8.3 | 0.380 | 0.1700 | 1.0 |
| 115 | 12.59 | 8.3 | 0.417 | 0.1371 | 1.3 |
| 116 | 12.69 | 8.2 | 0.577 | 0.1503 | 2.9 |
| 117 | 13.09 | 8.1 | 0.138 | 0.1906 | 0.1 |
| 118 | 13.22 | 8.0 | 0.280 | 0.1424 | 0.5 |
| 119 | 13.28 | 8.0 | 0.232 | 0.2176 | 0.4 |
| 120 | 13.48 | 7.9 | 0.368 | 0.2024 | 1.0 |
| 121 | 13.71 | 7.8 | 0.558 | 0.1511 | 2.0 |
| 122 | 13.92 | 7.7 | 0.424 | 0.1385 | 0.9 |
| 123 | 14.19 | 7.6 | 0.252 | 0.1653 | 0.2 |
| 124 | 14.35 | 7.5 | 0.346 | 0.1996 | 0.4 |
| 125 | 14.59 | 7.4 | 0.476 | 0.1455 | 0.8 |
| 126 | 14.82 | 7.3 | 0.242 | 0.3280 | 0.3 |
| 127 | 14.91 | 7.3 | 0.185 | 0.3177 | 0.1 |
| 128 | 15.06 | 7.2 | 0.427 | 0.2348 | 0.9 |
| 129 | 15.98 | 6.8 | 0.242 | 0.2150 | 0.2 |
| 130 | 20.10 | 5.2 | 1.049 | 0.2147 | 2.0 |
| 131 | 21.01 | 4.8 | 0.074 | 0.7410 | 0.0 |
| 132 | 22.10 | 4.4 | 1.227 | 0.4212 | 1.8 |
| 133 | 29.68 | 2.3 | 0.567 | 0.4721 | 0.2 |
| 134 | 29.86 | 2.2 | 0.332 | 0.2917 | 0.1 |
| 135 | 30.62 | 2.1 | 0.505 | 0.4501 | 0.1 |

The heat capacity comes to 1.37 MJ/(m³ K), and the last column to 1.06 W/(m K). The mean mode moves at 0.30 km/s and has a width of 0.077 THz, against a mean spacing between branches of 30.90/135 = 0.23 THz. Weighted by the particle conductivity, the median speed is 1.32 km/s, the median lifetime 17 ps and the median mean free path 22 nm.

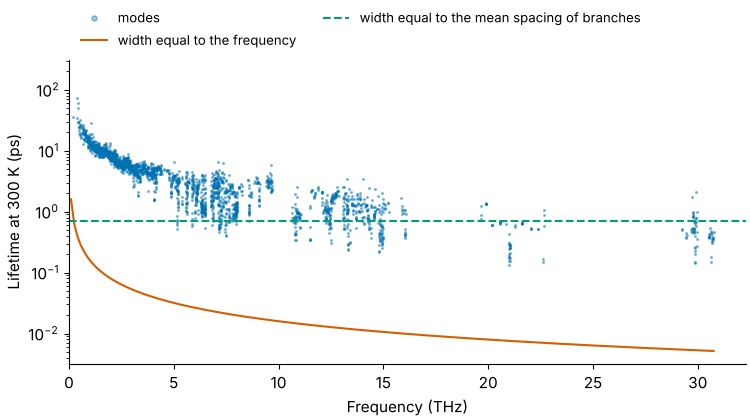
The lifetimes at 300 K of 2,500 modes of ordering F1-80, picked at random from the mesh's distinct wave vectors. Modes below the dashed line overlap their neighbours, as do some above it where branches crowd. Below the solid line a mode would hardly oscillate, and none of those drawn lies there.

#### The conductivity

Conductivities are in W/(m K). x, y and z are the Cartesian axes in which the conventional cell's unit vectors are a = (1.000, −0.008, 0.017), b = (−0.152, −0.988, 0.002), c = (−0.013, 0.384, −0.923).

| T (K) | xx | yy | zz | yz | xz | xy | Mean as particles | Mean between branches | Mean in total | Width ÷ frequency, capped at 100%, mean by heat capacity |
| --- | --- | --- | --- | --- | --- | --- | --- | --- | --- | --- |
| 50 | 8.187 | 7.094 | 3.642 | 2.886 | −0.057 | −0.054 | 6.276 | 0.031 | 6.308 | 0.1% |
| 100 | 4.153 | 3.562 | 1.746 | 1.445 | −0.029 | −0.045 | 3.081 | 0.072 | 3.154 | 0.3% |
| 150 | 2.885 | 2.456 | 1.177 | 0.993 | −0.017 | −0.033 | 2.069 | 0.104 | 2.173 | 0.4% |
| 200 | 2.253 | 1.923 | 0.904 | 0.774 | −0.012 | −0.027 | 1.565 | 0.128 | 1.693 | 0.5% |
| 300 | 1.613 | 1.410 | 0.639 | 0.563 | −0.006 | −0.019 | 1.058 | 0.163 | 1.221 | 0.8% |
| 400 | 1.286 | 1.164 | 0.511 | 0.461 | −0.004 | −0.015 | 0.800 | 0.187 | 0.987 | 1.1% |
| 500 | 1.088 | 1.022 | 0.436 | 0.401 | −0.002 | −0.012 | 0.644 | 0.205 | 0.849 | 1.4% |
| 600 | 0.954 | 0.930 | 0.388 | 0.362 | −0.001 | −0.009 | 0.539 | 0.219 | 0.757 | 1.6% |
| 750 | 0.819 | 0.841 | 0.341 | 0.324 | 0.000 | −0.007 | 0.433 | 0.235 | 0.667 | 2.1% |
| 900 | 0.728 | 0.784 | 0.312 | 0.298 | 0.001 | −0.006 | 0.362 | 0.247 | 0.608 | 2.5% |

At 300 K the principal values are 0.342, 1.61 and 1.71, and the terms between branches give 13% of the mean. From 300 to 600 K the mean goes as T to the power −0.69, where particles with a classical heat capacity would give −1. The value at 50 K hangs on few modes, and is the least sure.

With the heat capacity C, the mean conductivity gives the diffusivity κ/C, which sets how fast a change of temperature spreads, and the effusivity √(κC), which sets how much heat a surface takes up.

| T (K) | κ (W/(m K)) | C (MJ/(m³ K)) | Diffusivity (mm²/s) | Effusivity (W √s/(m² K)) |
| --- | --- | --- | --- | --- |
| 100 | 3.15 | 0.880 | 3.58 | 1670 |
| 300 | 1.22 | 1.37 | 0.894 | 1290 |
| 600 | 0.757 | 1.49 | 0.507 | 1060 |

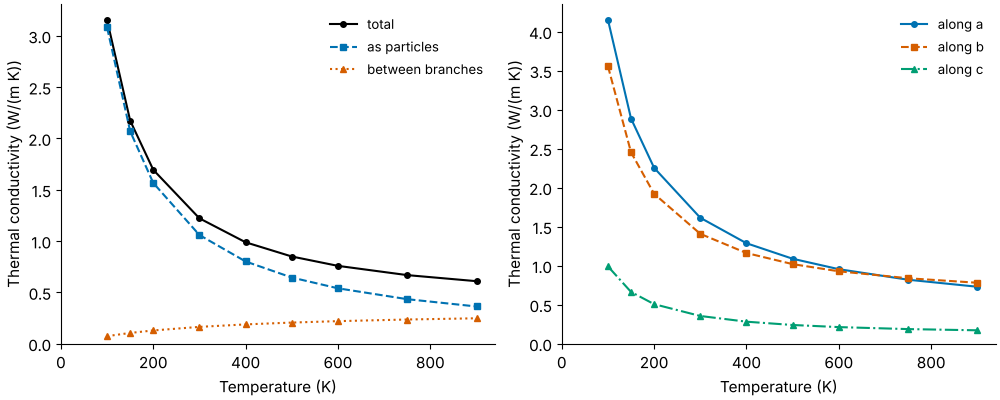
The lattice's thermal conductivity of ordering F1-80, from the first run (on a mesh, with Lorentzian lines), as the mean over directions with its two parts (left), and in total along the conventional cell's axes (right).

#### Which phonons carry it

| Frequency (THz) | Particle conductivity at 300 K (mW/(m K)) |
| --- | --- |
| 0.00 to 1.54 | 861.7 |
| 1.54 to 3.09 | 117.3 |
| 3.09 to 4.63 | 30.3 |
| 4.63 to 6.17 | 8.3 |
| 6.17 to 7.71 | 9.5 |
| 7.71 to 9.26 | 8.3 |
| 9.26 to 10.80 | 1.0 |
| 10.80 to 12.34 | 3.4 |
| 12.34 to 13.88 | 10.1 |
| 13.88 to 15.43 | 3.4 |
| 15.43 to 16.97 | 0.2 |
| 16.97 to 18.51 | 0.0 |
| 18.51 to 20.05 | 0.6 |
| 20.05 to 21.60 | 1.5 |
| 21.60 to 23.14 | 1.7 |
| 23.14 to 24.68 | 0.0 |
| 24.68 to 26.23 | 0.0 |
| 26.23 to 27.77 | 0.0 |
| 27.77 to 29.31 | 0.0 |
| 29.31 to 30.85 | 0.4 |

| Mean free path up to (nm) | Share of the particle conductivity |
| --- | --- |
| 0.48 | 0.4% |
| 0.96 | 1.4% |
| 1.9 | 4.7% |
| 3.9 | 11.8% |
| 7.7 | 19.2% |
| 15 | 39.8% |
| 31 | 62.6% |
| 62 | 80.2% |
| 124 | 92.9% |

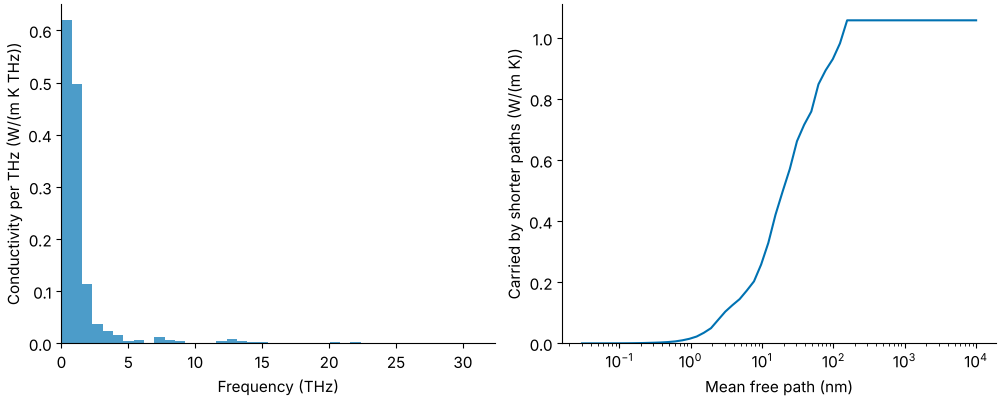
Which phonons of ordering F1-80 carry the particle part of the conductivity at 300 K, by frequency (left) and accumulated over mean free path (right). Half of it comes from under 0.9 THz, and half from paths shorter than 22 nm.

Walls a distance L apart add a rate of about v/L to each mode. This is the mean conductivity with them, taking the terms between branches as unchanged, beside that of an isotopically pure crystal.

| T (K) | Large crystal | L = 10 nm | L = 30 nm | L = 100 nm | L = 1,000 nm | No isotopes |
| --- | --- | --- | --- | --- | --- | --- |
| 100 | 3.15 | 0.594 | 1.09 | 1.79 | 2.84 | 3.32 |
| 300 | 1.22 | 0.547 | 0.764 | 0.983 | 1.18 | 1.25 |
| 600 | 0.757 | 0.488 | 0.596 | 0.685 | 0.748 | 0.768 |

#### Convergence

At 300 K, as means over directions in W/(m K):

| Run | Wave vectors | Range of the constants (Å) | As particles | Between branches | Total |
| --- | --- | --- | --- | --- | --- |
| Main | 90 | 6.76 | 1.058 | 0.163 | 1.221 |
| Coarser mesh | 48 | 6.76 | 0.822 | 0.176 | 0.998 |
| Coarser mesh and shorter range | 48 | 5.54 | 0.948 | 0.168 | 1.116 |

The runs' differences give an error bar on the mean at 300 K. Where the finer mesh gives more, what a mesh misses is taken to go as its spacing.

| Source | Arithmetic | Change (W/(m K)) |
| --- | --- | --- |
| Mesh, carried on to an endless one | (1.221 − 0.998)/(∛(90/48) − 1) | 0.957 |
| Range of the constants | 1.116 − 0.998 | 0.118 |

The root of the sum of their squares is 0.964 W/(m K).

A finite mesh misses the longest sound waves, and relaxation times treat collisions that keep the crystal momentum as if they resisted the flow. Both tend to make the value too low, and leaving out four-phonon scattering and defects makes it too high.

### Ordering F1-1

The structure (45 atoms in the primitive cell) is at rest in the potential, and its harmonic constants come from a supercell of 1665 atoms.

#### How anharmonic it is

Six supercells were drawn at each temperature from the harmonic phonons' own distribution of displacements, with zero-point motion and without modes under 0.3 THz. The measure is the rms of the force that the harmonic constants miss, over the rms of the whole force. The test's supercell is smaller than the phonons', and has harmonic constants of its own. Perturbation theory is taken here to be rough where that passes 0.4.

| T (K) | All atoms | O | Si | Se | Sn |
| --- | --- | --- | --- | --- | --- |
| 100 | 0.164 | 0.179 | 0.168 | 0.154 | 0.136 |
| 300 | 0.200 | 0.203 | 0.195 | 0.202 | 0.202 |
| 600 | 0.261 | 0.263 | 0.244 | 0.262 | 0.293 |

#### Third-order force constants

Each atom of the primitive cell was moved by ±0.03 Å along each axis, together with each atom within 6.75 Å of it, in a supercell of 180 atoms. That took 78,012 supercells. From the force F on a third atom, Φ = −[F(+,+) − F(+,−) − F(−,+) + F(−,−)]/(4h²), where h is the step. The constants were kept for the 49,665 ordered sets of three atoms, the first in the primitive cell, that all lie within that range of one another. They should not depend on the order of the three, and averaging over the orders changed them by 0.34%. They should also sum to zero over any one atom, since moving the whole crystal costs nothing. The cut-off breaks that rule slightly, and restoring it changed them by 0.35%.

#### Widths

A mode decays into two others, or merges with one, at a rate given by the golden rule, and its width is that rate over 2π. The sum runs over a mesh of 90 wave vectors, of which 46 are distinct, with tetrahedra for the conservation of energy. Natural isotopes add a width that doesn't depend on temperature. Widths here are full widths in THz, and a lifetime is τ = 1/(2π × width). These are the optical modes at Γ. The rule fails for a mode that is wider than its frequency, and overstates the isotopes' width in a flat branch. No separate long-range electric term is added to the phonons, so the splitting of longitudinal from transverse optical modes is missing at Γ and rough near it.

| Mode | THz | Width at 100 K | 300 K | 600 K | From isotopes | Lifetime at 300 K (ps) |
| --- | --- | --- | --- | --- | --- | --- |
| 4 | 0.73 | 0.0023 | 0.0072 | 0.0146 | 0.0000 | 21.9 |
| 5 | 0.81 | 0.0032 | 0.0100 | 0.0201 | 0.0000 | 15.8 |
| 6 | 0.86 | 0.0037 | 0.0117 | 0.0236 | 0.0001 | 13.5 |
| 7 | 0.89 | 0.0031 | 0.0101 | 0.0203 | 0.0001 | 15.7 |
| 8 | 0.95 | 0.0027 | 0.0086 | 0.0173 | 0.0001 | 18.3 |
| 9 | 1.00 | 0.0030 | 0.0096 | 0.0193 | 0.0001 | 16.4 |
| 10 | 1.05 | 0.0034 | 0.0108 | 0.0218 | 0.0001 | 14.5 |
| 11 | 1.07 | 0.0034 | 0.0109 | 0.0221 | 0.0001 | 14.4 |
| 12 | 1.10 | 0.0028 | 0.0088 | 0.0177 | 0.0001 | 18.0 |
| 13 | 1.15 | 0.0032 | 0.0102 | 0.0206 | 0.0002 | 15.3 |
| 14 | 1.23 | 0.0041 | 0.0127 | 0.0255 | 0.0001 | 12.4 |
| 15 | 1.26 | 0.0042 | 0.0135 | 0.0272 | 0.0002 | 11.6 |
| 16 | 1.36 | 0.0048 | 0.0156 | 0.0316 | 0.0003 | 10.0 |
| 17 | 1.47 | 0.0039 | 0.0133 | 0.0270 | 0.0003 | 11.7 |
| 18 | 1.52 | 0.0040 | 0.0132 | 0.0266 | 0.0004 | 11.7 |
| 19 | 1.59 | 0.0042 | 0.0155 | 0.0319 | 0.0004 | 9.96 |
| 20 | 1.75 | 0.0044 | 0.0145 | 0.0293 | 0.0018 | 9.75 |
| 21 | 1.83 | 0.0048 | 0.0156 | 0.0315 | 0.0008 | 9.71 |
| 22 | 1.86 | 0.0039 | 0.0133 | 0.0271 | 0.0028 | 9.89 |
| 23 | 1.96 | 0.0045 | 0.0149 | 0.0303 | 0.0021 | 9.33 |
| 24 | 2.00 | 0.0038 | 0.0120 | 0.0243 | 0.0006 | 12.6 |
| 25 | 2.01 | 0.0048 | 0.0154 | 0.0311 | 0.0013 | 9.57 |
| 26 | 2.04 | 0.0044 | 0.0142 | 0.0287 | 0.0003 | 11.0 |
| 27 | 2.09 | 0.0046 | 0.0152 | 0.0307 | 0.0005 | 10.2 |
| 28 | 2.15 | 0.0086 | 0.0268 | 0.0540 | 0.0026 | 5.40 |
| 29 | 2.22 | 0.0091 | 0.0284 | 0.0570 | 0.0030 | 5.08 |
| 30 | 2.31 | 0.0041 | 0.0139 | 0.0283 | 0.0016 | 10.3 |
| 31 | 2.33 | 0.0061 | 0.0198 | 0.0404 | 0.0030 | 6.96 |
| 32 | 2.38 | 0.0056 | 0.0182 | 0.0370 | 0.0025 | 7.67 |
| 33 | 2.42 | 0.0055 | 0.0179 | 0.0364 | 0.0040 | 7.24 |
| 34 | 2.48 | 0.0062 | 0.0196 | 0.0396 | 0.0015 | 7.53 |
| 35 | 2.50 | 0.0084 | 0.0262 | 0.0528 | 0.0037 | 5.33 |
| 36 | 2.52 | 0.0076 | 0.0235 | 0.0473 | 0.0033 | 5.94 |
| 37 | 2.56 | 0.0077 | 0.0238 | 0.0480 | 0.0023 | 6.08 |
| 38 | 2.58 | 0.0095 | 0.0293 | 0.0589 | 0.0060 | 4.50 |
| 39 | 2.62 | 0.0083 | 0.0264 | 0.0534 | 0.0016 | 5.68 |
| 40 | 2.66 | 0.0078 | 0.0240 | 0.0482 | 0.0057 | 5.36 |
| 41 | 2.69 | 0.0059 | 0.0189 | 0.0382 | 0.0028 | 7.34 |
| 42 | 2.74 | 0.0063 | 0.0201 | 0.0405 | 0.0079 | 5.69 |
| 43 | 2.78 | 0.0100 | 0.0302 | 0.0604 | 0.0043 | 4.62 |
| 44 | 2.85 | 0.0098 | 0.0304 | 0.0611 | 0.0031 | 4.75 |
| 45 | 2.87 | 0.0060 | 0.0191 | 0.0385 | 0.0035 | 7.03 |
| 46 | 2.92 | 0.0106 | 0.0325 | 0.0651 | 0.0010 | 4.76 |
| 47 | 2.96 | 0.0110 | 0.0339 | 0.0683 | 0.0008 | 4.59 |
| 48 | 3.00 | 0.0103 | 0.0319 | 0.0641 | 0.0014 | 4.78 |
| 49 | 3.10 | 0.0113 | 0.0342 | 0.0687 | 0.0142 | 3.29 |
| 50 | 3.22 | 0.0068 | 0.0216 | 0.0438 | 0.0050 | 5.98 |
| 51 | 3.29 | 0.0126 | 0.0381 | 0.0764 | 0.0003 | 4.15 |
| 52 | 3.35 | 0.0115 | 0.0350 | 0.0704 | 0.0047 | 4.00 |
| 53 | 3.49 | 0.0103 | 0.0310 | 0.0620 | 0.0004 | 5.07 |
| 54 | 3.52 | 0.0053 | 0.0172 | 0.0349 | 0.0006 | 8.97 |
| 55 | 3.64 | 0.0115 | 0.0359 | 0.0724 | 0.0067 | 3.73 |
| 56 | 3.73 | 0.0070 | 0.0232 | 0.0473 | 0.0028 | 6.13 |
| 57 | 3.83 | 0.0096 | 0.0298 | 0.0601 | 0.0068 | 4.35 |
| 58 | 3.92 | 0.0095 | 0.0309 | 0.0632 | 0.0021 | 4.82 |
| 59 | 3.94 | 0.0059 | 0.0190 | 0.0384 | 0.0001 | 8.36 |
| 60 | 3.99 | 0.0092 | 0.0336 | 0.0695 | 0.0017 | 4.51 |
| 61 | 4.06 | 0.0063 | 0.0192 | 0.0387 | 0.0211 | 3.95 |
| 62 | 4.20 | 0.0102 | 0.0319 | 0.0645 | 0.0207 | 3.03 |
| 63 | 4.47 | 0.0121 | 0.0369 | 0.0743 | 0.0013 | 4.16 |
| 64 | 4.56 | 0.0095 | 0.0329 | 0.0675 | 0.0216 | 2.92 |
| 65 | 4.84 | 0.0083 | 0.0294 | 0.0606 | 0.0013 | 5.19 |
| 66 | 5.05 | 0.0121 | 0.0377 | 0.0762 | 0.0043 | 3.79 |
| 67 | 5.15 | 0.0102 | 0.0323 | 0.0655 | 0.0550 | 1.82 |
| 68 | 5.22 | 0.0100 | 0.0308 | 0.0622 | 0.0690 | 1.59 |
| 69 | 5.51 | 0.0100 | 0.0343 | 0.0708 | 0.0017 | 4.43 |
| 70 | 5.56 | 0.0108 | 0.0348 | 0.0705 | 0.0271 | 2.57 |
| 71 | 5.62 | 0.0110 | 0.0361 | 0.0732 | 0.0813 | 1.36 |
| 72 | 5.75 | 0.0077 | 0.0258 | 0.0530 | 0.0515 | 2.06 |
| 73 | 5.94 | 0.0137 | 0.0407 | 0.0814 | 0.0005 | 3.86 |
| 74 | 6.04 | 0.0142 | 0.0421 | 0.0843 | 0.0438 | 1.85 |
| 75 | 6.06 | 0.0137 | 0.0400 | 0.0801 | 0.0170 | 2.79 |
| 76 | 6.10 | 0.0090 | 0.0306 | 0.0636 | 0.1932 | 0.711 |
| 77 | 6.24 | 0.0260 | 0.0888 | 0.1805 | 0.0138 | 1.55 |
| 78 | 6.28 | 0.0199 | 0.0677 | 0.1377 | 0.0006 | 2.33 |
| 79 | 6.38 | 0.0071 | 0.0245 | 0.0506 | 0.0759 | 1.58 |
| 80 | 6.48 | 0.0074 | 0.0352 | 0.0762 | 0.0532 | 1.80 |
| 81 | 6.56 | 0.0097 | 0.0370 | 0.0783 | 0.0060 | 3.70 |
| 82 | 6.61 | 0.0102 | 0.0356 | 0.0741 | 0.0537 | 1.78 |
| 83 | 6.69 | 0.0091 | 0.0284 | 0.0575 | 0.0083 | 4.33 |
| 84 | 6.78 | 0.0125 | 0.0384 | 0.0776 | 0.0036 | 3.79 |
| 85 | 6.92 | 0.0160 | 0.0580 | 0.1201 | 0.0000 | 2.74 |
| 86 | 6.99 | 0.0083 | 0.0265 | 0.0539 | 0.0376 | 2.48 |
| 87 | 7.03 | 0.0132 | 0.0612 | 0.1307 | 0.4173 | 0.333 |
| 88 | 7.05 | 0.0074 | 0.0231 | 0.0475 | 0.0183 | 3.84 |
| 89 | 7.15 | 0.0098 | 0.0423 | 0.0910 | 0.1162 | 1.00 |
| 90 | 7.17 | 0.0124 | 0.0425 | 0.0881 | 0.0152 | 2.76 |
| 91 | 7.20 | 0.0155 | 0.0453 | 0.0912 | the rule fails | none |
| 92 | 7.22 | 0.0120 | 0.0486 | 0.1029 | 0.0114 | 2.65 |
| 93 | 7.59 | 0.0119 | 0.0351 | 0.0712 | 0.3035 | 0.470 |
| 94 | 7.61 | 0.0117 | 0.0325 | 0.0648 | 0.0523 | 1.88 |
| 95 | 7.66 | 0.0124 | 0.0384 | 0.0783 | 0.0075 | 3.47 |
| 96 | 7.91 | 0.0383 | 0.1014 | 0.2001 | 0.0709 | 0.924 |
| 97 | 7.95 | 0.0305 | 0.0861 | 0.1718 | 0.0361 | 1.30 |
| 98 | 7.97 | 0.0214 | 0.0623 | 0.1258 | 0.0389 | 1.57 |
| 99 | 8.02 | 0.0339 | 0.0887 | 0.1750 | 0.0271 | 1.37 |
| 100 | 8.18 | 0.0158 | 0.0443 | 0.0888 | 0.0454 | 1.77 |
| 101 | 8.23 | 0.0167 | 0.0538 | 0.1125 | 0.0045 | 2.73 |
| 102 | 8.60 | 0.0097 | 0.0346 | 0.0747 | 0.0657 | 1.59 |
| 103 | 8.63 | 0.0091 | 0.0313 | 0.0689 | 0.0122 | 3.66 |
| 104 | 9.02 | 0.0097 | 0.0358 | 0.0747 | 0.0000 | 4.44 |
| 105 | 9.46 | 0.0107 | 0.0312 | 0.0630 | 0.0404 | 2.22 |
| 106 | 9.51 | 0.0112 | 0.0376 | 0.0773 | 0.0000 | 4.23 |
| 107 | 10.78 | 0.0507 | 0.1396 | 0.2784 | 0.0074 | 1.08 |
| 108 | 10.84 | 0.0283 | 0.0871 | 0.1761 | 0.1339 | 0.720 |
| 109 | 11.11 | 0.0474 | 0.1277 | 0.2542 | 0.0027 | 1.22 |
| 110 | 11.45 | 0.0273 | 0.0680 | 0.1365 | 0.4133 | 0.331 |
| 111 | 11.79 | 0.0198 | 0.0646 | 0.1317 | 0.0100 | 2.14 |
| 112 | 12.17 | 0.0364 | 0.1097 | 0.2209 | 0.0231 | 1.20 |
| 113 | 12.20 | 0.0361 | 0.0975 | 0.1940 | 0.0108 | 1.47 |
| 114 | 12.46 | 0.0524 | 0.2044 | 0.4528 | 0.0100 | 0.742 |
| 115 | 12.78 | 0.0268 | 0.0758 | 0.1519 | 0.0247 | 1.58 |
| 116 | 13.03 | 0.0210 | 0.0594 | 0.1209 | 0.0312 | 1.76 |
| 117 | 13.13 | 0.0219 | 0.0580 | 0.1172 | 0.0186 | 2.08 |
| 118 | 13.23 | 0.0478 | 0.1202 | 0.2410 | 0.0238 | 1.11 |
| 119 | 13.28 | 0.0211 | 0.0576 | 0.1149 | 0.0255 | 1.91 |
| 120 | 13.52 | 0.0243 | 0.0769 | 0.1609 | 0.0061 | 1.92 |
| 121 | 13.76 | 0.0191 | 0.0538 | 0.1105 | 0.0000 | 2.96 |
| 122 | 14.04 | 0.0540 | 0.1236 | 0.2448 | 0.0127 | 1.17 |
| 123 | 14.36 | 0.0349 | 0.0800 | 0.1557 | 0.1200 | 0.796 |
| 124 | 14.46 | 0.0250 | 0.0582 | 0.1145 | 0.2159 | 0.581 |
| 125 | 14.60 | 0.0193 | 0.0433 | 0.0833 | 0.2334 | 0.575 |
| 126 | 14.87 | 0.0425 | 0.0921 | 0.1759 | 0.2696 | 0.440 |
| 127 | 15.09 | 0.0336 | 0.0759 | 0.1532 | 0.1142 | 0.837 |
| 128 | 15.28 | 0.0227 | 0.0688 | 0.1607 | 0.0454 | 1.39 |
| 129 | 15.84 | 0.0361 | 0.0788 | 0.1509 | 0.0470 | 1.27 |
| 130 | 19.54 | 0.0123 | 0.0379 | 0.0776 | 0.0348 | 2.19 |
| 131 | 21.08 | 0.0692 | 0.1258 | 0.2432 | the rule fails | none |
| 132 | 22.78 | 0.0577 | 0.1349 | 0.2693 | 0.1154 | 0.636 |
| 133 | 29.43 | 0.1733 | 0.2110 | 0.3311 | 0.0000 | 0.754 |
| 134 | 29.57 | 0.1239 | 0.3012 | 0.5868 | 0.0072 | 0.516 |
| 135 | 30.73 | 0.0810 | 0.1931 | 0.3683 | 0.0764 | 0.591 |

Over the whole mesh at 300 K, with the branches numbered by frequency and the means weighted by heat capacity:

| Branch | Mean THz | Heat capacity (kJ/(m³ K)) | Mean speed (km/s) | Mean width (THz) | Particle conductivity (mW/(m K)) |
| --- | --- | --- | --- | --- | --- |
| 1 | 0.68 | 11.4 | 0.906 | 0.0095 | 114.3 |
| 2 | 0.76 | 11.4 | 0.934 | 0.0098 | 164.8 |
| 3 | 0.84 | 11.4 | 0.844 | 0.0099 | 98.0 |
| 4 | 0.92 | 11.5 | 0.826 | 0.0110 | 63.6 |
| 5 | 0.98 | 11.5 | 0.777 | 0.0113 | 53.0 |
| 6 | 1.02 | 11.5 | 0.790 | 0.0114 | 52.2 |
| 7 | 1.08 | 11.5 | 0.704 | 0.0115 | 35.3 |
| 8 | 1.13 | 11.5 | 0.660 | 0.0115 | 40.0 |
| 9 | 1.19 | 11.5 | 0.605 | 0.0120 | 26.3 |
| 10 | 1.24 | 11.5 | 0.718 | 0.0127 | 52.6 |
| 11 | 1.29 | 11.5 | 0.509 | 0.0128 | 17.2 |
| 12 | 1.34 | 11.5 | 0.530 | 0.0129 | 23.4 |
| 13 | 1.38 | 11.5 | 0.570 | 0.0132 | 23.1 |
| 14 | 1.44 | 11.5 | 0.448 | 0.0143 | 13.5 |
| 15 | 1.49 | 11.5 | 0.475 | 0.0143 | 17.0 |
| 16 | 1.54 | 11.5 | 0.626 | 0.0143 | 47.4 |
| 17 | 1.61 | 11.5 | 0.466 | 0.0146 | 14.5 |
| 18 | 1.66 | 11.5 | 0.318 | 0.0149 | 7.9 |
| 19 | 1.71 | 11.5 | 0.343 | 0.0156 | 7.9 |
| 20 | 1.76 | 11.5 | 0.393 | 0.0153 | 19.7 |
| 21 | 1.81 | 11.5 | 0.343 | 0.0160 | 7.1 |
| 22 | 1.85 | 11.5 | 0.245 | 0.0172 | 2.6 |
| 23 | 1.90 | 11.5 | 0.240 | 0.0177 | 2.5 |
| 24 | 1.95 | 11.5 | 0.291 | 0.0175 | 3.9 |
| 25 | 1.99 | 11.5 | 0.216 | 0.0190 | 2.0 |
| 26 | 2.03 | 11.5 | 0.252 | 0.0198 | 3.0 |
| 27 | 2.08 | 11.4 | 0.268 | 0.0238 | 2.6 |
| 28 | 2.12 | 11.4 | 0.259 | 0.0226 | 2.5 |
| 29 | 2.16 | 11.4 | 0.259 | 0.0233 | 3.0 |
| 30 | 2.21 | 11.4 | 0.241 | 0.0206 | 2.2 |
| 31 | 2.26 | 11.4 | 0.282 | 0.0218 | 2.9 |
| 32 | 2.30 | 11.4 | 0.226 | 0.0228 | 1.8 |
| 33 | 2.34 | 11.4 | 0.245 | 0.0232 | 2.2 |
| 34 | 2.38 | 11.4 | 0.280 | 0.0228 | 2.6 |
| 35 | 2.42 | 11.4 | 0.240 | 0.0264 | 1.9 |
| 36 | 2.46 | 11.4 | 0.251 | 0.0244 | 2.3 |
| 37 | 2.51 | 11.4 | 0.247 | 0.0254 | 1.8 |
| 38 | 2.57 | 11.4 | 0.269 | 0.0262 | 2.2 |
| 39 | 2.62 | 11.4 | 0.310 | 0.0237 | 3.3 |
| 40 | 2.67 | 11.4 | 0.311 | 0.0254 | 2.9 |
| 41 | 2.73 | 11.4 | 0.209 | 0.0234 | 1.5 |
| 42 | 2.76 | 11.4 | 0.196 | 0.0234 | 1.3 |
| 43 | 2.82 | 11.4 | 0.241 | 0.0272 | 1.7 |
| 44 | 2.87 | 11.4 | 0.225 | 0.0291 | 1.4 |
| 45 | 2.92 | 11.3 | 0.252 | 0.0306 | 1.5 |
| 46 | 2.99 | 11.3 | 0.260 | 0.0335 | 1.5 |
| 47 | 3.04 | 11.3 | 0.154 | 0.0366 | 0.5 |
| 48 | 3.09 | 11.3 | 0.318 | 0.0357 | 2.8 |
| 49 | 3.14 | 11.3 | 0.357 | 0.0344 | 3.3 |
| 50 | 3.22 | 11.3 | 0.211 | 0.0314 | 1.2 |
| 51 | 3.29 | 11.3 | 0.210 | 0.0354 | 1.3 |
| 52 | 3.38 | 11.3 | 0.251 | 0.0317 | 1.5 |
| 53 | 3.44 | 11.3 | 0.196 | 0.0336 | 1.1 |
| 54 | 3.54 | 11.2 | 0.389 | 0.0313 | 5.0 |
| 55 | 3.62 | 11.2 | 0.296 | 0.0347 | 2.4 |
| 56 | 3.70 | 11.2 | 0.221 | 0.0309 | 1.2 |
| 57 | 3.82 | 11.2 | 0.160 | 0.0392 | 0.5 |
| 58 | 3.93 | 11.2 | 0.265 | 0.0354 | 1.5 |
| 59 | 4.04 | 11.2 | 0.155 | 0.0399 | 0.6 |
| 60 | 4.09 | 11.1 | 0.129 | 0.0461 | 0.4 |
| 61 | 4.18 | 11.1 | 0.221 | 0.0349 | 1.5 |
| 62 | 4.26 | 11.1 | 0.146 | 0.0386 | 0.4 |
| 63 | 4.46 | 11.1 | 0.262 | 0.0380 | 1.6 |
| 64 | 4.54 | 11.1 | 0.287 | 0.0387 | 2.4 |
| 65 | 4.79 | 11.0 | 0.434 | 0.0402 | 3.7 |
| 66 | 5.06 | 10.9 | 0.308 | 0.0533 | 1.5 |
| 67 | 5.17 | 10.9 | 0.277 | 0.0705 | 4.1 |
| 68 | 5.24 | 10.9 | 0.064 | 0.0575 | 0.1 |
| 69 | 5.41 | 10.9 | 0.218 | 0.0623 | 1.2 |
| 70 | 5.50 | 10.8 | 0.380 | 0.0445 | 2.9 |
| 71 | 5.61 | 10.8 | 0.043 | 0.1237 | 0.0 |
| 72 | 5.83 | 10.8 | 0.314 | 0.0655 | 2.1 |
| 73 | 5.97 | 10.7 | 0.071 | 0.1540 | 0.0 |
| 74 | 6.07 | 10.7 | 0.070 | 0.0902 | 0.0 |
| 75 | 6.10 | 10.7 | 0.161 | 0.0845 | 0.7 |
| 76 | 6.15 | 10.7 | 0.102 | 0.0946 | 0.2 |
| 77 | 6.29 | 10.6 | 0.087 | 0.1351 | 0.0 |
| 78 | 6.34 | 10.6 | 0.096 | 0.0947 | 0.1 |
| 79 | 6.38 | 10.6 | 0.065 | 0.1321 | 0.0 |
| 80 | 6.43 | 10.6 | 0.099 | 0.0910 | 0.1 |
| 81 | 6.51 | 10.6 | 0.095 | 0.0725 | 0.1 |
| 82 | 6.67 | 10.5 | 0.110 | 0.0889 | 0.1 |
| 83 | 6.74 | 10.5 | 0.076 | 0.1126 | 0.1 |
| 84 | 6.85 | 10.5 | 0.121 | 0.0830 | 0.2 |
| 85 | 6.96 | 10.4 | 0.094 | 0.0654 | 0.1 |
| 86 | 7.00 | 10.4 | 0.078 | 0.0724 | 0.1 |
| 87 | 7.03 | 10.4 | 0.050 | 0.2700 | 0.0 |
| 88 | 7.07 | 10.4 | 0.162 | 0.0723 | 0.7 |
| 89 | 7.14 | 10.4 | 0.065 | 0.1335 | 0.0 |
| 90 | 7.19 | 10.4 | 0.044 | 0.1413 | 0.0 |
| 91 | 7.21 | 10.4 | 0.019 | the rule fails | 0.0 |
| 92 | 7.27 | 10.3 | 0.160 | 0.1389 | 0.6 |
| 93 | 7.50 | 10.3 | 0.519 | 0.1240 | 9.7 |
| 94 | 7.56 | 10.2 | 0.080 | 0.1212 | 0.0 |
| 95 | 7.64 | 10.2 | 0.049 | 0.2121 | 0.0 |
| 96 | 7.79 | 10.2 | 0.240 | 0.1571 | 0.6 |
| 97 | 7.85 | 10.1 | 0.206 | 0.1249 | 0.3 |
| 98 | 7.90 | 10.1 | 0.209 | 0.1641 | 0.2 |
| 99 | 7.95 | 10.1 | 0.243 | 0.1373 | 0.7 |
| 100 | 8.07 | 10.1 | 0.181 | 0.1078 | 0.3 |
| 101 | 8.13 | 10.1 | 0.286 | 0.0810 | 1.6 |
| 102 | 8.58 | 9.9 | 0.060 | 0.0944 | 0.0 |
| 103 | 8.81 | 9.8 | 0.403 | 0.0571 | 2.0 |
| 104 | 9.09 | 9.7 | 0.114 | 0.0866 | 0.1 |
| 105 | 9.37 | 9.6 | 0.209 | 0.0524 | 0.6 |
| 106 | 9.63 | 9.5 | 0.206 | 0.0555 | 0.6 |
| 107 | 10.90 | 9.0 | 0.200 | 0.2025 | 0.1 |
| 108 | 10.94 | 9.0 | 0.197 | 0.1896 | 0.1 |
| 109 | 11.17 | 8.9 | 0.086 | 0.3659 | 0.0 |
| 110 | 11.50 | 8.8 | 0.148 | 0.1617 | 0.2 |
| 111 | 11.86 | 8.6 | 0.131 | 0.1591 | 0.1 |
| 112 | 12.07 | 8.5 | 0.412 | 0.1362 | 1.7 |
| 113 | 12.24 | 8.5 | 0.536 | 0.1842 | 4.3 |
| 114 | 12.46 | 8.4 | 0.200 | 0.1875 | 0.2 |
| 115 | 12.61 | 8.3 | 0.452 | 0.2337 | 1.7 |
| 116 | 12.75 | 8.3 | 0.531 | 0.1565 | 3.1 |
| 117 | 13.08 | 8.1 | 0.277 | 0.1467 | 0.6 |
| 118 | 13.26 | 8.0 | 0.181 | 0.2135 | 0.2 |
| 119 | 13.32 | 8.0 | 0.218 | 0.2662 | 0.6 |
| 120 | 13.65 | 7.9 | 0.347 | 0.1315 | 0.9 |
| 121 | 14.02 | 7.7 | 0.433 | 0.1653 | 1.1 |
| 122 | 14.15 | 7.7 | 0.267 | 0.2136 | 0.3 |
| 123 | 14.32 | 7.6 | 0.342 | 0.2287 | 0.4 |
| 124 | 14.47 | 7.5 | 0.353 | 0.1560 | 0.9 |
| 125 | 14.61 | 7.5 | 0.159 | 0.1773 | 0.1 |
| 126 | 14.84 | 7.4 | 0.130 | 0.3734 | 0.0 |
| 127 | 14.97 | 7.3 | 0.282 | 0.1731 | 0.3 |
| 128 | 15.21 | 7.2 | 0.438 | 0.1316 | 0.9 |
| 129 | 15.51 | 7.1 | 0.691 | 0.1372 | 1.7 |
| 130 | 20.05 | 5.2 | 1.154 | 0.2182 | 2.3 |
| 131 | 21.04 | 4.8 | 0.072 | the rule fails | 0.0 |
| 132 | 22.16 | 4.4 | 1.350 | 0.2938 | 2.0 |
| 133 | 29.58 | 2.3 | 0.233 | 0.5378 | 0.0 |
| 134 | 30.02 | 2.2 | 0.591 | 0.3191 | 0.3 |
| 135 | 30.78 | 2.1 | 0.547 | 0.2296 | 0.2 |

The heat capacity comes to 1.37 MJ/(m³ K), and the last column to 1.05 W/(m K). The mean mode moves at 0.30 km/s and has a width of 0.081 THz, against a mean spacing between branches of 31.05/135 = 0.23 THz. Weighted by the particle conductivity, the median speed is 1.20 km/s, the median lifetime 19 ps and the median mean free path 22 nm.

#### The conductivity

Conductivities are in W/(m K). x, y and z are the Cartesian axes in which the conventional cell's unit vectors are a = (1.000, 0.000, 0.000), b = (−0.140, 0.990, −0.001), c = (−0.028, −0.406, 0.914).

| T (K) | xx | yy | zz | yz | xz | xy | Mean as particles | Mean between branches | Mean in total | Width ÷ frequency, capped at 100%, mean by heat capacity |
| --- | --- | --- | --- | --- | --- | --- | --- | --- | --- | --- |
| 50 | 8.065 | 7.555 | 3.012 | 2.911 | −0.350 | −0.424 | 6.180 | 0.030 | 6.210 | 0.1% |
| 100 | 4.124 | 3.728 | 1.444 | 1.440 | −0.155 | −0.185 | 3.031 | 0.068 | 3.099 | 0.3% |
| 150 | 2.887 | 2.542 | 0.974 | 0.980 | −0.101 | −0.120 | 2.038 | 0.096 | 2.134 | 0.4% |
| 200 | 2.268 | 1.972 | 0.750 | 0.759 | −0.075 | −0.088 | 1.544 | 0.119 | 1.663 | 0.5% |
| 300 | 1.636 | 1.426 | 0.533 | 0.546 | −0.049 | −0.058 | 1.045 | 0.153 | 1.198 | 0.8% |
| 400 | 1.311 | 1.166 | 0.430 | 0.445 | −0.036 | −0.043 | 0.792 | 0.177 | 0.969 | 1.1% |
| 500 | 1.112 | 1.018 | 0.370 | 0.386 | −0.029 | −0.034 | 0.638 | 0.196 | 0.833 | 1.3% |
| 600 | 0.977 | 0.923 | 0.332 | 0.349 | −0.024 | −0.028 | 0.534 | 0.210 | 0.744 | 1.6% |
| 750 | 0.841 | 0.832 | 0.296 | 0.313 | −0.019 | −0.023 | 0.429 | 0.227 | 0.656 | 2.0% |
| 900 | 0.749 | 0.774 | 0.274 | 0.290 | −0.015 | −0.019 | 0.359 | 0.240 | 0.599 | 2.4% |

At 300 K the principal values are 0.274, 1.58 and 1.74, and the terms between branches give 13% of the mean. From 300 to 600 K the mean goes as T to the power −0.69, where particles with a classical heat capacity would give −1. The value at 50 K hangs on few modes, and is the least sure.

With the heat capacity C, the mean conductivity gives the diffusivity κ/C, which sets how fast a change of temperature spreads, and the effusivity √(κC), which sets how much heat a surface takes up.

| T (K) | κ (W/(m K)) | C (MJ/(m³ K)) | Diffusivity (mm²/s) | Effusivity (W √s/(m² K)) |
| --- | --- | --- | --- | --- |
| 100 | 3.10 | 0.885 | 3.50 | 1660 |
| 300 | 1.20 | 1.37 | 0.873 | 1280 |
| 600 | 0.744 | 1.50 | 0.496 | 1060 |

#### Which phonons carry it

| Frequency (THz) | Particle conductivity at 300 K (mW/(m K)) |
| --- | --- |
| 0.00 to 1.55 | 843.4 |
| 1.55 to 3.10 | 114.5 |
| 3.10 to 4.65 | 27.2 |
| 4.65 to 6.20 | 16.6 |
| 6.20 to 7.75 | 12.1 |
| 7.75 to 9.30 | 6.0 |
| 9.30 to 10.85 | 1.0 |
| 10.85 to 12.40 | 6.7 |
| 12.40 to 13.95 | 7.9 |
| 13.95 to 15.50 | 4.3 |
| 15.50 to 17.05 | 0.9 |
| 17.05 to 18.60 | 0.0 |
| 18.60 to 20.15 | 1.6 |
| 20.15 to 21.70 | 1.7 |
| 21.70 to 23.25 | 1.0 |
| 23.25 to 24.80 | 0.0 |
| 24.80 to 26.35 | 0.0 |
| 26.35 to 27.90 | 0.0 |
| 27.90 to 29.45 | 0.0 |
| 29.45 to 31.00 | 0.5 |

| Mean free path up to (nm) | Share of the particle conductivity |
| --- | --- |
| 0.48 | 0.4% |
| 0.96 | 1.4% |
| 1.9 | 4.7% |
| 3.9 | 11.8% |
| 7.7 | 20.4% |
| 15 | 38.4% |
| 31 | 60.0% |
| 62 | 81.0% |
| 124 | 89.5% |

Walls a distance L apart add a rate of about v/L to each mode. This is the mean conductivity with them, taking the terms between branches as unchanged, beside that of an isotopically pure crystal.

| T (K) | Large crystal | L = 10 nm | L = 30 nm | L = 100 nm | L = 1,000 nm | No isotopes |
| --- | --- | --- | --- | --- | --- | --- |
| 100 | 3.10 | 0.574 | 1.05 | 1.73 | 2.77 | 3.29 |
| 300 | 1.20 | 0.530 | 0.742 | 0.956 | 1.16 | 1.23 |
| 600 | 0.744 | 0.476 | 0.581 | 0.669 | 0.734 | 0.755 |

#### Convergence

At 300 K, as means over directions in W/(m K):

| Run | Wave vectors | Range of the constants (Å) | As particles | Between branches | Total |
| --- | --- | --- | --- | --- | --- |
| Main | 90 | 6.75 | 1.045 | 0.153 | 1.198 |
| Coarser mesh | 48 | 6.75 | 0.821 | 0.157 | 0.977 |
| Coarser mesh and shorter range | 48 | 5.54 | 0.946 | 0.150 | 1.096 |

The runs' differences give an error bar on the mean at 300 K. Where the finer mesh gives more, what a mesh misses is taken to go as its spacing.

| Source | Arithmetic | Change (W/(m K)) |
| --- | --- | --- |
| Mesh, carried on to an endless one | (1.198 − 0.977)/(∛(90/48) − 1) | 0.948 |
| Range of the constants | 1.096 − 0.977 | 0.119 |

The root of the sum of their squares is 0.955 W/(m K).

A finite mesh misses the longest sound waves, and relaxation times treat collisions that keep the crystal momentum as if they resisted the flow. Both tend to make the value too low, and leaving out four-phonon scattering and defects makes it too high.

### The polymorph's values

| T (K) | Mean over directions (W/(m K)) | Share from coherence between branches | Spread among orderings |
| --- | --- | --- | --- |
| 100 | 3.14 | 2% | 0.020 |
| 200 | 1.69 | 7% | 0.011 |
| 300 | 1.22 | 13% | 0.0081 |
| 600 | 0.755 | 29% | 0.0048 |
| 900 | 0.607 | 40% | 0.0033 |

At 300 K the mean is 1.2 ± 1.0 W/(m K). That bar is the mean's alone, and covers the mesh and the range of the third-order constants, but those constants weren't tested against DFT for ordering F1-80 or ordering F1-1. It doesn't cover the harmonic supercell's size, four-phonon scattering, the shift of frequencies with temperature or defects, which may matter more.

At 300 K ordering F1-80 conducts 1.61, 1.41 and 0.354 W/(m K) along its conventional axes a, b and c. Half of its particle part comes from mean free paths under 22 nm, and grains of 30 nm would bring the average over the orderings down to 0.760 W/(m K).

The error bar is the weighted mean of the orderings' own, which are 0.964 for ordering F1-80 and 0.955 for ordering F1-1. In ordering F1-80 a coarser mesh changes the value at 300 K by −18%, so it isn't converged to better than that. In ordering F1-1 a coarser mesh changes the value at 300 K by −18%, so it isn't converged to better than that. No separate long-range electric term is added to the phonons, so the splitting of longitudinal from transverse optical modes is missing at Γ and rough near it. The values are for a perfect crystal, and assume that the phase survives at each temperature.



## Powder patterns and thermal motion of polymorph F1

DFT here is VASP in r²SCAN+rVV10.

The phonons here are calculated in the learned interatomic potential that was used for the structure search.

A powder pattern is how a laboratory would recognise the phase. The lines' places follow from the cell by Bragg's law, λ = 2d sin θ, and their strengths from the structure factor F = Σ f·exp(−2π² g·U·g)·exp(2πi g·r), summed over the atoms. Here g is the reciprocal vector of length 1/d, r an atom's place, U its tensor of mean square displacements, and f its scattering strength. For X-rays f starts at the atomic number and falls with sin θ/λ, and for neutrons it's a fixed length, which doesn't grow with the atomic number. Both come from standard tables for neutral, natural atoms. The wavelength is set to λ = 1.5406 Å (copper Kα₁) throughout.

Polymorph F1 is an ensemble of orderings. Patterns were simulated for ordering F1-80 (P1, 45 atoms) and ordering F1-1 (P1, 45 atoms), which stand for 83% and 16% of its weight at 300 K, each for itself and for any uncalculated orderings that are assigned to it. The drawn pattern is their sum with those weights. Each is a periodic ordering, so disorder within a crystal isn't included.

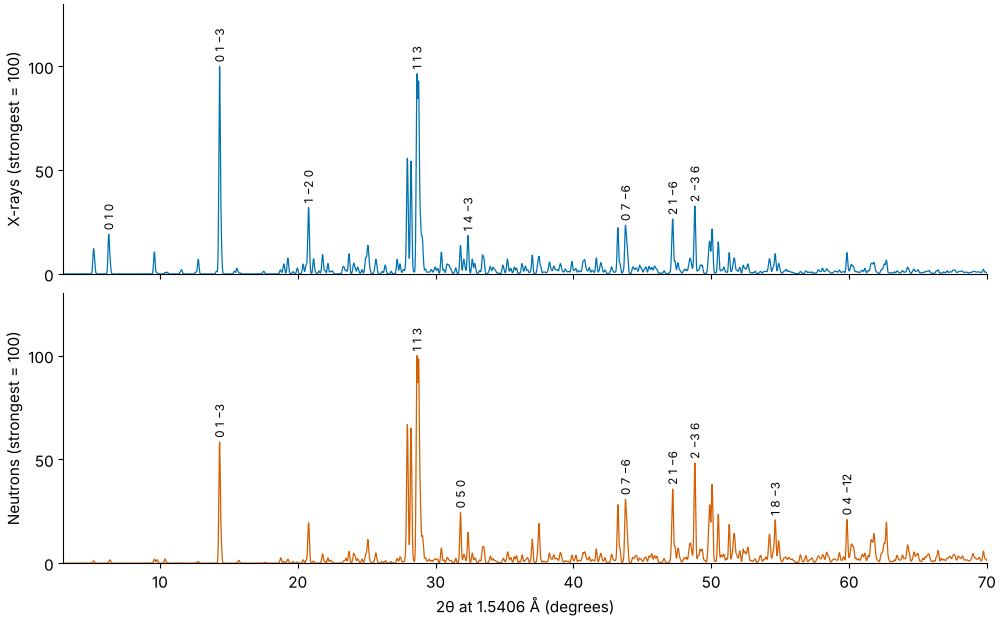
The calculated powder pattern of ordering F1-80 and ordering F1-1, added by their weights as separate crystallites, for X-rays (top) and neutrons (bottom). Lines are given a full width of 0.12°, and some strong peaks are labelled, in the conventional cell of ordering F1-80, by the reflection that adds the most at their top.

### Ordering F1-80

DFT's static cell, in P1, has a = 4.766, b = 15.423 and c = 18.436 Å, with α = 112.5°, β = 91.8° and γ = 98.3°. The thermal strain comes from the learned potential's phonons in twelve strained cells. To first order it is the elastic compliance times Σ E·γ/V, where E is a mode's energy with its zero-point part, γ its Grüneisen tensor and V the volume. At 300 K that gives 0.59%, 0.17% and 0.57% along a, b and c. The cell then has a = 4.794, b = 15.450 and c = 18.541 Å, with α = 112.6°, β = 91.9° and γ = 98.4°, which is 1.3% larger in volume. The fractional coordinates are left as DFT's.

#### Thermal motion

An atom of mass m has U = Σ E·e·e*/(m·ω²), averaged over the mesh's wave vectors and summed over the branches, where E is a mode's energy with its zero-point part and e the atom's part of its eigenvector. These come from the learned potential's harmonic phonons, on a mesh of 16×6×4. A finite mesh misses a little of the longest waves' motion. At 300 K the distinct sites have the following, in Å², with B = 8π²U for the mean.

| Element and Wyckoff letter | x | y | z | Least U | Middle | Greatest | Mean U | B |
| --- | --- | --- | --- | --- | --- | --- | --- | --- |
| Sn a | 0.7461 | 0.0036 | 0.6547 | 0.0112 | 0.0214 | 0.0266 | 0.0197 | 1.56 |
| Se a | 0.5231 | 0.9464 | 0.8858 | 0.0144 | 0.0193 | 0.0248 | 0.0195 | 1.54 |
| Se a | 0.9708 | 0.8900 | 0.6997 | 0.0160 | 0.0192 | 0.0303 | 0.0218 | 1.72 |
| Sn a | 0.1752 | 0.8498 | 0.9434 | 0.0109 | 0.0169 | 0.0213 | 0.0164 | 1.29 |
| Se a | 0.8480 | 0.7288 | 0.8242 | 0.0161 | 0.0174 | 0.0275 | 0.0203 | 1.61 |
| Se a | 0.2976 | 0.6868 | 0.6515 | 0.0131 | 0.0204 | 0.0216 | 0.0183 | 1.45 |
| Sn a | 0.0454 | 0.6124 | 0.8718 | 0.0113 | 0.0197 | 0.0231 | 0.0180 | 1.42 |
| Se a | 0.2707 | 0.5070 | 0.7530 | 0.0143 | 0.0195 | 0.0274 | 0.0204 | 1.61 |
| Se a | 0.7346 | 0.4931 | 0.5952 | 0.0141 | 0.0182 | 0.0190 | 0.0171 | 1.35 |
| Si a | 0.3979 | 0.4191 | 0.4891 | 0.0110 | 0.0134 | 0.0197 | 0.0147 | 1.16 |
| Se a | 0.6386 | 0.3135 | 0.6966 | 0.0141 | 0.0174 | 0.0252 | 0.0189 | 1.49 |
| Se a | 0.1206 | 0.3044 | 0.5174 | 0.0131 | 0.0176 | 0.0291 | 0.0199 | 1.57 |
| Sn a | 0.3255 | 0.1993 | 0.3956 | 0.0111 | 0.0207 | 0.0259 | 0.0192 | 1.52 |
| Se a | 0.0709 | 0.1187 | 0.6114 | 0.0156 | 0.0214 | 0.0324 | 0.0231 | 1.83 |
| Se a | 0.5636 | 0.0837 | 0.4358 | 0.0147 | 0.0236 | 0.0259 | 0.0214 | 1.69 |
| Si a | 0.7374 | 0.9966 | 0.3214 | 0.0113 | 0.0178 | 0.0222 | 0.0171 | 1.35 |
| Se a | 0.4499 | 0.8798 | 0.5303 | 0.0183 | 0.0205 | 0.0316 | 0.0235 | 1.85 |
| Se a | 0.9403 | 0.8935 | 0.3596 | 0.0152 | 0.0173 | 0.0255 | 0.0193 | 1.53 |
| Sn a | 0.6441 | 0.7659 | 0.5823 | 0.0114 | 0.0185 | 0.0244 | 0.0181 | 1.43 |
| Se a | 0.8479 | 0.6428 | 0.4668 | 0.0152 | 0.0186 | 0.0280 | 0.0206 | 1.62 |
| Se a | 0.3730 | 0.6995 | 0.3128 | 0.0144 | 0.0209 | 0.0260 | 0.0204 | 1.61 |
| Si a | 0.0391 | 0.5746 | 0.5420 | 0.0115 | 0.0135 | 0.0204 | 0.0151 | 1.19 |
| O a | 0.2238 | 0.5004 | 0.4825 | 0.0125 | 0.0173 | 0.0240 | 0.0179 | 1.42 |
| Se a | 0.7265 | 0.4685 | 0.2386 | 0.0141 | 0.0209 | 0.0287 | 0.0212 | 1.67 |
| Si a | 0.4397 | 0.3780 | 0.1253 | 0.0113 | 0.0164 | 0.0223 | 0.0167 | 1.32 |
| Se a | 0.5716 | 0.3436 | 0.3719 | 0.0161 | 0.0175 | 0.0301 | 0.0212 | 1.67 |
| Se a | 0.1945 | 0.2676 | 0.1656 | 0.0141 | 0.0164 | 0.0294 | 0.0200 | 1.58 |
| Si a | 0.3353 | 0.1709 | 0.0502 | 0.0104 | 0.0109 | 0.0242 | 0.0151 | 1.19 |
| Se a | 0.9902 | 0.0956 | 0.2719 | 0.0145 | 0.0209 | 0.0408 | 0.0254 | 2.01 |
| O a | 0.5531 | 0.1019 | 0.0598 | 0.0106 | 0.0165 | 0.0311 | 0.0194 | 1.53 |
| Si a | 0.7701 | 0.0382 | 0.0043 | 0.0105 | 0.0110 | 0.0245 | 0.0153 | 1.21 |
| Se a | 0.4425 | 0.8907 | 0.2144 | 0.0138 | 0.0178 | 0.0250 | 0.0188 | 1.49 |
| Se a | 0.9268 | 0.9470 | 0.0632 | 0.0143 | 0.0191 | 0.0253 | 0.0196 | 1.55 |
| Si a | 0.6361 | 0.7870 | 0.2549 | 0.0113 | 0.0159 | 0.0221 | 0.0164 | 1.30 |
| Se a | 0.8111 | 0.6948 | 0.1426 | 0.0145 | 0.0202 | 0.0261 | 0.0203 | 1.60 |
| Se a | 0.3667 | 0.7326 | 0.9918 | 0.0166 | 0.0175 | 0.0289 | 0.0210 | 1.66 |
| Sn a | 0.0354 | 0.5843 | 0.1927 | 0.0115 | 0.0175 | 0.0242 | 0.0177 | 1.40 |
| Se a | 0.2329 | 0.4684 | 0.0731 | 0.0155 | 0.0217 | 0.0245 | 0.0206 | 1.63 |
| Se a | 0.7242 | 0.5015 | 0.9199 | 0.0158 | 0.0192 | 0.0304 | 0.0218 | 1.72 |
| Si a | 0.4517 | 0.4117 | 0.8041 | 0.0115 | 0.0166 | 0.0211 | 0.0164 | 1.29 |
| Se a | 0.5854 | 0.2782 | 0.0098 | 0.0159 | 0.0160 | 0.0284 | 0.0201 | 1.59 |
| Se a | 0.1615 | 0.3030 | 0.8360 | 0.0150 | 0.0180 | 0.0250 | 0.0193 | 1.53 |
| Si a | 0.3453 | 0.2048 | 0.7278 | 0.0112 | 0.0179 | 0.0220 | 0.0170 | 1.34 |
| O a | 0.0494 | 0.1051 | 0.9922 | 0.0108 | 0.0165 | 0.0298 | 0.0190 | 1.50 |
| Se a | 0.5258 | 0.1071 | 0.7763 | 0.0135 | 0.0236 | 0.0285 | 0.0219 | 1.73 |

| T (K) | Mean U of Sn | Mean U of Se | Mean U of Si | Mean U of O |
| --- | --- | --- | --- | --- |
| 0 | 0.0018 | 0.0024 | 0.0025 | 0.0038 |
| 100 | 0.0063 | 0.0073 | 0.0062 | 0.0077 |
| 200 | 0.0122 | 0.0139 | 0.0110 | 0.0131 |
| 300 | 0.0182 | 0.0206 | 0.0160 | 0.0188 |
| 400 | 0.0242 | 0.0273 | 0.0211 | 0.0247 |
| 600 | 0.0362 | 0.0409 | 0.0313 | 0.0365 |
| 900 | 0.0543 | 0.0613 | 0.0468 | 0.0544 |

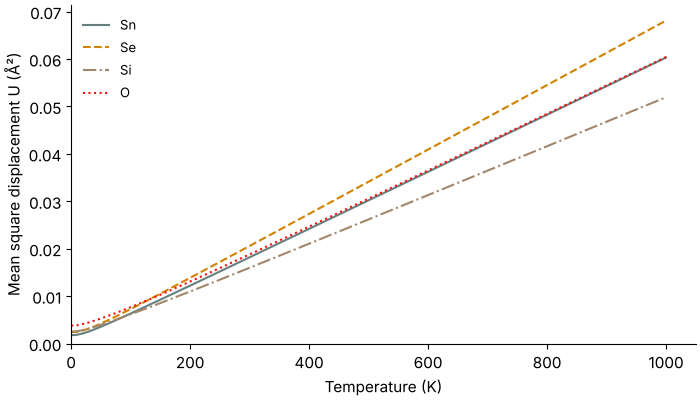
The harmonic mean square displacement along one direction in ordering F1-80, averaged over directions and over each element's atoms. What remains at 0 K is zero-point motion.

#### The strongest X-ray line, worked through

For 0 1 −3, d = 6.1765 Å, so 2θ = 14.33° and sin θ/λ = 0.0810 per Å. Each element's sum is over its atoms in the calculated cell of 45, and holds their phases and thermal factors.

| Element | f (electrons) | Sum, real part | Imaginary part |
| --- | --- | --- | --- |
| Sn | 47.45 | 5.877 | 0.580 |
| Se | 32.25 | 0.517 | −0.878 |
| Si | 12.67 | 8.743 | 0.153 |
| O | 7.49 | 2.484 | 0.573 |

Adding f times each sum gives |F| = 424.9 electrons. The line's strength is |F|² times the number of equivalent reflections, 2, times the Lorentz and polarisation factor (1 + cos²2θ)/(sin²θ·cos θ) = 125.6. Neutrons have the same form without the factor 1 + cos²2θ.

#### Lines

From 2θ = 3.1° to 70°, 361 distinct reflections reach 1% of the strongest for X-rays or for neutrons. These are the 150 strongest. Reflections that overlap are listed apart.

| h k l | d (Å) | 2θ (°) | Equivalents | X-ray F (electrons) | X-ray strength (strongest = 100) | Neutron F (fm) | Neutron strength (strongest = 100) |
| --- | --- | --- | --- | --- | --- | --- | --- |
| 0 0 1 | 17.0386 | 5.18 | 2 | 51.0 | 11.2 | 4.6 | 1.5 |
| 0 1 0 | 14.0550 | 6.28 | 2 | 71.5 | 14.9 | 1.0 | 0.0 |
| 0 1 −1 | 13.8365 | 6.38 | 2 | 42.0 | 5.0 | 6.3 | 1.8 |
| 0 1 1 | 9.2096 | 9.60 | 2 | 93.1 | 10.8 | 11.4 | 2.6 |
| 0 0 2 | 8.5193 | 10.38 | 2 | 26.7 | 0.8 | 12.3 | 2.6 |
| 0 2 −2 | 6.9183 | 12.79 | 2 | 100.9 | 7.1 | 9.2 | 1.0 |
| 0 1 −3 | 6.1765 | 14.33 | 2 | 424.9 | 100.0 | 91.4 | 75.4 |
| 0 0 3 | 5.6795 | 15.59 | 2 | 75.2 | 2.6 | 4.2 | 0.1 |
| 1 0 −1 | 4.6674 | 19.00 | 2 | 105.9 | 3.5 | 7.2 | 0.3 |
| 1 −1 1 | 4.5963 | 19.30 | 2 | 144.4 | 6.3 | 20.1 | 2.0 |
| 1 0 1 | 4.4407 | 19.98 | 2 | 97.2 | 2.6 | 10.0 | 0.5 |
| 1 1 −1 | 4.3505 | 20.40 | 2 | 133.3 | 4.8 | 21.6 | 2.1 |
| 1 0 −2 | 4.3100 | 20.59 | 2 | 99.7 | 2.6 | 2.5 | 0.0 |
| 1 −2 0 | 4.2716 | 20.78 | 2 | 280.7 | 20.4 | 60.1 | 15.7 |
| 1 1 0 | 4.2610 | 20.83 | 2 | 187.9 | 9.1 | 42.4 | 7.8 |
| 1 −1 2 | 4.1963 | 21.16 | 2 | 159.0 | 6.3 | 13.4 | 0.8 |
| 1 −2 2 | 4.0738 | 21.80 | 2 | 115.3 | 3.1 | 21.8 | 1.9 |
| −1 1 2 | 4.0720 | 21.81 | 2 | 163.7 | 6.3 | 30.9 | 3.8 |
| −1 2 1 | 4.0028 | 22.19 | 2 | 150.7 | 5.1 | 29.4 | 3.3 |
| 0 4 −2 | 3.8206 | 23.26 | 2 | 111.6 | 2.5 | 6.9 | 0.2 |
| 1 2 −1 | 3.7826 | 23.50 | 2 | 92.0 | 1.7 | 29.4 | 3.0 |
| 1 2 −2 | 3.7462 | 23.73 | 2 | 205.2 | 8.2 | 41.6 | 5.8 |
| 1 −1 3 | 3.6978 | 24.05 | 2 | 102.3 | 2.0 | 27.7 | 2.5 |
| 1 −3 2 | 3.6799 | 24.17 | 2 | 116.9 | 2.6 | 34.3 | 3.8 |
| −1 2 2 | 3.6059 | 24.67 | 2 | 105.9 | 2.0 | 28.7 | 2.6 |
| −1 1 3 | 3.5712 | 24.91 | 2 | 173.9 | 5.3 | 32.0 | 3.1 |
| 1 2 −3 | 3.5465 | 25.09 | 2 | 262.2 | 12.0 | 66.6 | 13.4 |
| 1 0 3 | 3.4695 | 25.66 | 2 | 191.8 | 6.1 | 44.5 | 5.7 |
| 1 1 −4 | 3.3817 | 26.33 | 2 | 138.1 | 3.0 | 14.5 | 0.6 |
| 1 −2 4 | 3.2745 | 27.21 | 2 | 212.3 | 6.6 | 32.0 | 2.7 |
| 1 2 −4 | 3.2505 | 27.42 | 2 | 180.5 | 4.7 | 35.9 | 3.3 |
| 0 4 1 | 3.2014 | 27.85 | 2 | 144.6 | 2.9 | 41.1 | 4.2 |
| −1 2 3 | 3.1896 | 27.95 | 2 | 612.8 | 52.1 | 181.2 | 80.8 |
| 1 3 −3 | 3.1604 | 28.21 | 2 | 604.6 | 49.7 | 178.4 | 76.9 |
| 1 1 3 | 3.1138 | 28.65 | 2 | 732.8 | 70.7 | 204.8 | 98.5 |
| −1 1 4 | 3.1098 | 28.68 | 2 | 322.8 | 13.7 | 73.7 | 12.7 |
| 1 −4 3 | 3.1000 | 28.78 | 2 | 750.2 | 73.3 | 207.2 | 100.0 |
| 0 2 −6 | 3.0883 | 28.89 | 2 | 374.3 | 18.1 | 120.6 | 33.6 |
| 1 −4 0 | 3.0825 | 28.94 | 2 | 236.0 | 7.2 | 41.7 | 4.0 |
| 1 3 0 | 3.0732 | 29.03 | 2 | 291.2 | 10.8 | 63.8 | 9.3 |
| 0 3 3 | 3.0699 | 29.06 | 2 | 153.5 | 3.0 | 38.3 | 3.4 |
| 1 1 −5 | 2.9780 | 29.98 | 2 | 163.9 | 3.2 | 31.3 | 2.1 |
| 0 5 −4 | 2.9361 | 30.42 | 2 | 297.4 | 10.2 | 65.8 | 9.1 |
| 1 0 −5 | 2.8994 | 30.81 | 2 | 172.9 | 3.4 | 32.0 | 2.1 |
| 1 −2 5 | 2.8855 | 30.97 | 2 | 182.5 | 3.7 | 28.1 | 1.6 |
| 0 5 0 | 2.8110 | 31.81 | 2 | 305.5 | 9.8 | 113.8 | 25.0 |
| −1 3 3 | 2.7918 | 32.03 | 2 | 241.8 | 6.1 | 47.0 | 4.2 |
| 1 3 −5 | 2.7658 | 32.34 | 2 | 172.8 | 3.0 | 37.4 | 2.6 |
| 1 4 −3 | 2.7644 | 32.36 | 2 | 364.4 | 13.5 | 90.4 | 15.3 |
| 1 2 3 | 2.7387 | 32.67 | 2 | 254.2 | 6.4 | 55.3 | 5.6 |
| 1 −5 3 | 2.7256 | 32.83 | 2 | 188.8 | 3.5 | 29.1 | 1.5 |
| 0 2 5 | 2.6803 | 33.40 | 2 | 294.4 | 8.2 | 69.5 | 8.5 |
| 0 3 4 | 2.6719 | 33.51 | 2 | 264.7 | 6.6 | 71.9 | 9.0 |
| 0 4 3 | 2.5701 | 34.88 | 2 | 191.6 | 3.2 | 33.9 | 1.9 |
| 0 6 −3 | 2.5471 | 35.21 | 2 | 250.0 | 5.3 | 48.8 | 3.8 |
| 0 6 −4 | 2.5114 | 35.72 | 2 | 196.2 | 3.1 | 49.8 | 3.9 |
| −1 3 4 | 2.5011 | 35.88 | 2 | 176.8 | 2.5 | 53.4 | 4.4 |
| −1 5 1 | 2.4761 | 36.25 | 2 | 193.6 | 3.0 | 25.8 | 1.0 |
| 1 −1 6 | 2.4731 | 36.30 | 2 | 182.5 | 2.6 | 53.9 | 4.4 |
| 1 4 1 | 2.4585 | 36.52 | 2 | 193.1 | 2.9 | 24.4 | 0.9 |
| 0 6 −5 | 2.4264 | 37.02 | 2 | 348.6 | 9.2 | 101.0 | 14.9 |
| 2 −1 0 | 2.3959 | 37.51 | 2 | 318.4 | 7.4 | 128.1 | 23.4 |
| 1 −6 2 | 2.3880 | 37.64 | 2 | 189.5 | 2.6 | 29.0 | 1.2 |
| 0 3 5 | 2.3510 | 38.25 | 2 | 255.6 | 4.6 | 64.4 | 5.7 |
| 1 1 −7 | 2.3309 | 38.59 | 2 | 156.7 | 1.7 | 43.6 | 2.6 |
| 0 6 −6 | 2.3061 | 39.03 | 2 | 184.3 | 2.3 | 48.6 | 3.1 |
| 2 0 −3 | 2.2586 | 39.88 | 2 | 241.6 | 3.7 | 42.5 | 2.3 |
| 1 −4 7 | 2.2422 | 40.19 | 2 | 160.1 | 1.6 | 55.6 | 3.9 |
| −1 2 6 | 2.2152 | 40.70 | 2 | 266.3 | 4.3 | 63.0 | 4.9 |
| 2 −2 3 | 2.2097 | 40.80 | 2 | 295.0 | 5.3 | 60.6 | 4.5 |
| 0 6 1 | 2.2066 | 40.86 | 2 | 191.3 | 2.2 | 52.2 | 3.3 |
| 1 5 −6 | 2.1913 | 41.16 | 2 | 222.4 | 3.0 | 55.1 | 3.6 |
| 0 6 −7 | 2.1662 | 41.66 | 2 | 291.5 | 4.9 | 69.3 | 5.7 |
| 1 1 6 | 2.1657 | 41.67 | 2 | 216.6 | 2.7 | 51.1 | 3.1 |
| 1 −6 6 | 2.1496 | 42.00 | 2 | 241.5 | 3.3 | 47.2 | 2.6 |
| 1 2 −8 | 2.1124 | 42.77 | 2 | 224.1 | 2.8 | 63.9 | 4.6 |
| 0 3 6 | 2.0912 | 43.23 | 2 | 636.8 | 21.7 | 179.8 | 35.7 |
| 0 7 −6 | 2.0666 | 43.77 | 2 | 630.8 | 20.7 | 179.8 | 34.9 |
| 0 2 7 | 2.0629 | 43.85 | 2 | 413.1 | 8.8 | 120.9 | 15.8 |
| 0 3 −9 | 2.0588 | 43.94 | 2 | 229.9 | 2.7 | 52.0 | 2.9 |
| 1 −2 8 | 2.0330 | 44.53 | 2 | 170.3 | 1.5 | 48.7 | 2.5 |
| 0 1 8 | 1.9929 | 45.48 | 2 | 218.6 | 2.3 | 51.4 | 2.7 |
| 1 −5 8 | 1.9842 | 45.69 | 2 | 187.0 | 1.7 | 63.4 | 4.0 |
| 0 7 −7 | 1.9766 | 45.87 | 2 | 207.1 | 2.0 | 53.4 | 2.8 |
| −2 5 1 | 1.9262 | 47.14 | 2 | 399.4 | 7.0 | 104.5 | 10.4 |
| 2 1 −6 | 1.9235 | 47.21 | 2 | 731.8 | 23.5 | 210.4 | 42.0 |
| 2 3 1 | 1.9103 | 47.56 | 2 | 260.7 | 2.9 | 62.1 | 3.6 |
| 2 0 −6 | 1.9083 | 47.61 | 2 | 217.9 | 2.0 | 59.2 | 3.3 |
| 1 6 1 | 1.8779 | 48.43 | 2 | 166.9 | 1.2 | 54.0 | 2.6 |
| 0 7 −8 | 1.8744 | 48.53 | 2 | 276.3 | 3.1 | 85.9 | 6.7 |
| 2 4 −1 | 1.8661 | 48.76 | 2 | 250.6 | 2.6 | 67.2 | 4.1 |
| 2 −3 6 | 1.8639 | 48.82 | 2 | 780.9 | 24.8 | 231.3 | 47.9 |
| 2 −6 1 | 1.8621 | 48.87 | 2 | 233.8 | 2.2 | 60.5 | 3.3 |
| 0 8 −6 | 1.8557 | 49.05 | 2 | 192.3 | 1.5 | 65.5 | 3.8 |
| 1 7 −2 | 1.8506 | 49.19 | 2 | 239.9 | 2.3 | 72.6 | 4.7 |
| 1 −8 2 | 1.8453 | 49.35 | 2 | 289.4 | 3.3 | 87.3 | 6.7 |
| 1 −5 9 | 1.8302 | 49.78 | 2 | 239.3 | 2.2 | 73.7 | 4.7 |
| 2 3 2 | 1.8287 | 49.82 | 2 | 222.7 | 1.9 | 58.4 | 3.0 |
| 2 −6 0 | 1.8262 | 49.90 | 2 | 560.8 | 12.2 | 183.3 | 29.0 |
| 2 4 0 | 1.8207 | 50.06 | 2 | 645.0 | 16.0 | 211.1 | 38.3 |
| 1 0 −9 | 1.8190 | 50.11 | 2 | 430.0 | 7.1 | 127.4 | 13.9 |
| 1 5 −9 | 1.8054 | 50.51 | 2 | 535.6 | 10.8 | 162.8 | 22.4 |
| 1 −8 1 | 1.8042 | 50.55 | 2 | 206.4 | 1.6 | 55.5 | 2.6 |
| 2 2 −7 | 1.7976 | 50.75 | 2 | 193.0 | 1.4 | 66.8 | 3.8 |
| −1 7 2 | 1.7909 | 50.95 | 2 | 246.2 | 2.2 | 64.6 | 3.5 |
| 0 1 9 | 1.7857 | 51.11 | 2 | 140.8 | 0.7 | 58.0 | 2.8 |
| 1 −1 9 | 1.7793 | 51.31 | 2 | 489.1 | 8.7 | 157.3 | 20.4 |
| 1 6 2 | 1.7789 | 51.32 | 2 | 171.1 | 1.1 | 57.5 | 2.7 |
| 1 −6 9 | 1.7691 | 51.62 | 2 | 356.3 | 4.5 | 117.3 | 11.2 |
| −2 5 3 | 1.7669 | 51.69 | 2 | 225.9 | 1.8 | 72.6 | 4.3 |
| −1 6 4 | 1.7664 | 51.71 | 2 | 273.8 | 2.7 | 87.0 | 6.2 |
| 2 5 −3 | 1.7545 | 52.09 | 2 | 249.6 | 2.2 | 80.2 | 5.2 |
| 1 5 4 | 1.7472 | 52.32 | 2 | 290.5 | 2.9 | 89.0 | 6.3 |
| 2 3 3 | 1.7384 | 52.60 | 2 | 213.7 | 1.6 | 68.3 | 3.7 |
| −1 1 9 | 1.7363 | 52.67 | 2 | 269.7 | 2.5 | 74.8 | 4.4 |
| 1 1 −10 | 1.7083 | 53.60 | 2 | 136.3 | 0.6 | 65.8 | 3.3 |
| −1 7 3 | 1.6913 | 54.19 | 2 | 321.7 | 3.3 | 105.0 | 8.3 |
| 1 8 −4 | 1.6891 | 54.26 | 2 | 213.4 | 1.5 | 59.6 | 2.7 |
| 1 −7 9 | 1.6888 | 54.27 | 2 | 291.3 | 2.7 | 72.1 | 3.9 |
| 1 8 −5 | 1.6835 | 54.46 | 2 | 213.6 | 1.4 | 60.7 | 2.8 |
| −1 8 1 | 1.6785 | 54.63 | 2 | 238.7 | 1.8 | 62.8 | 2.9 |
| 1 8 −3 | 1.6782 | 54.64 | 2 | 377.0 | 4.5 | 125.8 | 11.8 |
| 1 6 3 | 1.6776 | 54.67 | 2 | 245.4 | 1.9 | 96.0 | 6.9 |
| 1 −2 10 | 1.6722 | 54.86 | 2 | 217.0 | 1.5 | 69.5 | 3.6 |
| 1 −9 3 | 1.6711 | 54.90 | 2 | 183.4 | 1.0 | 79.7 | 4.7 |
| −2 7 1 | 1.6287 | 56.45 | 2 | 114.8 | 0.4 | 67.1 | 3.2 |
| 2 2 −9 | 1.5872 | 58.07 | 2 | 251.8 | 1.7 | 68.2 | 3.1 |
| −2 3 7 | 1.5848 | 58.16 | 2 | 132.7 | 0.5 | 65.6 | 2.9 |
| 2 6 −6 | 1.5802 | 58.35 | 2 | 181.5 | 0.9 | 71.2 | 3.4 |
| 2 2 6 | 1.5569 | 59.31 | 2 | 201.6 | 1.1 | 78.3 | 4.0 |
| 2 −8 6 | 1.5500 | 59.60 | 2 | 153.1 | 0.6 | 62.2 | 2.5 |
| 0 4 −12 | 1.5441 | 59.85 | 2 | 618.2 | 9.8 | 196.1 | 24.8 |
| 0 3 −12 | 1.5369 | 60.16 | 2 | 231.1 | 1.4 | 68.0 | 3.0 |
| 3 −4 2 | 1.5342 | 60.28 | 2 | 228.5 | 1.3 | 65.3 | 2.7 |
| 1 −10 3 | 1.5088 | 61.40 | 2 | 212.7 | 1.1 | 65.3 | 2.7 |
| −3 3 3 | 1.5044 | 61.60 | 2 | 373.1 | 3.3 | 129.6 | 10.4 |
| 0 9 1 | 1.5024 | 61.69 | 2 | 380.9 | 3.5 | 113.2 | 7.9 |
| 3 2 −3 | 1.4997 | 61.81 | 2 | 429.5 | 4.4 | 155.3 | 14.8 |
| 0 10 −2 | 1.4836 | 62.56 | 2 | 296.6 | 2.0 | 86.2 | 4.5 |
| 3 0 3 | 1.4802 | 62.72 | 2 | 394.2 | 3.6 | 151.4 | 13.8 |
| 3 −5 3 | 1.4802 | 62.72 | 2 | 300.0 | 2.1 | 124.3 | 9.3 |
| 1 9 −8 | 1.4648 | 63.46 | 2 | 187.5 | 0.8 | 76.6 | 3.5 |
| −3 4 3 | 1.4560 | 63.88 | 2 | 216.4 | 1.0 | 67.0 | 2.6 |
| 1 −10 8 | 1.4486 | 64.25 | 2 | 225.1 | 1.1 | 90.6 | 4.8 |
| 0 10 −1 | 1.4482 | 64.27 | 2 | 265.5 | 1.5 | 86.3 | 4.3 |
| −1 8 4 | 1.4461 | 64.37 | 2 | 185.9 | 0.8 | 74.0 | 3.2 |
| 0 9 2 | 1.4390 | 64.73 | 2 | 248.2 | 1.3 | 81.8 | 3.8 |
| 1 7 4 | 1.4350 | 64.93 | 2 | 147.9 | 0.5 | 65.6 | 2.5 |
| −3 1 6 | 1.4231 | 65.54 | 2 | 192.7 | 0.8 | 72.4 | 3.0 |
| 0 10 0 | 1.4055 | 66.47 | 2 | 240.6 | 1.2 | 93.8 | 4.9 |

### Ordering F1-1

DFT's static cell, in P1, has a = 4.776, b = 15.531 and c = 18.292 Å, with α = 113.6°, β = 91.6° and γ = 98.1°. The thermal strain comes from the learned potential's phonons in twelve strained cells. To first order it is the elastic compliance times Σ E·γ/V, where E is a mode's energy with its zero-point part, γ its Grüneisen tensor and V the volume. At 300 K that gives 0.64%, 0.14% and 0.59% along a, b and c. The cell then has a = 4.807, b = 15.553 and c = 18.399 Å, with α = 113.6°, β = 91.6° and γ = 98.1°, which is 1.3% larger in volume. The fractional coordinates are left as DFT's.

#### Thermal motion

An atom of mass m has U = Σ E·e·e*/(m·ω²), averaged over the mesh's wave vectors and summed over the branches, where E is a mode's energy with its zero-point part and e the atom's part of its eigenvector. These come from the learned potential's harmonic phonons, on a mesh of 16×6×4. A finite mesh misses a little of the longest waves' motion. At 300 K the distinct sites have the following, in Å², with B = 8π²U for the mean.

| Element and Wyckoff letter | x | y | z | Least U | Middle | Greatest | Mean U | B |
| --- | --- | --- | --- | --- | --- | --- | --- | --- |
| O a | 0.5660 | 0.1188 | 0.0643 | 0.0114 | 0.0178 | 0.0236 | 0.0176 | 1.39 |
| O a | 0.6267 | 0.2938 | 0.3958 | 0.0111 | 0.0166 | 0.0266 | 0.0181 | 1.43 |
| O a | 0.1305 | 0.2923 | 0.4640 | 0.0111 | 0.0161 | 0.0274 | 0.0182 | 1.44 |
| Si a | 0.3871 | 0.1979 | 0.0563 | 0.0102 | 0.0128 | 0.0204 | 0.0144 | 1.14 |
| Si a | 0.4699 | 0.4045 | 0.1430 | 0.0105 | 0.0151 | 0.0195 | 0.0150 | 1.19 |
| Si a | 0.7358 | 0.9851 | 0.6665 | 0.0108 | 0.0166 | 0.0205 | 0.0160 | 1.26 |
| Si a | 0.8431 | 0.2258 | 0.4070 | 0.0100 | 0.0112 | 0.0219 | 0.0144 | 1.13 |
| Si a | 0.4103 | 0.3578 | 0.4528 | 0.0106 | 0.0109 | 0.0212 | 0.0142 | 1.12 |
| Si a | 0.7485 | 0.0426 | 0.0031 | 0.0102 | 0.0133 | 0.0195 | 0.0144 | 1.13 |
| Si a | 0.8377 | 0.1939 | 0.7355 | 0.0106 | 0.0171 | 0.0216 | 0.0164 | 1.30 |
| Si a | 0.0471 | 0.5938 | 0.2093 | 0.0109 | 0.0151 | 0.0195 | 0.0151 | 1.20 |
| Si a | 0.1453 | 0.8018 | 0.2721 | 0.0110 | 0.0171 | 0.0211 | 0.0164 | 1.29 |
| Se a | 0.9766 | 0.1291 | 0.2867 | 0.0137 | 0.0177 | 0.0369 | 0.0228 | 1.80 |
| Se a | 0.2269 | 0.2873 | 0.1748 | 0.0136 | 0.0151 | 0.0296 | 0.0195 | 1.54 |
| Se a | 0.7665 | 0.4983 | 0.2559 | 0.0137 | 0.0169 | 0.0252 | 0.0186 | 1.47 |
| Se a | 0.2553 | 0.4501 | 0.3960 | 0.0145 | 0.0177 | 0.0246 | 0.0189 | 1.49 |
| Se a | 0.3387 | 0.7032 | 0.3170 | 0.0143 | 0.0160 | 0.0260 | 0.0188 | 1.48 |
| Se a | 0.8109 | 0.6657 | 0.4761 | 0.0162 | 0.0171 | 0.0299 | 0.0211 | 1.66 |
| Se a | 0.9856 | 0.9024 | 0.3861 | 0.0156 | 0.0214 | 0.0309 | 0.0226 | 1.79 |
| Se a | 0.4603 | 0.8918 | 0.5503 | 0.0149 | 0.0193 | 0.0286 | 0.0209 | 1.65 |
| Se a | 0.6073 | 0.1308 | 0.4612 | 0.0163 | 0.0166 | 0.0310 | 0.0213 | 1.68 |
| Se a | 0.0193 | 0.0880 | 0.6281 | 0.0143 | 0.0179 | 0.0247 | 0.0189 | 1.50 |
| Se a | 0.6497 | 0.2849 | 0.6816 | 0.0133 | 0.0201 | 0.0287 | 0.0207 | 1.63 |
| Se a | 0.6570 | 0.4473 | 0.5737 | 0.0140 | 0.0177 | 0.0236 | 0.0184 | 1.45 |
| Se a | 0.2507 | 0.5090 | 0.7532 | 0.0142 | 0.0187 | 0.0308 | 0.0212 | 1.68 |
| Se a | 0.3257 | 0.6649 | 0.6428 | 0.0161 | 0.0173 | 0.0308 | 0.0214 | 1.69 |
| Se a | 0.8202 | 0.7265 | 0.8376 | 0.0158 | 0.0188 | 0.0294 | 0.0213 | 1.68 |
| Se a | 0.9173 | 0.8937 | 0.7208 | 0.0140 | 0.0185 | 0.0297 | 0.0207 | 1.64 |
| Se a | 0.4913 | 0.9310 | 0.8912 | 0.0126 | 0.0184 | 0.0212 | 0.0174 | 1.37 |
| Se a | 0.5522 | 0.0908 | 0.7736 | 0.0133 | 0.0173 | 0.0235 | 0.0180 | 1.42 |
| Se a | 0.0537 | 0.1221 | 0.9492 | 0.0132 | 0.0171 | 0.0191 | 0.0165 | 1.30 |
| Se a | 0.1182 | 0.2854 | 0.8511 | 0.0141 | 0.0197 | 0.0272 | 0.0203 | 1.61 |
| Se a | 0.6565 | 0.3135 | 0.0298 | 0.0122 | 0.0143 | 0.0280 | 0.0181 | 1.43 |
| Se a | 0.7352 | 0.5070 | 0.9353 | 0.0160 | 0.0189 | 0.0353 | 0.0234 | 1.85 |
| Se a | 0.2483 | 0.4995 | 0.0997 | 0.0137 | 0.0184 | 0.0189 | 0.0170 | 1.34 |
| Se a | 0.3435 | 0.7349 | 0.0060 | 0.0170 | 0.0188 | 0.0297 | 0.0218 | 1.72 |
| Se a | 0.8463 | 0.6923 | 0.1662 | 0.0134 | 0.0158 | 0.0258 | 0.0183 | 1.45 |
| Se a | 0.9396 | 0.9732 | 0.0767 | 0.0137 | 0.0169 | 0.0272 | 0.0193 | 1.52 |
| Se a | 0.3977 | 0.8894 | 0.2138 | 0.0137 | 0.0197 | 0.0326 | 0.0220 | 1.74 |
| Sn a | 0.7393 | 0.0048 | 0.3334 | 0.0106 | 0.0207 | 0.0240 | 0.0184 | 1.45 |
| Sn a | 0.0045 | 0.5463 | 0.5193 | 0.0106 | 0.0172 | 0.0211 | 0.0163 | 1.29 |
| Sn a | 0.1338 | 0.7837 | 0.5988 | 0.0106 | 0.0199 | 0.0226 | 0.0177 | 1.40 |
| Sn a | 0.0419 | 0.6115 | 0.8802 | 0.0106 | 0.0203 | 0.0231 | 0.0180 | 1.42 |
| Sn a | 0.1437 | 0.8496 | 0.9579 | 0.0105 | 0.0178 | 0.0224 | 0.0169 | 1.34 |
| Sn a | 0.4396 | 0.3961 | 0.8048 | 0.0107 | 0.0195 | 0.0224 | 0.0175 | 1.38 |

| T (K) | Mean U of O | Mean U of Si | Mean U of Se | Mean U of Sn |
| --- | --- | --- | --- | --- |
| 0 | 0.0038 | 0.0025 | 0.0024 | 0.0018 |
| 100 | 0.0074 | 0.0059 | 0.0071 | 0.0061 |
| 200 | 0.0125 | 0.0104 | 0.0135 | 0.0117 |
| 300 | 0.0180 | 0.0152 | 0.0200 | 0.0175 |
| 400 | 0.0236 | 0.0200 | 0.0265 | 0.0232 |
| 600 | 0.0349 | 0.0296 | 0.0397 | 0.0348 |
| 900 | 0.0520 | 0.0443 | 0.0595 | 0.0522 |

#### The strongest X-ray line, worked through

For 0 1 −3, d = 6.1301 Å, so 2θ = 14.44° and sin θ/λ = 0.0816 per Å. Each element's sum is over its atoms in the calculated cell of 45, and holds their phases and thermal factors.

| Element | f (electrons) | Sum, real part | Imaginary part |
| --- | --- | --- | --- |
| O | 7.48 | 2.454 | −0.410 |
| Si | 12.65 | 8.821 | −0.206 |
| Se | 32.22 | 0.174 | 0.882 |
| Sn | 47.42 | 5.890 | −0.563 |

Adding f times each sum gives |F| = 414.9 electrons. The line's strength is |F|² times the number of equivalent reflections, 2, times the Lorentz and polarisation factor (1 + cos²2θ)/(sin²θ·cos θ) = 123.7. Neutrons have the same form without the factor 1 + cos²2θ.

#### Lines

From 2θ = 3.1° to 70°, 362 distinct reflections reach 1% of the strongest for X-rays or for neutrons. These are the 150 strongest. Reflections that overlap are listed apart.

| h k l | d (Å) | 2θ (°) | Equivalents | X-ray F (electrons) | X-ray strength (strongest = 100) | Neutron F (fm) | Neutron strength (strongest = 100) |
| --- | --- | --- | --- | --- | --- | --- | --- |
| 0 0 1 | 16.7827 | 5.26 | 2 | 68.1 | 20.6 | 1.4 | 0.1 |
| 0 1 0 | 14.0511 | 6.29 | 2 | 81.3 | 20.6 | 5.8 | 1.6 |
| 0 1 1 | 9.0967 | 9.72 | 2 | 47.6 | 2.9 | 8.9 | 1.6 |
| 0 0 2 | 8.3913 | 10.53 | 2 | 66.2 | 4.8 | 9.4 | 1.5 |
| 0 2 −1 | 7.6987 | 11.48 | 2 | 64.2 | 3.8 | 7.7 | 0.9 |
| 0 2 0 | 7.0256 | 12.59 | 2 | 63.1 | 3.1 | 2.1 | 0.1 |
| 0 2 −2 | 6.9699 | 12.69 | 2 | 61.6 | 2.9 | 4.7 | 0.3 |
| 0 1 −3 | 6.1301 | 14.44 | 2 | 414.9 | 100.0 | 88.9 | 72.7 |
| 1 0 0 | 4.7378 | 18.71 | 2 | 103.2 | 3.6 | 10.9 | 0.7 |
| 1 −1 1 | 4.6099 | 19.24 | 2 | 135.8 | 6.0 | 12.0 | 0.7 |
| 1 1 0 | 4.2793 | 20.74 | 2 | 239.1 | 15.8 | 51.3 | 11.9 |
| 1 −2 0 | 4.2709 | 20.78 | 2 | 278.8 | 21.4 | 55.7 | 14.0 |
| 1 −1 2 | 4.2036 | 21.12 | 2 | 168.8 | 7.6 | 25.0 | 2.7 |
| 1 −2 2 | 4.0874 | 21.73 | 2 | 118.1 | 3.5 | 29.6 | 3.6 |
| −1 1 2 | 4.0471 | 21.94 | 2 | 124.1 | 3.8 | 19.6 | 1.6 |
| 1 2 −1 | 3.8055 | 23.36 | 2 | 137.6 | 4.1 | 38.4 | 5.3 |
| 1 −2 3 | 3.7006 | 24.03 | 2 | 168.6 | 5.8 | 32.0 | 3.5 |
| 1 −3 2 | 3.6949 | 24.07 | 2 | 181.8 | 6.7 | 43.9 | 6.5 |
| −1 2 2 | 3.5761 | 24.88 | 2 | 157.2 | 4.7 | 40.8 | 5.3 |
| 1 2 −3 | 3.5607 | 24.99 | 2 | 343.0 | 22.0 | 76.6 | 18.5 |
| −1 1 3 | 3.5373 | 25.16 | 2 | 288.9 | 15.4 | 58.3 | 10.6 |
| 1 1 2 | 3.5255 | 25.24 | 2 | 155.1 | 4.4 | 30.5 | 2.9 |
| 1 0 3 | 3.4593 | 25.73 | 2 | 133.0 | 3.1 | 29.0 | 2.5 |
| 1 2 1 | 3.3780 | 26.36 | 2 | 141.2 | 3.3 | 27.7 | 2.2 |
| 1 −2 4 | 3.2740 | 27.22 | 2 | 133.7 | 2.8 | 14.5 | 0.6 |
| 1 3 −2 | 3.2652 | 27.29 | 2 | 101.5 | 1.6 | 33.9 | 3.1 |
| 1 −4 1 | 3.2002 | 27.86 | 2 | 143.2 | 3.1 | 27.2 | 1.9 |
| 0 4 1 | 3.1868 | 27.98 | 2 | 154.8 | 3.5 | 35.8 | 3.3 |
| 1 3 −3 | 3.1817 | 28.02 | 2 | 603.5 | 53.5 | 176.8 | 79.2 |
| −1 2 3 | 3.1539 | 28.27 | 2 | 620.2 | 55.4 | 184.0 | 84.4 |
| 1 −4 3 | 3.1158 | 28.63 | 2 | 729.5 | 74.7 | 202.1 | 99.4 |
| 1 1 3 | 3.1004 | 28.77 | 2 | 722.4 | 72.5 | 203.7 | 100.0 |
| 1 3 0 | 3.0844 | 28.92 | 2 | 220.7 | 6.7 | 42.7 | 4.3 |
| 1 −4 0 | 3.0770 | 28.99 | 2 | 209.8 | 6.0 | 39.9 | 3.8 |
| −1 1 4 | 3.0731 | 29.03 | 2 | 199.6 | 5.4 | 49.2 | 5.7 |
| 0 2 −6 | 3.0650 | 29.11 | 2 | 376.6 | 19.2 | 122.0 | 35.1 |
| 0 3 3 | 3.0322 | 29.43 | 2 | 167.3 | 3.7 | 39.4 | 3.6 |
| 1 0 4 | 3.0046 | 29.71 | 2 | 150.9 | 3.0 | 37.6 | 3.2 |
| 1 3 −4 | 3.0032 | 29.72 | 2 | 146.9 | 2.8 | 35.6 | 2.9 |
| 0 5 −4 | 2.9611 | 30.16 | 2 | 315.2 | 12.5 | 64.5 | 9.2 |
| 1 −4 4 | 2.9319 | 30.46 | 2 | 171.0 | 3.6 | 40.0 | 3.5 |
| 1 −2 5 | 2.8788 | 31.04 | 2 | 167.2 | 3.3 | 22.7 | 1.1 |
| 1 0 −5 | 2.8684 | 31.16 | 2 | 180.4 | 3.8 | 32.8 | 2.2 |
| 0 5 0 | 2.8102 | 31.82 | 2 | 310.4 | 10.8 | 111.4 | 24.7 |
| 1 4 −3 | 2.7861 | 32.10 | 2 | 284.0 | 8.9 | 69.0 | 9.3 |
| −1 3 3 | 2.7601 | 32.41 | 2 | 275.5 | 8.2 | 67.1 | 8.7 |
| 1 2 3 | 2.7254 | 32.83 | 2 | 177.8 | 3.3 | 26.8 | 1.3 |
| 1 4 −4 | 2.6973 | 33.19 | 2 | 207.6 | 4.4 | 46.8 | 4.0 |
| −1 4 2 | 2.6457 | 33.85 | 2 | 163.3 | 2.6 | 31.8 | 1.8 |
| 0 2 5 | 2.6379 | 33.96 | 2 | 339.3 | 11.2 | 76.8 | 10.4 |
| 0 3 4 | 2.6350 | 33.99 | 2 | 310.2 | 9.3 | 82.1 | 11.9 |
| 1 1 −6 | 2.6039 | 34.41 | 2 | 180.7 | 3.1 | 46.3 | 3.7 |
| 0 6 −3 | 2.5662 | 34.94 | 2 | 205.6 | 3.9 | 38.7 | 2.5 |
| 1 4 −5 | 2.5551 | 35.09 | 2 | 129.4 | 1.5 | 45.5 | 3.4 |
| 0 4 3 | 2.5431 | 35.26 | 2 | 179.8 | 2.9 | 35.0 | 2.0 |
| 0 6 −4 | 2.5328 | 35.41 | 2 | 233.2 | 4.8 | 53.3 | 4.6 |
| 1 3 −6 | 2.5289 | 35.47 | 2 | 173.0 | 2.6 | 32.0 | 1.7 |
| 1 −1 6 | 2.4563 | 36.55 | 2 | 190.3 | 3.0 | 53.6 | 4.4 |
| 0 6 −5 | 2.4469 | 36.70 | 2 | 344.0 | 9.7 | 98.0 | 14.7 |
| 1 2 4 | 2.4342 | 36.90 | 2 | 146.9 | 1.7 | 50.0 | 3.8 |
| 2 −1 0 | 2.4023 | 37.40 | 2 | 319.0 | 8.0 | 128.1 | 24.3 |
| 1 2 −7 | 2.3330 | 38.56 | 2 | 165.9 | 2.0 | 45.1 | 2.8 |
| 0 6 −6 | 2.3233 | 38.73 | 2 | 280.7 | 5.7 | 75.1 | 7.8 |
| 0 3 5 | 2.3163 | 38.85 | 2 | 318.9 | 7.4 | 73.4 | 7.4 |
| 1 5 −5 | 2.3162 | 38.85 | 2 | 125.2 | 1.1 | 44.7 | 2.8 |
| 0 4 4 | 2.2742 | 39.60 | 2 | 205.8 | 2.9 | 50.7 | 3.4 |
| 2 0 −3 | 2.2586 | 39.88 | 2 | 257.3 | 4.5 | 47.2 | 2.9 |
| 1 −4 7 | 2.2421 | 40.19 | 2 | 177.9 | 2.1 | 50.5 | 3.3 |
| 2 −2 3 | 2.2154 | 40.69 | 2 | 293.4 | 5.6 | 60.4 | 4.6 |
| 1 5 −6 | 2.2046 | 40.90 | 2 | 192.6 | 2.4 | 47.7 | 2.9 |
| −1 2 6 | 2.1814 | 41.36 | 2 | 206.0 | 2.7 | 57.1 | 4.0 |
| 1 −6 6 | 2.1618 | 41.75 | 2 | 206.5 | 2.6 | 37.6 | 1.7 |
| 0 7 −6 | 2.0838 | 43.39 | 2 | 601.9 | 20.5 | 170.6 | 33.1 |
| 0 3 6 | 2.0592 | 43.94 | 2 | 610.9 | 20.5 | 180.6 | 36.2 |
| 0 3 −9 | 2.0434 | 44.29 | 2 | 260.0 | 3.6 | 60.8 | 4.0 |
| 2 3 −1 | 2.0320 | 44.55 | 2 | 223.9 | 2.7 | 36.8 | 1.5 |
| 0 2 7 | 2.0294 | 44.61 | 2 | 346.5 | 6.4 | 104.2 | 11.7 |
| 1 −2 8 | 2.0188 | 44.86 | 2 | 192.6 | 1.9 | 49.9 | 2.7 |
| 1 5 2 | 2.0010 | 45.28 | 2 | 199.8 | 2.0 | 57.7 | 3.5 |
| −2 4 2 | 1.9927 | 45.48 | 2 | 261.4 | 3.5 | 47.7 | 2.4 |
| 0 7 −7 | 1.9914 | 45.51 | 2 | 263.9 | 3.5 | 67.0 | 4.7 |
| 1 0 −8 | 1.9883 | 45.59 | 2 | 187.0 | 1.8 | 52.7 | 2.9 |
| 0 1 8 | 1.9610 | 46.26 | 2 | 231.2 | 2.6 | 50.1 | 2.6 |
| 1 −1 8 | 1.9502 | 46.53 | 2 | 150.7 | 1.1 | 52.8 | 2.8 |
| −2 5 1 | 1.9207 | 47.29 | 2 | 370.0 | 6.4 | 98.6 | 9.5 |
| 2 1 −6 | 1.9174 | 47.37 | 2 | 755.6 | 26.5 | 219.2 | 46.8 |
| 2 3 1 | 1.9160 | 47.41 | 2 | 229.1 | 2.4 | 53.0 | 2.7 |
| 2 4 −2 | 1.9027 | 47.76 | 2 | 257.0 | 3.0 | 62.9 | 3.8 |
| 0 7 −8 | 1.8860 | 48.21 | 2 | 299.4 | 4.0 | 89.7 | 7.6 |
| 2 −6 2 | 1.8811 | 48.35 | 2 | 240.8 | 2.6 | 59.1 | 3.3 |
| −1 7 1 | 1.8789 | 48.41 | 2 | 249.9 | 2.8 | 70.6 | 4.7 |
| 1 6 1 | 1.8779 | 48.43 | 2 | 218.9 | 2.1 | 74.3 | 5.2 |
| 2 4 −1 | 1.8760 | 48.49 | 2 | 277.2 | 3.4 | 72.4 | 4.9 |
| 2 −3 6 | 1.8652 | 48.78 | 2 | 776.9 | 26.2 | 230.3 | 49.2 |
| 2 −6 1 | 1.8632 | 48.84 | 2 | 306.0 | 4.1 | 77.6 | 5.6 |
| 1 7 −2 | 1.8614 | 48.89 | 2 | 262.4 | 3.0 | 75.0 | 5.2 |
| 1 −8 2 | 1.8501 | 49.21 | 2 | 244.4 | 2.5 | 84.5 | 6.5 |
| 0 3 7 | 1.8493 | 49.23 | 2 | 196.0 | 1.6 | 54.9 | 2.7 |
| 2 3 2 | 1.8313 | 49.75 | 2 | 282.5 | 3.3 | 76.5 | 5.3 |
| 1 −5 9 | 1.8292 | 49.81 | 2 | 310.4 | 4.0 | 97.3 | 8.5 |
| 2 4 0 | 1.8282 | 49.84 | 2 | 583.2 | 14.0 | 191.2 | 32.7 |
| 2 −6 0 | 1.8239 | 49.97 | 2 | 546.6 | 12.3 | 182.0 | 29.5 |
| 1 7 −1 | 1.8119 | 50.32 | 2 | 207.2 | 1.7 | 60.2 | 3.2 |
| 1 5 −9 | 1.8065 | 50.48 | 2 | 515.9 | 10.7 | 155.5 | 21.2 |
| 1 0 −9 | 1.7933 | 50.88 | 2 | 461.9 | 8.4 | 139.1 | 16.7 |
| −1 7 2 | 1.7794 | 51.30 | 2 | 244.7 | 2.3 | 63.5 | 3.4 |
| 1 −6 9 | 1.7723 | 51.52 | 2 | 389.1 | 5.8 | 127.4 | 13.8 |
| 2 5 −3 | 1.7663 | 51.71 | 2 | 251.6 | 2.4 | 82.5 | 5.7 |
| 2 4 1 | 1.7641 | 51.78 | 2 | 191.3 | 1.4 | 71.9 | 4.3 |
| 1 −1 9 | 1.7618 | 51.85 | 2 | 458.6 | 7.9 | 147.1 | 18.1 |
| −2 5 3 | 1.7548 | 52.08 | 2 | 233.4 | 2.0 | 78.3 | 5.1 |
| 2 5 −2 | 1.7545 | 52.08 | 2 | 192.1 | 1.4 | 73.0 | 4.4 |
| −1 6 4 | 1.7472 | 52.32 | 2 | 303.0 | 3.4 | 86.8 | 6.2 |
| 2 −7 2 | 1.7368 | 52.66 | 2 | 176.8 | 1.1 | 60.7 | 3.0 |
| 1 5 4 | 1.7362 | 52.68 | 2 | 212.1 | 1.6 | 69.8 | 4.0 |
| 1 8 −5 | 1.6979 | 53.96 | 2 | 252.4 | 2.2 | 72.8 | 4.2 |
| 1 8 −3 | 1.6896 | 54.25 | 2 | 301.6 | 3.1 | 102.2 | 8.1 |
| 1 1 −10 | 1.6869 | 54.34 | 2 | 165.2 | 0.9 | 65.2 | 3.3 |
| 1 −9 5 | 1.6800 | 54.58 | 2 | 189.9 | 1.2 | 68.9 | 3.7 |
| 1 −9 3 | 1.6778 | 54.66 | 2 | 237.1 | 1.9 | 86.4 | 5.8 |
| −1 7 3 | 1.6771 | 54.68 | 2 | 274.5 | 2.5 | 101.2 | 7.9 |
| −1 8 1 | 1.6720 | 54.87 | 2 | 244.3 | 2.0 | 62.5 | 3.0 |
| 1 6 3 | 1.6706 | 54.92 | 2 | 269.3 | 2.4 | 100.7 | 7.8 |
| 1 8 −2 | 1.6606 | 55.27 | 2 | 264.7 | 2.3 | 71.4 | 3.9 |
| 0 2 9 | 1.6434 | 55.90 | 2 | 197.3 | 1.2 | 65.4 | 3.2 |
| 2 6 −6 | 1.5908 | 57.92 | 2 | 159.8 | 0.7 | 62.1 | 2.7 |
| 1 7 2 | 1.5908 | 57.92 | 2 | 231.3 | 1.6 | 63.0 | 2.8 |
| 2 2 −9 | 1.5788 | 58.41 | 2 | 243.7 | 1.7 | 69.2 | 3.3 |
| −2 4 6 | 1.5770 | 58.48 | 2 | 165.8 | 0.8 | 62.2 | 2.7 |
| −1 7 4 | 1.5766 | 58.50 | 2 | 234.0 | 1.6 | 63.5 | 2.8 |
| 2 −8 6 | 1.5579 | 59.27 | 2 | 173.8 | 0.8 | 65.9 | 2.9 |
| 2 2 6 | 1.5502 | 59.59 | 2 | 185.3 | 0.9 | 72.1 | 3.5 |
| 1 9 −5 | 1.5419 | 59.95 | 2 | 222.7 | 1.3 | 71.2 | 3.4 |
| −1 4 8 | 1.5339 | 60.29 | 2 | 181.6 | 0.9 | 65.9 | 2.9 |
| −1 5 7 | 1.5337 | 60.30 | 2 | 164.3 | 0.7 | 74.0 | 3.6 |
| 0 4 −12 | 1.5325 | 60.35 | 2 | 644.4 | 11.1 | 204.5 | 27.6 |
| 1 −10 4 | 1.5275 | 60.57 | 2 | 230.5 | 1.4 | 64.5 | 2.7 |
| 1 4 7 | 1.5194 | 60.92 | 2 | 211.1 | 1.2 | 80.7 | 4.2 |
| 3 −4 3 | 1.5187 | 60.96 | 2 | 234.9 | 1.4 | 67.0 | 2.9 |
| 1 3 8 | 1.5172 | 61.02 | 2 | 147.5 | 0.6 | 67.3 | 2.9 |
| 3 2 −3 | 1.5056 | 61.54 | 2 | 412.1 | 4.4 | 147.8 | 14.0 |
| −3 3 3 | 1.5015 | 61.73 | 2 | 382.3 | 3.7 | 137.7 | 12.1 |
| 0 9 1 | 1.4990 | 61.84 | 2 | 403.8 | 4.1 | 118.8 | 9.0 |
| 0 10 −2 | 1.4885 | 62.33 | 2 | 408.7 | 4.2 | 120.9 | 9.2 |
| 3 −5 3 | 1.4845 | 62.52 | 2 | 324.2 | 2.6 | 128.5 | 10.3 |
| 3 0 3 | 1.4840 | 62.54 | 2 | 361.5 | 3.2 | 140.5 | 12.4 |
| 1 9 −8 | 1.4770 | 62.87 | 2 | 164.1 | 0.7 | 75.7 | 3.6 |
| 1 −10 8 | 1.4592 | 63.73 | 2 | 250.2 | 1.5 | 92.3 | 5.2 |
| 3 2 −6 | 1.4214 | 65.63 | 2 | 212.0 | 1.0 | 73.7 | 3.2 |
| 0 10 0 | 1.4051 | 66.49 | 2 | 225.0 | 1.1 | 89.8 | 4.6 |

### Limits

Texture, absorption, anomalous scattering and diffuse scattering are left out. Each ordering is periodic, so lines that come only from its order would be weaker, broader or absent in a disordered sample. No separate long-range electric term is added to the phonons, so the splitting of longitudinal from transverse optical modes is missing at Γ and rough near it.

## Local structure and the atoms' vibrations of polymorph F1

The phonons here are calculated in the learned interatomic potential that was used for the structure search.

Total scattering and X-ray absorption fine structure see distances between atoms, blurred by vibration. Neighbours tend to move together, so the blur is less than their separate motions would give. For two atoms joined by the unit vector d, the mean square relative displacement is σ² = d·U₁·d + d·U₂·d − 2⟨(d·u₁)(d·u₂)⟩, where U is an atom's own mean square displacement and the last term is summed over all the phonons with their phases.

Polymorph F1 is an ensemble of orderings. This covers ordering F1-80 (P1, 45 atoms) and ordering F1-1 (P1, 45 atoms), which stand for 83% and 16% of its weight at 300 K, each for itself and for any uncalculated orderings that are assigned to it.

### Ordering F1-80

The phonons are the learned potential's, from a supercell of 1575 atoms and a mesh of 16×6×4 wave vectors. Distances are those of its static structure, with no thermal expansion.

#### Near contacts

Each row is a set of contacts that symmetry makes equal, in the first shell of its two elements. Two elements are listed if their shortest distance is within 1.25 times the larger of their nearest-neighbour distances. A shell ends at the widest gap in their distances that begins within 1.35 times the shortest. σ² is in Å². The last column is the share of the two atoms' separate motion at 300 K that their moving together removes.

| Pair | Length (Å) | In the primitive cell | σ² at 20 K | σ² at 100 K | σ² at 200 K | σ² at 300 K | σ² at 450 K | σ² at 600 K | Correlation |
| --- | --- | --- | --- | --- | --- | --- | --- | --- | --- |
| Si–O | 1.628 | 1 | 0.0018 | 0.0018 | 0.0019 | 0.0019 | 0.0022 | 0.0025 | 93% |
| Si–O | 1.631 | 1 | 0.0019 | 0.0019 | 0.0019 | 0.0020 | 0.0022 | 0.0025 | 93% |
| Si–O | 1.633 | 1 | 0.0019 | 0.0019 | 0.0019 | 0.0020 | 0.0022 | 0.0025 | 93% |
| Si–O | 1.636 | 1 | 0.0019 | 0.0019 | 0.0019 | 0.0020 | 0.0022 | 0.0026 | 93% |
| Si–O | 1.636 | 1 | 0.0019 | 0.0019 | 0.0019 | 0.0020 | 0.0022 | 0.0025 | 92% |
| Si–O | 1.638 | 1 | 0.0019 | 0.0019 | 0.0019 | 0.0020 | 0.0022 | 0.0026 | 92% |
| Si–Se | 2.260 | 1 | 0.0020 | 0.0020 | 0.0023 | 0.0028 | 0.0036 | 0.0046 | 91% |
| Si–Se | 2.260 | 1 | 0.0019 | 0.0019 | 0.0022 | 0.0027 | 0.0035 | 0.0044 | 92% |
| Si–Se | 2.260 | 1 | 0.0019 | 0.0019 | 0.0022 | 0.0027 | 0.0035 | 0.0045 | 92% |
| Si–Se | 2.262 | 1 | 0.0020 | 0.0020 | 0.0023 | 0.0028 | 0.0037 | 0.0047 | 91% |
| Si–Se | 2.263 | 1 | 0.0019 | 0.0019 | 0.0022 | 0.0027 | 0.0035 | 0.0044 | 92% |
| Si–Se | 2.264 | 1 | 0.0019 | 0.0020 | 0.0022 | 0.0027 | 0.0036 | 0.0046 | 92% |
| Si–Se | 2.268 | 1 | 0.0020 | 0.0020 | 0.0023 | 0.0028 | 0.0038 | 0.0048 | 91% |
| Si–Se | 2.270 | 1 | 0.0019 | 0.0020 | 0.0023 | 0.0028 | 0.0037 | 0.0047 | 92% |
| Si–Se | 2.271 | 1 | 0.0019 | 0.0020 | 0.0023 | 0.0028 | 0.0038 | 0.0048 | 91% |
| Si–Se | 2.271 | 1 | 0.0020 | 0.0021 | 0.0024 | 0.0029 | 0.0038 | 0.0048 | 91% |
| Si–Se | 2.272 | 1 | 0.0020 | 0.0020 | 0.0023 | 0.0028 | 0.0037 | 0.0047 | 91% |
| Si–Se | 2.273 | 1 | 0.0020 | 0.0020 | 0.0023 | 0.0028 | 0.0037 | 0.0047 | 91% |
| Si–Se | 2.276 | 1 | 0.0020 | 0.0021 | 0.0024 | 0.0029 | 0.0039 | 0.0049 | 92% |
| Si–Se | 2.276 | 1 | 0.0020 | 0.0021 | 0.0024 | 0.0029 | 0.0039 | 0.0050 | 91% |
| Si–Se | 2.276 | 1 | 0.0020 | 0.0021 | 0.0024 | 0.0029 | 0.0039 | 0.0050 | 91% |
| Si–Se | 2.277 | 1 | 0.0020 | 0.0021 | 0.0024 | 0.0029 | 0.0038 | 0.0048 | 92% |
| Si–Se | 2.277 | 1 | 0.0020 | 0.0021 | 0.0024 | 0.0029 | 0.0039 | 0.0050 | 92% |
| Si–Se | 2.277 | 1 | 0.0020 | 0.0020 | 0.0023 | 0.0028 | 0.0038 | 0.0048 | 91% |
| Si–Se | 2.277 | 1 | 0.0020 | 0.0021 | 0.0024 | 0.0030 | 0.0039 | 0.0050 | 92% |
| Si–Se | 2.278 | 1 | 0.0020 | 0.0021 | 0.0023 | 0.0029 | 0.0038 | 0.0048 | 92% |
| Si–Se | 2.278 | 1 | 0.0020 | 0.0021 | 0.0023 | 0.0029 | 0.0038 | 0.0048 | 91% |
| Si–Se | 2.278 | 1 | 0.0020 | 0.0021 | 0.0024 | 0.0029 | 0.0038 | 0.0048 | 92% |
| Si–Se | 2.279 | 1 | 0.0020 | 0.0021 | 0.0024 | 0.0030 | 0.0039 | 0.0050 | 92% |
| Si–Se | 2.279 | 1 | 0.0020 | 0.0021 | 0.0024 | 0.0030 | 0.0040 | 0.0051 | 92% |
| Si–Se | 2.280 | 1 | 0.0020 | 0.0020 | 0.0024 | 0.0029 | 0.0038 | 0.0049 | 90% |
| Si–Se | 2.282 | 1 | 0.0021 | 0.0021 | 0.0025 | 0.0030 | 0.0040 | 0.0051 | 91% |
| Si–Se | 2.283 | 1 | 0.0020 | 0.0021 | 0.0024 | 0.0030 | 0.0039 | 0.0050 | 91% |
| Si–Se | 2.285 | 1 | 0.0020 | 0.0021 | 0.0024 | 0.0029 | 0.0039 | 0.0050 | 91% |
| Si–Se | 2.286 | 1 | 0.0020 | 0.0021 | 0.0024 | 0.0029 | 0.0039 | 0.0050 | 91% |
| Si–Se | 2.286 | 1 | 0.0020 | 0.0021 | 0.0024 | 0.0029 | 0.0039 | 0.0050 | 91% |
| Si–Sn | 3.105 | 1 | 0.0023 | 0.0028 | 0.0039 | 0.0052 | 0.0073 | 0.0095 | 77% |
| Si–Sn | 3.535 | 1 | 0.0028 | 0.0039 | 0.0061 | 0.0086 | 0.0125 | 0.0165 | 65% |
| Si–Sn | 3.541 | 1 | 0.0028 | 0.0039 | 0.0062 | 0.0087 | 0.0127 | 0.0167 | 64% |
| Si–Sn | 3.561 | 1 | 0.0028 | 0.0039 | 0.0061 | 0.0085 | 0.0124 | 0.0163 | 68% |
| Si–Sn | 3.621 | 1 | 0.0030 | 0.0043 | 0.0067 | 0.0095 | 0.0138 | 0.0181 | 65% |
| Si–Sn | 3.638 | 1 | 0.0030 | 0.0042 | 0.0067 | 0.0094 | 0.0136 | 0.0179 | 67% |
| Si–Sn | 3.638 | 1 | 0.0030 | 0.0042 | 0.0067 | 0.0093 | 0.0136 | 0.0179 | 68% |
| Si–Sn | 3.660 | 1 | 0.0030 | 0.0043 | 0.0068 | 0.0095 | 0.0139 | 0.0182 | 68% |
| Si–Sn | 3.679 | 1 | 0.0030 | 0.0042 | 0.0065 | 0.0091 | 0.0132 | 0.0174 | 66% |
| Si–Sn | 3.686 | 1 | 0.0031 | 0.0045 | 0.0072 | 0.0102 | 0.0148 | 0.0195 | 65% |
| Si–Sn | 3.689 | 1 | 0.0030 | 0.0042 | 0.0066 | 0.0093 | 0.0135 | 0.0178 | 66% |
| Si–Sn | 3.690 | 1 | 0.0031 | 0.0044 | 0.0070 | 0.0098 | 0.0143 | 0.0188 | 65% |
| Si–Sn | 3.695 | 1 | 0.0030 | 0.0042 | 0.0065 | 0.0091 | 0.0131 | 0.0173 | 66% |
| Si–Sn | 3.735 | 1 | 0.0031 | 0.0048 | 0.0077 | 0.0109 | 0.0159 | 0.0209 | 63% |
| Si–Sn | 3.747 | 1 | 0.0031 | 0.0043 | 0.0068 | 0.0095 | 0.0138 | 0.0182 | 66% |
| Sn–Se | 2.516 | 1 | 0.0014 | 0.0016 | 0.0021 | 0.0028 | 0.0040 | 0.0052 | 92% |
| Sn–Se | 2.530 | 1 | 0.0015 | 0.0016 | 0.0022 | 0.0030 | 0.0043 | 0.0056 | 92% |
| Sn–Se | 2.531 | 1 | 0.0015 | 0.0016 | 0.0022 | 0.0030 | 0.0043 | 0.0057 | 91% |
| Sn–Se | 2.531 | 1 | 0.0015 | 0.0017 | 0.0023 | 0.0031 | 0.0044 | 0.0057 | 91% |
| Sn–Se | 2.533 | 1 | 0.0015 | 0.0016 | 0.0023 | 0.0031 | 0.0043 | 0.0057 | 92% |
| Sn–Se | 2.534 | 1 | 0.0015 | 0.0017 | 0.0023 | 0.0031 | 0.0044 | 0.0058 | 92% |
| Sn–Se | 2.534 | 1 | 0.0015 | 0.0017 | 0.0023 | 0.0031 | 0.0045 | 0.0059 | 92% |
| Sn–Se | 2.534 | 1 | 0.0015 | 0.0016 | 0.0023 | 0.0030 | 0.0043 | 0.0057 | 91% |
| Sn–Se | 2.535 | 1 | 0.0015 | 0.0017 | 0.0023 | 0.0031 | 0.0044 | 0.0057 | 91% |
| Sn–Se | 2.535 | 1 | 0.0015 | 0.0017 | 0.0023 | 0.0031 | 0.0044 | 0.0058 | 91% |
| Sn–Se | 2.535 | 1 | 0.0015 | 0.0016 | 0.0023 | 0.0030 | 0.0043 | 0.0057 | 91% |
| Sn–Se | 2.536 | 1 | 0.0015 | 0.0017 | 0.0023 | 0.0031 | 0.0045 | 0.0058 | 92% |
| Sn–Se | 2.538 | 1 | 0.0015 | 0.0017 | 0.0023 | 0.0031 | 0.0044 | 0.0058 | 92% |
| Sn–Se | 2.539 | 1 | 0.0015 | 0.0017 | 0.0023 | 0.0031 | 0.0044 | 0.0058 | 90% |
| Sn–Se | 2.539 | 1 | 0.0015 | 0.0017 | 0.0023 | 0.0031 | 0.0045 | 0.0059 | 91% |
| Sn–Se | 2.540 | 1 | 0.0015 | 0.0017 | 0.0023 | 0.0031 | 0.0045 | 0.0059 | 91% |
| Sn–Se | 2.541 | 1 | 0.0016 | 0.0017 | 0.0024 | 0.0032 | 0.0046 | 0.0060 | 91% |
| Sn–Se | 2.542 | 1 | 0.0015 | 0.0017 | 0.0024 | 0.0032 | 0.0046 | 0.0060 | 92% |
| Sn–Se | 2.542 | 1 | 0.0016 | 0.0017 | 0.0024 | 0.0032 | 0.0046 | 0.0060 | 92% |
| Sn–Se | 2.543 | 1 | 0.0015 | 0.0017 | 0.0023 | 0.0032 | 0.0045 | 0.0059 | 90% |
| Sn–Se | 2.544 | 1 | 0.0016 | 0.0017 | 0.0024 | 0.0032 | 0.0046 | 0.0060 | 91% |
| Sn–Se | 2.555 | 1 | 0.0016 | 0.0018 | 0.0025 | 0.0034 | 0.0048 | 0.0063 | 90% |
| Sn–Se | 2.559 | 1 | 0.0016 | 0.0018 | 0.0025 | 0.0034 | 0.0049 | 0.0064 | 90% |
| Sn–Se | 2.564 | 1 | 0.0016 | 0.0018 | 0.0025 | 0.0035 | 0.0050 | 0.0066 | 90% |

Where a shell is narrow, a measurement sees its thermal σ² and the static variance of its lengths added together. By kind, and split at any gap of over 0.2 Å, these are:

| Pair | Contacts in the primitive cell | Mean length (Å) | Static variance (Å²) | Thermal σ² at 20 K (Å²) | At 300 K | Range of lengths (Å) | Range of σ² at 300 K |
| --- | --- | --- | --- | --- | --- | --- | --- |
| Si–O | 6 | 1.634 | 0.0000 | 0.0019 | 0.0020 | 1.628 to 1.638 | 0.0019 to 0.0020 |
| Si–Se | 30 | 2.274 | 0.0001 | 0.0020 | 0.0029 | 2.260 to 2.286 | 0.0027 to 0.0030 |
| Si–Sn from 3.10 Å | 1 | 3.105 | 0.0000 | 0.0023 | 0.0052 | 3.105 to 3.105 | 0.0052 to 0.0052 |
| Si–Sn from 3.54 Å | 14 | 3.651 | 0.0042 | 0.0030 | 0.0094 | 3.535 to 3.747 | 0.0085 to 0.0109 |
| Sn–Se | 24 | 2.539 | 0.0001 | 0.0015 | 0.0031 | 2.516 to 2.564 | 0.0028 to 0.0035 |

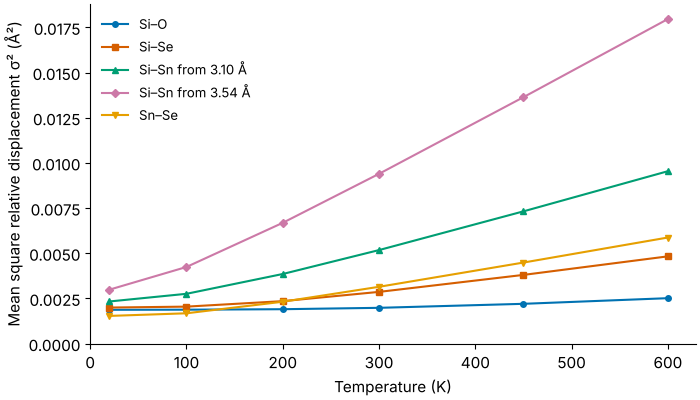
The mean σ² of each kind of near contact in ordering F1-80. A stiff bond has a small value that rises slowly.

#### Pair distribution

Every pair within 13.5 Å adds a Gaussian of variance σ² at its distance. With ρᵢⱼ(r) the pairs of two elements per Å and per atom, each counted from both of its atoms, ρ the atoms per Å³ and w an element's weight, G(r) = Σ wᵢ·wⱼ·ρᵢⱼ(r)/(⟨w⟩²·r) − 4πr·ρ. Here ρ = 1/26.700. For X-rays w is taken as the atomic number, and for neutrons it is the natural element's scattering length in pymatgen's table. At 300 K, in 1/Å²:

| r (Å) | X-rays | neutrons |
| --- | --- | --- |
| 1.20 | −0.56 | −0.56 |
| 1.30 | −0.61 | −0.61 |
| 1.40 | −0.66 | −0.66 |
| 1.50 | −0.70 | −0.70 |
| 1.60 | −0.62 | −0.17 |
| 1.70 | −0.74 | −0.56 |
| 1.80 | −0.85 | −0.85 |
| 1.90 | −0.89 | −0.89 |
| 2.00 | −0.94 | −0.94 |
| 2.10 | −0.98 | −0.97 |
| 2.20 | −0.13 | 0.21 |
| 2.30 | 0.88 | 1.62 |
| 2.40 | −0.70 | −0.77 |
| 2.50 | 3.22 | 1.38 |
| 2.60 | 1.72 | 0.55 |
| 2.70 | −1.16 | −1.10 |
| 2.80 | −1.30 | −1.25 |
| 2.90 | −1.30 | −1.24 |
| 3.00 | −1.28 | −1.15 |
| 3.10 | −1.23 | −0.91 |
| 3.20 | −1.09 | −0.66 |
| 3.30 | −0.77 | −0.65 |
| 3.40 | −0.44 | −0.33 |
| 3.50 | 0.36 | 0.58 |
| 3.60 | 0.89 | 1.12 |
| 3.70 | 1.31 | 1.56 |
| 3.80 | 1.61 | 1.84 |
| 3.90 | 1.85 | 2.01 |
| 4.00 | 1.80 | 1.87 |
| 4.10 | 1.17 | 1.17 |
| 4.20 | 0.38 | 0.33 |
| 4.30 | −0.06 | −0.10 |
| 4.40 | −0.15 | −0.18 |
| 4.50 | 0.07 | −0.05 |
| 4.60 | 0.46 | 0.24 |
| 4.70 | 0.62 | 0.38 |
| 4.80 | 0.27 | 0.10 |
| 4.90 | −0.39 | −0.46 |
| 5.00 | −0.99 | −0.98 |
| 5.10 | −1.33 | −1.32 |
| 5.20 | −1.52 | −1.52 |
| 5.30 | −1.66 | −1.61 |
| 5.40 | −1.76 | −1.64 |
| 5.50 | −1.65 | −1.56 |
| 5.60 | −1.10 | −1.20 |
| 5.70 | −0.41 | −0.64 |
| 5.80 | 0.04 | −0.10 |
| 5.90 | 0.47 | 0.48 |
| 6.00 | 0.91 | 0.96 |
| 6.10 | 1.20 | 1.19 |
| 6.20 | 1.23 | 1.12 |
| 6.30 | 0.92 | 0.76 |
| 6.40 | 0.48 | 0.32 |
| 6.50 | 0.11 | 0.00 |
| 6.60 | −0.13 | −0.15 |
| 6.70 | −0.22 | −0.16 |
| 6.80 | −0.11 | 0.00 |
| 6.90 | 0.07 | 0.23 |
| 7.00 | 0.20 | 0.40 |
| 7.10 | 0.28 | 0.48 |
| 7.20 | 0.38 | 0.56 |
| 7.30 | 0.59 | 0.75 |
| 7.40 | 0.84 | 1.00 |
| 7.50 | 0.99 | 1.17 |
| 7.60 | 0.94 | 1.10 |
| 7.70 | 0.72 | 0.81 |
| 7.80 | 0.38 | 0.36 |
| 7.90 | −0.06 | −0.15 |
| 8.00 | −0.54 | −0.63 |

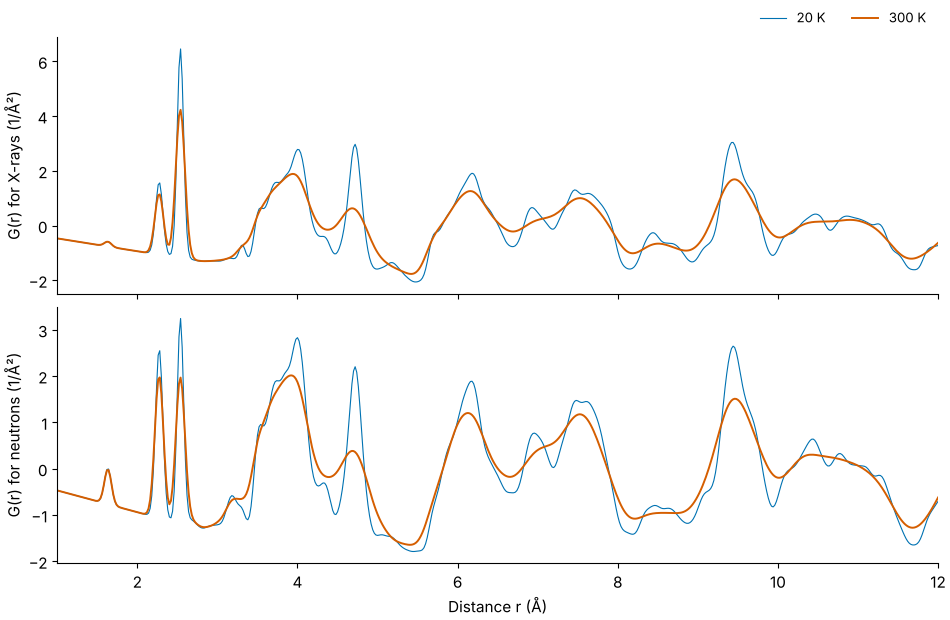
The reduced pair distribution function of ordering F1-80 at 20 and 300 K, weighted for X-rays and for neutrons. The peaks' widths come from harmonic vibration alone, with no instrument's blur.

#### Kinetic energies and isotopes

An atom's kinetic energy K is half of its share of every mode's energy, and its mean force constant is its mass times its mean square angular frequency. K exceeds the classical 3kT/2 by an amount that, when hot, goes as the force constant over the mass, so among one element's sites the stiffest draws the heavy isotopes most. Modes too soft to count elsewhere are given their classical energy here. For a nominal isotope one unit heavier than the element's mean mass m, whether or not it has one, ln β = (K/kT − 3/2)/(m + 1), to first order in the mass. For the first site below at 300 K that is (59.676/25.852 − 1.5)/(16.00 + 1) = 47.56×10⁻³. Between two phases at equilibrium the difference of their 1000 ln β is the vibrational part of the fractionation, per thousand. In the heaviest elements the nucleus's size matters more.

| Element | Atoms | Nearest neighbour (Å) | K at 20 K (meV) | K at 300 K | K at 600 K | Force constant (N/m) | 1000 ln β at 300 K | At 600 K |
| --- | --- | --- | --- | --- | --- | --- | --- | --- |
| O | 1 | 1.633 | 46.324 | 59.676 | 89.791 | 333 | 47.56 | 13.92 |
| O | 1 | 1.628 | 47.533 | 60.545 | 90.333 | 348 | 49.53 | 14.54 |
| O | 1 | 1.631 | 47.530 | 60.433 | 90.222 | 344 | 49.28 | 14.41 |
| Si | 1 | 1.636 | 39.708 | 53.414 | 85.561 | 370 | 19.47 | 5.32 |
| Si | 1 | 2.276 | 35.128 | 49.913 | 83.419 | 266 | 14.81 | 3.90 |
| Si | 1 | 1.633 | 40.218 | 53.731 | 85.744 | 378 | 19.89 | 5.45 |
| Si | 1 | 2.277 | 34.707 | 49.698 | 83.307 | 261 | 14.52 | 3.82 |
| Si | 1 | 1.636 | 44.518 | 57.205 | 87.886 | 482 | 24.51 | 6.87 |
| Si | 1 | 1.628 | 44.952 | 57.515 | 88.095 | 493 | 24.92 | 7.01 |
| Si | 1 | 2.276 | 34.879 | 49.753 | 83.331 | 262 | 14.60 | 3.84 |
| Si | 1 | 2.268 | 35.259 | 49.995 | 83.465 | 268 | 14.92 | 3.93 |
| Si | 1 | 2.271 | 35.252 | 49.985 | 83.459 | 268 | 14.90 | 3.93 |
| Se | 1 | 2.264 | 13.662 | 40.962 | 78.674 | 141 | 1.06 | 0.27 |
| Se | 1 | 2.530 | 13.276 | 40.742 | 78.552 | 125 | 0.95 | 0.24 |
| Se | 1 | 2.535 | 13.189 | 40.707 | 78.534 | 123 | 0.93 | 0.24 |
| Se | 1 | 2.260 | 14.039 | 41.026 | 78.706 | 145 | 1.09 | 0.28 |
| Se | 1 | 2.268 | 13.534 | 40.949 | 78.666 | 140 | 1.05 | 0.27 |
| Se | 1 | 2.262 | 14.599 | 41.318 | 78.863 | 165 | 1.23 | 0.32 |
| Se | 1 | 2.273 | 14.278 | 41.264 | 78.837 | 162 | 1.20 | 0.31 |
| Se | 1 | 2.280 | 13.919 | 41.073 | 78.731 | 148 | 1.11 | 0.28 |
| Se | 1 | 2.277 | 13.246 | 40.870 | 78.625 | 135 | 1.01 | 0.26 |
| Se | 1 | 2.276 | 13.422 | 40.889 | 78.635 | 136 | 1.02 | 0.26 |
| Se | 1 | 2.542 | 12.821 | 40.621 | 78.490 | 117 | 0.89 | 0.23 |
| Se | 1 | 2.278 | 14.191 | 41.247 | 78.829 | 161 | 1.19 | 0.31 |
| Se | 1 | 2.270 | 13.378 | 40.886 | 78.635 | 136 | 1.02 | 0.26 |
| Se | 1 | 2.282 | 13.297 | 40.843 | 78.611 | 133 | 1.00 | 0.26 |
| Se | 1 | 2.279 | 13.345 | 40.881 | 78.631 | 136 | 1.02 | 0.26 |
| Se | 1 | 2.271 | 13.556 | 40.971 | 78.679 | 142 | 1.06 | 0.27 |
| Se | 1 | 2.263 | 14.088 | 41.282 | 78.849 | 164 | 1.21 | 0.31 |
| Se | 1 | 2.279 | 13.089 | 40.856 | 78.618 | 134 | 1.00 | 0.26 |
| Se | 1 | 2.277 | 14.095 | 41.208 | 78.808 | 158 | 1.18 | 0.30 |
| Se | 1 | 2.260 | 13.810 | 41.012 | 78.700 | 144 | 1.08 | 0.28 |
| Se | 1 | 2.276 | 13.389 | 40.879 | 78.630 | 135 | 1.02 | 0.26 |
| Se | 1 | 2.531 | 13.121 | 40.699 | 78.530 | 123 | 0.93 | 0.24 |
| Se | 1 | 2.277 | 13.527 | 40.914 | 78.647 | 138 | 1.03 | 0.26 |
| Se | 1 | 2.276 | 13.220 | 40.861 | 78.621 | 134 | 1.01 | 0.26 |
| Se | 1 | 2.260 | 14.161 | 41.301 | 78.859 | 165 | 1.22 | 0.32 |
| Se | 1 | 2.272 | 14.227 | 41.255 | 78.833 | 162 | 1.20 | 0.31 |
| Se | 1 | 2.271 | 13.347 | 40.880 | 78.631 | 136 | 1.02 | 0.26 |
| Sn | 1 | 2.530 | 13.839 | 40.993 | 78.682 | 213 | 0.72 | 0.18 |
| Sn | 1 | 2.539 | 13.746 | 40.920 | 78.645 | 206 | 0.69 | 0.18 |
| Sn | 1 | 2.531 | 13.933 | 41.022 | 78.697 | 216 | 0.73 | 0.18 |
| Sn | 1 | 2.516 | 13.900 | 41.046 | 78.711 | 219 | 0.73 | 0.19 |
| Sn | 1 | 2.538 | 13.762 | 40.947 | 78.658 | 209 | 0.70 | 0.18 |
| Sn | 1 | 2.533 | 13.897 | 40.989 | 78.680 | 213 | 0.71 | 0.18 |

### Ordering F1-1

The phonons are the learned potential's, from a supercell of 1665 atoms and a mesh of 16×6×4 wave vectors. Distances are those of its static structure, with no thermal expansion.

#### Near contacts

Each row is a set of contacts that symmetry makes equal, in the first shell of its two elements. Two elements are listed if their shortest distance is within 1.25 times the larger of their nearest-neighbour distances. A shell ends at the widest gap in their distances that begins within 1.35 times the shortest. σ² is in Å². The last column is the share of the two atoms' separate motion at 300 K that their moving together removes.

| Pair | Length (Å) | In the primitive cell | σ² at 20 K | σ² at 100 K | σ² at 200 K | σ² at 300 K | σ² at 450 K | σ² at 600 K | Correlation |
| --- | --- | --- | --- | --- | --- | --- | --- | --- | --- |
| Si–O | 1.625 | 1 | 0.0018 | 0.0018 | 0.0019 | 0.0019 | 0.0021 | 0.0024 | 93% |
| Si–O | 1.626 | 1 | 0.0018 | 0.0018 | 0.0019 | 0.0019 | 0.0021 | 0.0024 | 93% |
| Si–O | 1.636 | 1 | 0.0019 | 0.0019 | 0.0019 | 0.0020 | 0.0022 | 0.0025 | 93% |
| Si–O | 1.636 | 1 | 0.0019 | 0.0019 | 0.0019 | 0.0020 | 0.0022 | 0.0025 | 93% |
| Si–O | 1.637 | 1 | 0.0019 | 0.0019 | 0.0019 | 0.0020 | 0.0022 | 0.0026 | 92% |
| Si–O | 1.637 | 1 | 0.0019 | 0.0019 | 0.0019 | 0.0020 | 0.0022 | 0.0026 | 92% |
| Si–Se | 2.258 | 1 | 0.0019 | 0.0019 | 0.0022 | 0.0027 | 0.0035 | 0.0044 | 92% |
| Si–Se | 2.259 | 1 | 0.0019 | 0.0020 | 0.0023 | 0.0027 | 0.0036 | 0.0046 | 90% |
| Si–Se | 2.264 | 1 | 0.0019 | 0.0020 | 0.0022 | 0.0027 | 0.0036 | 0.0046 | 91% |
| Si–Se | 2.265 | 1 | 0.0020 | 0.0020 | 0.0023 | 0.0028 | 0.0037 | 0.0047 | 91% |
| Si–Se | 2.269 | 1 | 0.0019 | 0.0020 | 0.0023 | 0.0028 | 0.0037 | 0.0047 | 91% |
| Si–Se | 2.270 | 1 | 0.0020 | 0.0020 | 0.0023 | 0.0027 | 0.0036 | 0.0046 | 91% |
| Si–Se | 2.271 | 1 | 0.0020 | 0.0020 | 0.0023 | 0.0027 | 0.0036 | 0.0046 | 90% |
| Si–Se | 2.272 | 1 | 0.0019 | 0.0020 | 0.0023 | 0.0028 | 0.0037 | 0.0047 | 91% |
| Si–Se | 2.272 | 1 | 0.0020 | 0.0021 | 0.0024 | 0.0029 | 0.0038 | 0.0049 | 91% |
| Si–Se | 2.272 | 1 | 0.0019 | 0.0020 | 0.0023 | 0.0028 | 0.0037 | 0.0047 | 92% |
| Si–Se | 2.274 | 1 | 0.0020 | 0.0021 | 0.0024 | 0.0029 | 0.0039 | 0.0049 | 91% |
| Si–Se | 2.274 | 1 | 0.0020 | 0.0021 | 0.0024 | 0.0029 | 0.0038 | 0.0049 | 92% |
| Si–Se | 2.275 | 1 | 0.0020 | 0.0021 | 0.0024 | 0.0029 | 0.0039 | 0.0049 | 91% |
| Si–Se | 2.275 | 1 | 0.0019 | 0.0020 | 0.0023 | 0.0028 | 0.0037 | 0.0047 | 90% |
| Si–Se | 2.275 | 1 | 0.0020 | 0.0021 | 0.0024 | 0.0029 | 0.0039 | 0.0050 | 92% |
| Si–Se | 2.275 | 1 | 0.0020 | 0.0020 | 0.0023 | 0.0028 | 0.0037 | 0.0048 | 91% |
| Si–Se | 2.276 | 1 | 0.0020 | 0.0021 | 0.0024 | 0.0029 | 0.0038 | 0.0049 | 91% |
| Si–Se | 2.276 | 1 | 0.0020 | 0.0020 | 0.0023 | 0.0028 | 0.0038 | 0.0048 | 91% |
| Si–Se | 2.277 | 1 | 0.0020 | 0.0020 | 0.0023 | 0.0028 | 0.0038 | 0.0048 | 91% |
| Si–Se | 2.277 | 1 | 0.0020 | 0.0020 | 0.0023 | 0.0028 | 0.0037 | 0.0048 | 90% |
| Si–Se | 2.278 | 1 | 0.0020 | 0.0021 | 0.0024 | 0.0029 | 0.0038 | 0.0048 | 91% |
| Si–Se | 2.278 | 1 | 0.0020 | 0.0021 | 0.0024 | 0.0029 | 0.0039 | 0.0050 | 91% |
| Si–Se | 2.279 | 1 | 0.0020 | 0.0021 | 0.0024 | 0.0029 | 0.0038 | 0.0049 | 92% |
| Si–Se | 2.279 | 1 | 0.0020 | 0.0021 | 0.0024 | 0.0029 | 0.0039 | 0.0050 | 91% |
| Si–Se | 2.280 | 1 | 0.0020 | 0.0021 | 0.0024 | 0.0029 | 0.0038 | 0.0049 | 91% |
| Si–Se | 2.281 | 1 | 0.0020 | 0.0021 | 0.0024 | 0.0029 | 0.0038 | 0.0049 | 91% |
| Si–Se | 2.281 | 1 | 0.0020 | 0.0021 | 0.0024 | 0.0029 | 0.0039 | 0.0050 | 90% |
| Si–Se | 2.282 | 1 | 0.0020 | 0.0021 | 0.0024 | 0.0029 | 0.0039 | 0.0050 | 91% |
| Si–Se | 2.283 | 1 | 0.0021 | 0.0021 | 0.0024 | 0.0030 | 0.0040 | 0.0051 | 91% |
| Si–Se | 2.291 | 1 | 0.0020 | 0.0021 | 0.0024 | 0.0030 | 0.0040 | 0.0050 | 90% |
| Si–Sn | 3.089 | 1 | 0.0023 | 0.0027 | 0.0037 | 0.0050 | 0.0070 | 0.0092 | 76% |
| Si–Sn | 3.542 | 1 | 0.0028 | 0.0039 | 0.0062 | 0.0086 | 0.0125 | 0.0165 | 64% |
| Si–Sn | 3.547 | 1 | 0.0028 | 0.0039 | 0.0062 | 0.0087 | 0.0127 | 0.0167 | 65% |
| Si–Sn | 3.573 | 1 | 0.0028 | 0.0039 | 0.0061 | 0.0086 | 0.0124 | 0.0163 | 66% |
| Si–Sn | 3.644 | 1 | 0.0030 | 0.0043 | 0.0067 | 0.0094 | 0.0137 | 0.0180 | 64% |
| Si–Sn | 3.667 | 1 | 0.0030 | 0.0043 | 0.0068 | 0.0096 | 0.0139 | 0.0183 | 65% |
| Si–Sn | 3.678 | 1 | 0.0031 | 0.0044 | 0.0070 | 0.0099 | 0.0143 | 0.0189 | 65% |
| Si–Sn | 3.679 | 1 | 0.0030 | 0.0042 | 0.0066 | 0.0092 | 0.0134 | 0.0176 | 66% |
| Si–Sn | 3.682 | 1 | 0.0031 | 0.0044 | 0.0069 | 0.0098 | 0.0142 | 0.0187 | 66% |
| Si–Sn | 3.691 | 1 | 0.0030 | 0.0043 | 0.0067 | 0.0094 | 0.0136 | 0.0179 | 67% |
| Si–Sn | 3.707 | 1 | 0.0031 | 0.0045 | 0.0072 | 0.0102 | 0.0148 | 0.0195 | 64% |
| Sn–Se | 2.521 | 1 | 0.0015 | 0.0016 | 0.0021 | 0.0029 | 0.0041 | 0.0054 | 91% |
| Sn–Se | 2.527 | 1 | 0.0015 | 0.0016 | 0.0022 | 0.0030 | 0.0042 | 0.0055 | 92% |
| Sn–Se | 2.528 | 1 | 0.0015 | 0.0016 | 0.0022 | 0.0030 | 0.0043 | 0.0056 | 91% |
| Sn–Se | 2.530 | 1 | 0.0015 | 0.0017 | 0.0023 | 0.0031 | 0.0044 | 0.0057 | 91% |
| Sn–Se | 2.532 | 1 | 0.0015 | 0.0017 | 0.0023 | 0.0031 | 0.0044 | 0.0058 | 92% |
| Sn–Se | 2.532 | 1 | 0.0015 | 0.0016 | 0.0023 | 0.0031 | 0.0044 | 0.0057 | 91% |
| Sn–Se | 2.532 | 1 | 0.0015 | 0.0017 | 0.0023 | 0.0031 | 0.0044 | 0.0058 | 91% |
| Sn–Se | 2.533 | 1 | 0.0015 | 0.0016 | 0.0023 | 0.0030 | 0.0043 | 0.0057 | 91% |
| Sn–Se | 2.533 | 1 | 0.0015 | 0.0017 | 0.0023 | 0.0031 | 0.0044 | 0.0058 | 91% |
| Sn–Se | 2.534 | 1 | 0.0015 | 0.0016 | 0.0023 | 0.0031 | 0.0044 | 0.0057 | 91% |
| Sn–Se | 2.535 | 1 | 0.0015 | 0.0017 | 0.0023 | 0.0031 | 0.0044 | 0.0058 | 91% |
| Sn–Se | 2.535 | 1 | 0.0015 | 0.0017 | 0.0023 | 0.0031 | 0.0044 | 0.0057 | 91% |
| Sn–Se | 2.536 | 1 | 0.0015 | 0.0017 | 0.0023 | 0.0032 | 0.0045 | 0.0059 | 91% |
| Sn–Se | 2.538 | 1 | 0.0015 | 0.0017 | 0.0023 | 0.0031 | 0.0044 | 0.0058 | 91% |
| Sn–Se | 2.538 | 1 | 0.0016 | 0.0017 | 0.0024 | 0.0032 | 0.0046 | 0.0060 | 91% |
| Sn–Se | 2.539 | 1 | 0.0015 | 0.0017 | 0.0023 | 0.0032 | 0.0045 | 0.0059 | 92% |
| Sn–Se | 2.539 | 1 | 0.0015 | 0.0017 | 0.0023 | 0.0032 | 0.0045 | 0.0059 | 91% |
| Sn–Se | 2.540 | 1 | 0.0015 | 0.0017 | 0.0023 | 0.0031 | 0.0045 | 0.0059 | 90% |
| Sn–Se | 2.541 | 1 | 0.0015 | 0.0017 | 0.0023 | 0.0032 | 0.0045 | 0.0060 | 91% |
| Sn–Se | 2.543 | 1 | 0.0015 | 0.0017 | 0.0024 | 0.0032 | 0.0046 | 0.0060 | 91% |
| Sn–Se | 2.544 | 1 | 0.0016 | 0.0017 | 0.0024 | 0.0033 | 0.0047 | 0.0061 | 91% |
| Sn–Se | 2.557 | 1 | 0.0016 | 0.0018 | 0.0025 | 0.0034 | 0.0048 | 0.0063 | 89% |
| Sn–Se | 2.565 | 1 | 0.0016 | 0.0018 | 0.0026 | 0.0035 | 0.0050 | 0.0066 | 89% |
| Sn–Se | 2.565 | 1 | 0.0016 | 0.0018 | 0.0026 | 0.0035 | 0.0050 | 0.0066 | 89% |

Where a shell is narrow, a measurement sees its thermal σ² and the static variance of its lengths added together. By kind, and split at any gap of over 0.2 Å, these are:

| Pair | Contacts in the primitive cell | Mean length (Å) | Static variance (Å²) | Thermal σ² at 20 K (Å²) | At 300 K | Range of lengths (Å) | Range of σ² at 300 K |
| --- | --- | --- | --- | --- | --- | --- | --- |
| Si–O | 6 | 1.633 | 0.0000 | 0.0019 | 0.0020 | 1.625 to 1.637 | 0.0019 to 0.0020 |
| Si–Se | 30 | 2.275 | 0.0000 | 0.0020 | 0.0029 | 2.258 to 2.291 | 0.0027 to 0.0030 |
| Si–Sn from 3.09 Å | 1 | 3.089 | 0.0000 | 0.0023 | 0.0050 | 3.089 to 3.089 | 0.0050 to 0.0050 |
| Si–Sn from 3.54 Å | 10 | 3.641 | 0.0035 | 0.0030 | 0.0093 | 3.542 to 3.707 | 0.0086 to 0.0102 |
| Sn–Se | 24 | 2.538 | 0.0001 | 0.0015 | 0.0031 | 2.521 to 2.565 | 0.0029 to 0.0035 |

#### Pair distribution

Every pair within 13.5 Å adds a Gaussian of variance σ² at its distance. With ρᵢⱼ(r) the pairs of two elements per Å and per atom, each counted from both of its atoms, ρ the atoms per Å³ and w an element's weight, G(r) = Σ wᵢ·wⱼ·ρᵢⱼ(r)/(⟨w⟩²·r) − 4πr·ρ. Here ρ = 1/26.557. For X-rays w is taken as the atomic number, and for neutrons it is the natural element's scattering length in pymatgen's table. At 300 K, in 1/Å²:

| r (Å) | X-rays | neutrons |
| --- | --- | --- |
| 1.20 | −0.57 | −0.57 |
| 1.30 | −0.62 | −0.62 |
| 1.40 | −0.66 | −0.66 |
| 1.50 | −0.71 | −0.70 |
| 1.60 | −0.62 | −0.17 |
| 1.70 | −0.75 | −0.57 |
| 1.80 | −0.85 | −0.85 |
| 1.90 | −0.90 | −0.90 |
| 2.00 | −0.95 | −0.95 |
| 2.10 | −0.98 | −0.98 |
| 2.20 | −0.15 | 0.18 |
| 2.30 | 0.89 | 1.63 |
| 2.40 | −0.70 | −0.77 |
| 2.50 | 3.25 | 1.39 |
| 2.60 | 1.67 | 0.52 |
| 2.70 | −1.17 | −1.10 |
| 2.80 | −1.31 | −1.26 |
| 2.90 | −1.30 | −1.25 |
| 3.00 | −1.28 | −1.16 |
| 3.10 | −1.24 | −0.93 |
| 3.20 | −1.11 | −0.65 |
| 3.30 | −0.82 | −0.70 |
| 3.40 | −0.53 | −0.43 |
| 3.50 | 0.34 | 0.58 |
| 3.60 | 1.00 | 1.27 |
| 3.70 | 1.52 | 1.74 |
| 3.80 | 1.83 | 1.95 |
| 3.90 | 1.97 | 2.04 |
| 4.00 | 1.65 | 1.71 |
| 4.10 | 0.94 | 0.94 |
| 4.20 | 0.28 | 0.25 |
| 4.30 | −0.04 | −0.07 |
| 4.40 | −0.06 | −0.11 |
| 4.50 | 0.12 | 0.04 |
| 4.60 | 0.35 | 0.23 |
| 4.70 | 0.37 | 0.24 |
| 4.80 | 0.09 | −0.02 |
| 4.90 | −0.38 | −0.50 |
| 5.00 | −0.84 | −0.94 |
| 5.10 | −1.16 | −1.26 |
| 5.20 | −1.40 | −1.48 |
| 5.30 | −1.57 | −1.56 |
| 5.40 | −1.63 | −1.50 |
| 5.50 | −1.49 | −1.34 |
| 5.60 | −1.10 | −1.08 |
| 5.70 | −0.55 | −0.67 |
| 5.80 | −0.04 | −0.15 |
| 5.90 | 0.53 | 0.45 |
| 6.00 | 1.07 | 0.98 |
| 6.10 | 1.32 | 1.21 |
| 6.20 | 1.18 | 1.06 |
| 6.30 | 0.78 | 0.68 |
| 6.40 | 0.40 | 0.32 |
| 6.50 | 0.20 | 0.15 |
| 6.60 | 0.11 | 0.08 |
| 6.70 | −0.01 | −0.01 |
| 6.80 | −0.19 | −0.11 |
| 6.90 | −0.31 | −0.12 |
| 7.00 | −0.30 | 0.00 |
| 7.10 | −0.16 | 0.17 |
| 7.20 | 0.07 | 0.37 |
| 7.30 | 0.39 | 0.62 |
| 7.40 | 0.77 | 0.89 |
| 7.50 | 1.07 | 1.11 |
| 7.60 | 1.16 | 1.17 |
| 7.70 | 1.03 | 1.03 |
| 7.80 | 0.73 | 0.71 |
| 7.90 | 0.31 | 0.23 |
| 8.00 | −0.15 | −0.30 |

#### Kinetic energies and isotopes

An atom's kinetic energy K is half of its share of every mode's energy, and its mean force constant is its mass times its mean square angular frequency. K exceeds the classical 3kT/2 by an amount that, when hot, goes as the force constant over the mass, so among one element's sites the stiffest draws the heavy isotopes most. Modes too soft to count elsewhere are given their classical energy here. For a nominal isotope one unit heavier than the element's mean mass m, whether or not it has one, ln β = (K/kT − 3/2)/(m + 1), to first order in the mass. For the first site below at 300 K that is (59.519/25.852 − 1.5)/(16.00 + 1) = 47.20×10⁻³. Between two phases at equilibrium the difference of their 1000 ln β is the vibrational part of the fractionation, per thousand. In the heaviest elements the nucleus's size matters more.

| Element | Atoms | Nearest neighbour (Å) | K at 20 K (meV) | K at 300 K | K at 600 K | Force constant (N/m) | 1000 ln β at 300 K | At 600 K |
| --- | --- | --- | --- | --- | --- | --- | --- | --- |
| O | 1 | 1.636 | 46.161 | 59.519 | 89.674 | 329 | 47.20 | 13.79 |
| O | 1 | 1.625 | 47.782 | 60.723 | 90.441 | 351 | 49.94 | 14.66 |
| O | 1 | 1.626 | 47.550 | 60.559 | 90.342 | 348 | 49.56 | 14.55 |
| Si | 1 | 1.636 | 39.929 | 53.603 | 85.675 | 375 | 19.72 | 5.40 |
| Si | 1 | 2.270 | 35.104 | 49.902 | 83.417 | 266 | 14.79 | 3.90 |
| Si | 1 | 2.272 | 35.182 | 49.943 | 83.436 | 267 | 14.85 | 3.91 |
| Si | 1 | 1.636 | 44.343 | 57.031 | 87.779 | 477 | 24.28 | 6.80 |
| Si | 1 | 1.625 | 45.185 | 57.705 | 88.222 | 500 | 25.17 | 7.09 |
| Si | 1 | 1.637 | 40.099 | 53.641 | 85.685 | 375 | 19.77 | 5.41 |
| Si | 1 | 2.274 | 35.063 | 49.867 | 83.393 | 265 | 14.75 | 3.88 |
| Si | 1 | 2.277 | 35.249 | 49.983 | 83.460 | 268 | 14.90 | 3.93 |
| Si | 1 | 2.274 | 35.206 | 49.967 | 83.450 | 267 | 14.88 | 3.92 |
| Se | 1 | 2.275 | 13.529 | 41.015 | 78.702 | 145 | 1.08 | 0.28 |
| Se | 1 | 2.272 | 13.810 | 41.169 | 78.789 | 156 | 1.16 | 0.30 |
| Se | 1 | 2.281 | 13.786 | 41.114 | 78.758 | 152 | 1.13 | 0.29 |
| Se | 1 | 2.258 | 13.774 | 41.005 | 78.697 | 144 | 1.08 | 0.28 |
| Se | 1 | 2.277 | 14.026 | 41.213 | 78.811 | 159 | 1.18 | 0.30 |
| Se | 1 | 2.533 | 13.158 | 40.715 | 78.538 | 124 | 0.94 | 0.24 |
| Se | 1 | 2.274 | 13.292 | 40.894 | 78.638 | 137 | 1.02 | 0.26 |
| Se | 1 | 2.275 | 13.281 | 40.867 | 78.624 | 135 | 1.01 | 0.26 |
| Se | 1 | 2.272 | 13.692 | 41.052 | 78.721 | 147 | 1.10 | 0.28 |
| Se | 1 | 2.276 | 14.146 | 41.232 | 78.821 | 160 | 1.19 | 0.31 |
| Se | 1 | 2.274 | 13.339 | 40.872 | 78.626 | 135 | 1.01 | 0.26 |
| Se | 1 | 2.264 | 13.694 | 40.970 | 78.678 | 142 | 1.06 | 0.27 |
| Se | 1 | 2.530 | 12.885 | 40.628 | 78.494 | 118 | 0.89 | 0.23 |
| Se | 1 | 2.535 | 13.040 | 40.685 | 78.523 | 122 | 0.92 | 0.23 |
| Se | 1 | 2.534 | 13.175 | 40.720 | 78.541 | 124 | 0.94 | 0.24 |
| Se | 1 | 2.272 | 13.353 | 40.903 | 78.643 | 137 | 1.03 | 0.26 |
| Se | 1 | 2.259 | 14.043 | 41.027 | 78.706 | 145 | 1.09 | 0.28 |
| Se | 1 | 2.278 | 14.252 | 41.239 | 78.824 | 160 | 1.19 | 0.31 |
| Se | 1 | 2.265 | 14.682 | 41.344 | 78.877 | 167 | 1.24 | 0.32 |
| Se | 1 | 2.275 | 13.516 | 40.918 | 78.650 | 138 | 1.04 | 0.26 |
| Se | 1 | 2.270 | 14.380 | 41.356 | 78.887 | 169 | 1.25 | 0.32 |
| Se | 1 | 2.532 | 12.767 | 40.622 | 78.491 | 118 | 0.89 | 0.23 |
| Se | 1 | 2.279 | 14.141 | 41.156 | 78.779 | 155 | 1.15 | 0.30 |
| Se | 1 | 2.541 | 12.957 | 40.650 | 78.505 | 119 | 0.91 | 0.23 |
| Se | 1 | 2.275 | 14.157 | 41.253 | 78.832 | 162 | 1.20 | 0.31 |
| Se | 1 | 2.269 | 13.463 | 40.903 | 78.644 | 137 | 1.03 | 0.26 |
| Se | 1 | 2.278 | 13.309 | 40.898 | 78.640 | 137 | 1.03 | 0.26 |
| Sn | 1 | 2.521 | 13.928 | 41.067 | 78.723 | 221 | 0.74 | 0.19 |
| Sn | 1 | 2.538 | 13.706 | 40.911 | 78.640 | 205 | 0.69 | 0.18 |
| Sn | 1 | 2.533 | 13.894 | 41.007 | 78.689 | 215 | 0.72 | 0.18 |
| Sn | 1 | 2.535 | 13.767 | 40.960 | 78.664 | 210 | 0.71 | 0.18 |
| Sn | 1 | 2.534 | 13.768 | 40.948 | 78.659 | 209 | 0.70 | 0.18 |
| Sn | 1 | 2.530 | 13.854 | 40.976 | 78.673 | 211 | 0.71 | 0.18 |

### Limits

The motion is harmonic, so the peaks are symmetric. These values have no error bar of their own. No separate long-range electric term is added to the phonons, so the splitting of longitudinal from transverse optical modes is missing at Γ and rough near it.

## Optical properties of Si3Sn2Se9O in polymorph F1

Values are weighted means over 2 orderings of this polymorph, ordering F1-80 (P1) (83%) and ordering F1-1 (P1) (16%), which together stand for 99% of its weight at 300 K. Each one's share includes the orderings that it stands for, which have no DFT of their own.

### Ordering F1-80 (P1)

#### Set-up

The cell has 45 atoms, and these vectors in Å, which fix the axes x, y and z and all fractional coordinates: a₁ = (4.7654, -0.0371, 0.0811); a₂ = (-2.4073, 15.2785, -0.1618); a₃ = (0.2403, -7.0893, 17.0163). The ground state is that of r²SCAN+rVV10 in VASP, at 600 eV on a 4×2×1 mesh, with 300 valence electrons.

```
       N       E                     dE             d eps       ncg     rms          rms(c)
DAV:   1    -0.653936054404E+03   -0.65394E+03   -0.74084E+00  3952   0.131E+01    0.474E+00
DAV:   2    -0.653868257163E+03    0.67797E-01   -0.78066E-01  4520   0.677E+00    0.367E+00
DAV:   3    -0.653894397223E+03   -0.26140E-01   -0.45593E-01  4464   0.253E+00    0.655E-01
DAV:   4    -0.653878377647E+03    0.16020E-01   -0.90191E-02  4424   0.170E+00    0.438E-01
DAV:   5    -0.653878700096E+03   -0.32245E-03   -0.13325E-02  4472   0.549E-01    0.157E-01
DAV:   6    -0.653878625867E+03    0.74228E-04   -0.10583E-03  4432   0.234E-01    0.832E-02
DAV:   7    -0.653878400701E+03    0.22517E-03   -0.34654E-04  3896   0.103E-01    0.288E-02
DAV:   8    -0.653878439827E+03   -0.39126E-04   -0.30256E-05  2384   0.612E-02    0.136E-02
DAV:   9    -0.653878369918E+03    0.69908E-04   -0.28038E-05  2424   0.534E-02    0.966E-03
DAV:  10    -0.653878396441E+03   -0.26523E-04   -0.83329E-06  2032   0.478E-02    0.396E-03
DAV:  11    -0.653878397695E+03   -0.12533E-05   -0.68128E-06  1992   0.341E-02
   1 F= -.65387840E+03 E0= -.65387840E+03  d E =-.525828E-16
```

Its density was then held while many empty bands were found on other meshes. ε₂ is the sum of the squared dipoles of all the vertical transitions at each energy, broadened by Gaussians of 0.1 eV, since tetrahedra need too much memory in so large a cell. This treats electrons and holes as independent, so it has no excitons, no local fields and no transitions that need a phonon. These are the optical run's main settings.

```
ENCUT = 600
NBANDS = 491
ISMEAR = 0
SIGMA = 0.1
METAGGA = R2SCAN
LUSE_VDW = True
BPARAM = 11.95
CPARAM = 0.0093
ICHARG = 11
LOPTICS = True
OMEGAMAX = 120
NEDOS = 12001
CSHIFT = 1e-06
```

#### Convergence

Both meshes are moved off Γ by half a step, along each axis that has more than one point. A point that lies right on a light band's edge gives that edge too much weight, and here the edge is at Γ.

On the 5×2×1 mesh VASP's real part begins with the static tensor:

```
  frequency dependent      REAL DIELECTRIC FUNCTION (independent particle, no local field effects) density-density
     E(ev)        X           Y           Z
    0.000000    5.885937    7.066912    6.367391
```

On the 7×3×2 mesh VASP's real part begins with the static tensor:

```
  frequency dependent      REAL DIELECTRIC FUNCTION (independent particle, no local field effects) density-density
     E(ev)        X           Y           Z
    0.000000    5.891287    7.061553    6.340338
```

| Mesh | Distinct points | Bands | Complete to (eV) | Least direct gap (eV) | ε₁(0) along x | Along y | Along z | Mean |
| --- | --- | --- | --- | --- | --- | --- | --- | --- |
| 5×2×1 | 5 | 496 | 22.95 | 1.885 | 5.884 | 7.066 | 6.366 | 6.439 |
| 7×3×2 | 21 | 496 | 22.91 | 1.855 | 5.890 | 7.060 | 6.339 | 6.430 |

A run is complete up to its top band's lowest level, measured from the valence top. VASP rounds the number of bands up to suit its processors, so two meshes can have unlike numbers. The finer mesh is the one used from here on. As a check, the static limit was also summed directly from the dipoles at the mesh's points, as ε = 1 + (8π e²/V) Σ w r²/ΔE, where r² is the squared dipole as a mean over x, y and z, with e² = 14.400 eV Å, V = 1233.02 Å³ and w each point's weight with its spins. That gives 6.430, against 6.431 from VASP. Up to 20 eV, where both runs are complete, this sum is 6.399 on the coarser mesh and 6.390 on the finer. The table shows how this sum and the oscillator strengths build up with the transitions' energy.

| Up to (eV) | ε₁(0) so far | Electrons' worth of strength |
| --- | --- | --- |
| 2 | 1.027 | 0.09 |
| 3 | 1.619 | 3.57 |
| 4 | 2.261 | 10.66 |
| 5 | 3.137 | 26.69 |
| 6 | 4.054 | 51.41 |
| 7 | 4.793 | 79.16 |
| 8 | 5.332 | 106.10 |
| 9 | 5.693 | 129.30 |
| 10 | 5.928 | 148.13 |
| 12 | 6.173 | 173.98 |
| 14 | 6.281 | 190.03 |
| 16 | 6.337 | 201.20 |
| 18 | 6.370 | 209.63 |
| 20 | 6.390 | 216.13 |
| 22 | 6.403 | 221.03 |
| 24 | 6.410 | 224.60 |
| 26 | 6.415 | 227.22 |
| 28 | 6.419 | 229.88 |
| 30 | 6.421 | 231.01 |
| all | 6.430 | 242.47 |

A complete set of bands would give about the cell's 300 electrons, so 58 are missing, all in transitions above 22.91 eV. One electron's strength at the energy ΔE adds (4π e² ħ²/mV)/ΔE² = 1.12 eV²/ΔE² to the static permittivity. So the permittivity here is too low, by at most 58 × 1.12/22.91² = 0.12, and by less as far as those transitions lie higher.

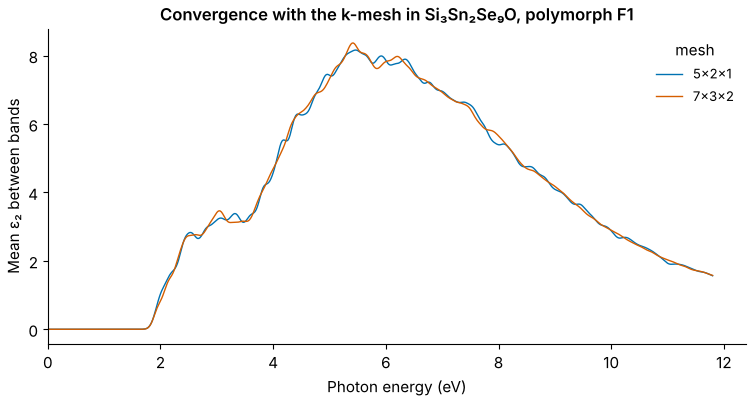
Ordering F1-80 (P1). The mean ε₂ of transitions between bands on each k-mesh, as calculated, with no shift and no further smoothing.

#### The gap

The band edges were sought on the finer mesh and in a further run at the held density, at Γ and at the band edges' own points. These are VASP's levels in eV round the gap, where the edges and the least direct gap lie.

```
 k-point     4 :       0.5000    0.1667    0.2500
  band No.  band energies     occupation
    149       1.7676      2.00000
    150       1.8112      2.00000
    151       3.7090      0.00000
    152       3.8298      0.00000
 k-point     3 :       0.0000    0.0000    0.0000
  band No.  band energies     occupation
    149       1.4834      2.00000
    150       1.6549      2.00000
    151       3.4650      0.00000
    152       3.7810      0.00000
```

So r²SCAN+rVV10 has the valence top at (0.5, 0.167, 0.25) and the conduction bottom at Γ, and its gap is 3.4650 − 1.8112 = 1.654 eV. The least direct gap is 1.810 eV, at Γ.

A semilocal functional tends to make gaps too narrow, so the levels were calculated again in the hybrid HSE06. A gap needs fewer k-points than a spectrum does. It was run at 500 eV on a 4×1×1 mesh, with the band edges' own points added at no weight where the mesh lacks them. r²SCAN was run first with the same settings and no rVV10, to give the starting orbitals and a gap to compare with.

```
 k-point     4 :       0.4000    0.5000    0.0000
  band No.  band energies     occupation
    149       1.7431      2.00000
    150       1.8160      2.00000
    151       3.6795      0.00000
    152       3.9042      0.00000
 k-point     1 :       0.0000    0.0000    0.0000
  band No.  band energies     occupation
    149       1.4929      2.00000
    150       1.6641      2.00000
    151       3.4974      0.00000
    152       3.8023      0.00000
```

Its gap is 3.4974 − 1.8160 = 1.681 eV, and its least direct gap among these few points 1.833 eV. The hybrid then took these settings and cycles.

```
ENCUT = 500
NBANDS = 176
GGA = PE
LHFCALC = True
HFSCREEN = 0.20787
PRECFOCK = Fast
```

```
       N       E                     dE             d eps       ncg     rms          rms(c)
DAV:   1    -0.253969328110E+03   -0.25397E+03   -0.71017E+00  2384   0.127E+01    0.207E+00
DAV:   2    -0.254068902118E+03   -0.99574E-01   -0.78549E-01  2736   0.364E+00    0.204E+00
DAV:   3    -0.254061539898E+03    0.73622E-02   -0.44439E-02  2400   0.118E+00    0.170E+00
DAV:   4    -0.254057384545E+03    0.41554E-02   -0.18000E-02  2208   0.497E-01    0.132E+00
DAV:   5    -0.254057090405E+03    0.29414E-03   -0.85719E-03  1840   0.426E-01    0.102E+00
DAV:   6    -0.254057211558E+03   -0.12115E-03   -0.16161E-03  1112   0.360E-01    0.776E-01
DAV:   7    -0.254057459256E+03   -0.24770E-03   -0.31347E-03  1040   0.468E-01
   1 F= -.25405746E+03 E0= -.25405746E+03  d E =-.572203E-15
```

These are its levels at every point that was run.

```
 k-point     1 :       0.0000    0.0000    0.0000
  band No.  band energies     occupation
    149       1.1596      2.00000
    150       1.3264      2.00000
    151       3.7158      0.00000
    152       4.0599      0.00000
 k-point     2 :       0.2500    0.0000    0.0000
  band No.  band energies     occupation
    149       1.2886      2.00000
    150       1.3782      2.00000
    151       3.9502      0.00000
    152       4.1400      0.00000
 k-point     3 :       0.5000    0.0000    0.0000
  band No.  band energies     occupation
    149       1.4476      2.00000
    150       1.4587      2.00000
    151       4.0251      0.00000
    152       4.0874      0.00000
 k-point     4 :       0.4000    0.5000    0.0000
  band No.  band energies     occupation
    149       1.3816      2.00000
    150       1.4652      2.00000
    151       3.9314      0.00000
    152       4.1530      0.00000
```

The valence top lies at (0.4, 0.5, 0) and the conduction bottom at Γ, so the gap is 3.7158 − 1.4652 = 2.251 eV. Among these points the least direct gap is 2.389 eV, at Γ. At the same settings the hybrid thus changes the gap by +0.569 eV. Those settings, with no rVV10, a lower cutoff and fewer points, take the gap from r²SCAN+rVV10's 1.654 to 1.681 eV, which no error bar here covers. Against the gap of the spectrum's own bands, HSE06's lies 2.2506 − 1.6538 = 0.5968 eV higher. Moving all their empty levels up by that puts their least direct gap at 1.810 + 0.597 = 2.41 eV.

For an error bar both were run again on a 3×1×1 mesh. First r²SCAN, then HSE06:

```
 k-point     3 :       0.4000    0.5000    0.0000
  band No.  band energies     occupation
    149       1.7439      2.00000
    150       1.8168      2.00000
    151       3.6796      0.00000
    152       3.9044      0.00000
 k-point     1 :       0.0000    0.0000    0.0000
  band No.  band energies     occupation
    149       1.4933      2.00000
    150       1.6648      2.00000
    151       3.4975      0.00000
    152       3.8024      0.00000
```

```
 k-point     3 :       0.4000    0.5000    0.0000
  band No.  band energies     occupation
    149       1.3825      2.00000
    150       1.4661      2.00000
    151       3.9317      0.00000
    152       4.1536      0.00000
 k-point     1 :       0.0000    0.0000    0.0000
  band No.  band energies     occupation
    149       1.1601      2.00000
    150       1.3259      2.00000
    151       3.7169      0.00000
    152       4.0606      0.00000
```

Here the gaps are 3.4975 − 1.8168 = 1.681 eV and 3.7169 − 1.4661 = 2.251 eV, so the hybrid's change is +0.570 eV. HSE06's gaps on the two meshes differ by |2.2506 − 2.2508| = 0.0002 eV.

Heavy atoms' orbitals make up part of the band edges, so r²SCAN was also run with spinors and spin–orbit coupling, self-consistently on a 3×1×1 mesh with the band edges' own points added. These are the edges without the coupling, and then with it, where each level holds one electron.

```
 k-point     3 :       0.4000    0.5000    0.0000
  band No.  band energies     occupation
    149       1.7439      2.00000
    150       1.8167      2.00000
    151       3.6796      0.00000
    152       3.9044      0.00000
 k-point     1 :       0.0000    0.0000    0.0000
  band No.  band energies     occupation
    149       1.4933      2.00000
    150       1.6648      2.00000
    151       3.4975      0.00000
    152       3.8024      0.00000
```

```
 k-point     4 :       0.4000    0.5000    0.0000
  band No.  band energies     occupation
    297       1.7449      1.00000
    298       1.7485      1.00000
    299       1.8160      1.00000
    300       1.8238      1.00000
    301       3.6818      0.00000
    302       3.6841      0.00000
    303       3.9030      0.00000
    304       3.9091      0.00000
 k-point     1 :       0.0000    0.0000    0.0000
  band No.  band energies     occupation
    297       1.5306      1.00000
    298       1.5306      1.00000
    299       1.6990      1.00000
    300       1.6990      1.00000
    301       3.5010      0.00000
    302       3.5010      0.00000
    303       3.8050      0.00000
    304       3.8050      0.00000
```

The gap goes from 3.4975 − 1.8167 = 1.681 eV to 3.5010 − 1.8238 = 1.677 eV, a change of -0.004 eV. Added to HSE06's gap, that gives 2.25 eV. The spectrum below leaves the coupling out.

#### Which transitions are allowed

A transition's oscillator strength along an axis is f = ΔE |r|² / (ħ²/2m), with r the dipole between its two states, read from VASP's file WAVEDER. It is added up over degenerate levels, for one spin. ħ²/2m is 3.810 eV Å². Here and below, physical constants are CODATA's. V1 is the highest filled band and C1 the lowest empty one. Here a transition counts as allowed if f reaches 0.05 along some axis, as forbidden if it stays under 0.001, and as weak in between. These are the lowest at the points of the further run, among those from at most the 11 highest filled bands to at most the 7 lowest empty ones, with r²SCAN+rVV10's own energies.

At (0.357, 0.5, 0.25):

| ΔE (eV) | From | To | r² along x, y, z (Å²) | f along x | f along y | f along z | Kind |
| --- | --- | --- | --- | --- | --- | --- | --- |
| 1.855 | V1 (Se p 95%) | C1 (Se p 58% and Sn s 26%) | 0.0249, 0.1878, 0.0089 | 0.0121 | 0.0915 | 0.0043 | allowed |
| 1.916 | V2 (Se p 94%) | C1 (Se p 58% and Sn s 26%) | 0.0159, 0.0668, 0.0043 | 0.0080 | 0.0336 | 0.0022 | weak |
| 2.025 | V3 (Se p 93%) | C1 (Se p 58% and Sn s 26%) | 0.1235, 0.0079, 0.0286 | 0.0656 | 0.0042 | 0.0152 | allowed |
| 2.103 | V1 (Se p 95%) | C2 (Se p 61% and Sn s 25%) | 0.1606, 0.0032, 0.0299 | 0.0886 | 0.0018 | 0.0165 | allowed |
| 2.163 | V2 (Se p 94%) | C2 (Se p 61% and Sn s 25%) | 0.0625, 0.0751, 0.0283 | 0.0355 | 0.0426 | 0.0161 | weak |
| 2.172 | V4 (Se p 93%) | C1 (Se p 58% and Sn s 26%) | 0.0203, 0.0673, 0.0083 | 0.0116 | 0.0384 | 0.0047 | weak |
| 2.178 | V1 (Se p 95%) | C3 (Se p 61% and Sn s 24%) | 0.0879, 0.0231, 0.0316 | 0.0502 | 0.0132 | 0.0181 | allowed |
| 2.217 | V5 (Se p 93%) | C1 (Se p 58% and Sn s 26%) | 0.0161, 0.0121, 0.0220 | 0.0093 | 0.0071 | 0.0128 | weak |
| 2.239 | V2 (Se p 94%) | C3 (Se p 61% and Sn s 24%) | 0.0530, 0.0015, 0.0461 | 0.0311 | 0.0009 | 0.0271 | weak |
| 2.269 | V1 (Se p 95%) | C4 (Se p 63% and Sn s 25%) | 0.0367, 0.1440, 0.0063 | 0.0218 | 0.0858 | 0.0038 | allowed |
| 2.272 | V3 (Se p 93%) | C2 (Se p 61% and Sn s 25%) | 0.0558, 0.0364, 0.0270 | 0.0333 | 0.0217 | 0.0161 | weak |
| 2.297 | V1 (Se p 95%) | C5 (Se p 62% and Sn s 24%) | 0.1298, 0.0317, 0.0135 | 0.0782 | 0.0191 | 0.0081 | allowed |

At (0.4, 0.5, 0):

| ΔE (eV) | From | To | r² along x, y, z (Å²) | f along x | f along y | f along z | Kind |
| --- | --- | --- | --- | --- | --- | --- | --- |
| 1.853 | V1 (Se p 95%) | C1 (Se p 60% and Sn s 26%) | 0.0438, 0.1639, 0.0114 | 0.0213 | 0.0797 | 0.0055 | allowed |
| 1.922 | V2 (Se p 94%) | C1 (Se p 60% and Sn s 26%) | 0.0371, 0.0359, 0.0244 | 0.0187 | 0.0181 | 0.0123 | weak |
| 2.007 | V3 (Se p 92%) | C1 (Se p 60% and Sn s 26%) | 0.0740, 0.0395, 0.0161 | 0.0390 | 0.0208 | 0.0085 | weak |
| 2.080 | V1 (Se p 95%) | C2 (Se p 60% and Sn s 25%) | 0.2061, 0.0033, 0.0037 | 0.1125 | 0.0018 | 0.0020 | allowed |
| 2.146 | V1 (Se p 95%) | C3 (Se p 61% and Sn s 24%) | 0.0296, 0.0041, 0.0580 | 0.0167 | 0.0023 | 0.0326 | weak |
| 2.149 | V2 (Se p 94%) | C2 (Se p 60% and Sn s 25%) | 0.1902, 0.0305, 0.0242 | 0.1073 | 0.0172 | 0.0136 | allowed |
| 2.161 | V4 (Se p 93%) | C1 (Se p 60% and Sn s 26%) | 0.0051, 0.2249, 0.0355 | 0.0029 | 0.1275 | 0.0201 | allowed |
| 2.216 | V2 (Se p 94%) | C3 (Se p 61% and Sn s 24%) | 0.0057, 0.0002, 0.0018 | 0.0033 | 0.0001 | 0.0010 | weak |
| 2.223 | V5 (Se p 93%) | C1 (Se p 60% and Sn s 26%) | 0.0245, 0.0144, 0.0061 | 0.0143 | 0.0084 | 0.0035 | weak |
| 2.234 | V3 (Se p 92%) | C2 (Se p 60% and Sn s 25%) | 0.0503, 0.0078, 0.0193 | 0.0295 | 0.0046 | 0.0113 | weak |
| 2.269 | V1 (Se p 95%) | C4 (Se p 64% and Sn s 24%) | 0.0783, 0.0350, 0.0470 | 0.0466 | 0.0208 | 0.0280 | weak |
| 2.301 | V3 (Se p 92%) | C3 (Se p 61% and Sn s 24%) | 0.0426, 0.0178, 0.0014 | 0.0257 | 0.0107 | 0.0008 | weak |

At Γ:

| ΔE (eV) | From | To | r² along x, y, z (Å²) | f along x | f along y | f along z | Kind |
| --- | --- | --- | --- | --- | --- | --- | --- |
| 1.810 | V1 (Se p 94%) | C1 (Se p 54%, Sn s 22% and Se s 13%) | 2.0128, 0.0001, 0.1476 | 0.9563 | 0.0000 | 0.0701 | allowed |
| 1.982 | V2 (Se p 94%) | C1 (Se p 54%, Sn s 22% and Se s 13%) | 0.0006, 0.4341, 0.7530 | 0.0003 | 0.2258 | 0.3916 | allowed |
| 1.998 | V3 (Se p 95%) | C1 (Se p 54%, Sn s 22% and Se s 13%) | 0.0056, 0.0016, 1.1121 | 0.0030 | 0.0008 | 0.5832 | allowed |
| 2.089 | V4 (Se p 96%) | C1 (Se p 54%, Sn s 22% and Se s 13%) | 0.4204, 0.0698, 0.2058 | 0.2305 | 0.0383 | 0.1128 | allowed |
| 2.101 | V5 (Se p 93%) | C1 (Se p 54%, Sn s 22% and Se s 13%) | 0.0864, 0.0245, 0.0002 | 0.0476 | 0.0135 | 0.0001 | weak |
| 2.126 | V1 (Se p 94%) | C2 (Se p 62% and Sn s 26%) | 0.2937, 0.0002, 0.0168 | 0.1639 | 0.0001 | 0.0094 | allowed |
| 2.202 | V6 (Se p 93%) | C1 (Se p 54%, Sn s 22% and Se s 13%) | 0.0543, 0.5765, 0.3212 | 0.0314 | 0.3332 | 0.1857 | allowed |
| 2.215 | V7 (Se p 94%) | C1 (Se p 54%, Sn s 22% and Se s 13%) | 0.2432, 0.0895, 0.0393 | 0.1414 | 0.0520 | 0.0229 | allowed |
| 2.254 | V1 (Se p 94%) | C3 (Se p 59% and Sn s 22%) | 0.2388, 0.0000, 0.0258 | 0.1413 | 0.0000 | 0.0153 | allowed |
| 2.268 | V1 (Se p 94%) | C4 (Se p 63% and Sn s 25%) | 0.0060, 0.0006, 0.0067 | 0.0036 | 0.0003 | 0.0040 | weak |
| 2.278 | V8 (Se p 95%) | C1 (Se p 54%, Sn s 22% and Se s 13%) | 0.0605, 0.0982, 0.0061 | 0.0362 | 0.0587 | 0.0037 | allowed |
| 2.298 | V2 (Se p 94%) | C2 (Se p 62% and Sn s 26%) | 0.0923, 0.0240, 0.0765 | 0.0556 | 0.0145 | 0.0461 | allowed |

The lowest transition, at Γ, goes from Se p 94% to Se p 54%, Sn s 22% and Se s 13%. It is allowed, with f = 0.956 along x.

#### The spectrum

These are rows of VASP's imaginary part, every 0.1 eV and then every 0.5, on the 7×3×2 mesh, from just under the gap, before any shift.

```
  frequency dependent IMAGINARY DIELECTRIC FUNCTION (independent particle, no local field effects) density-density
     E(ev)      X         Y         Z
    1.600000    0.000026    0.000074    0.000007
    1.700000    0.003931    0.005293    0.001043
    1.800000    0.120254    0.077086    0.038158
    1.900000    0.710334    0.348655    0.278327
    2.000000    1.150219    0.694922    0.644055
    2.100000    1.537458    1.016222    1.188781
    2.200000    1.987545    1.380151    1.386426
    2.300000    2.429012    2.095011    1.563032
    2.400000    2.684241    3.000054    1.869101
    2.500000    2.664709    3.457813    2.063873
    2.600000    2.436008    3.951759    1.916274
    2.700000    2.475917    3.922751    1.856362
    2.800000    2.662481    3.892447    2.096266
    2.900000    3.083188    4.145949    2.261882
    3.000000    3.605264    4.309305    2.356779
    3.100000    3.527387    4.229909    2.379617
    3.200000    3.339610    3.811520    2.298617
    3.300000    3.162351    3.754972    2.438363
    3.400000    2.857554    3.701473    2.839125
    3.500000    2.809848    3.666694    3.004740
    3.600000    2.930158    3.821423    3.002375
    3.700000    3.265122    4.313382    3.367489
    3.800000    3.634799    4.639181    3.735481
    3.900000    3.860215    5.127658    3.981637
    4.000000    3.877982    6.034959    4.181179
    4.100000    3.735921    6.920247    4.432635
    4.200000    3.719745    7.794343    4.696571
    4.300000    3.880518    8.806619    4.991620
    4.400000    4.263411    9.106861    5.210740
    4.500000    4.809930    8.756191    5.475752
    4.600000    4.936650    8.848442    5.755081
    4.700000    5.095969    9.017916    6.208846
    4.800000    5.281449    8.999273    6.488766
    4.900000    5.288341    8.944795    6.819926
    5.000000    5.405874    9.225835    7.314219
    5.100000    5.456043    9.500932    7.925527
    5.200000    5.307161   10.047951    7.999573
    5.300000    5.297056   10.749342    8.163743
    5.400000    5.606403   10.965082    8.522153
    5.500000    5.873469   10.254990    8.487681
    5.600000    5.964164    9.662194    8.579780
    5.700000    5.895047    9.416942    8.481824
    5.800000    5.794550    8.830438    8.377439
    5.900000    5.795922    8.448491    8.808271
    6.000000    5.850587    8.366916    9.243741
    6.100000    5.964295    8.267691    9.403206
    6.200000    6.091076    8.186976    9.657946
    6.300000    6.106125    7.832803    9.602004
    6.400000    6.113724    7.391353    9.489749
    6.500000    5.840336    7.254358    9.255851
    6.600000    5.749786    7.201800    9.058492
    6.700000    5.832769    7.096651    8.934301
    6.800000    5.856048    6.816487    8.792242
    6.900000    6.035867    6.557034    8.542762
    7.000000    5.983074    6.569477    8.226965
    7.100000    5.964116    6.568677    7.808449
    7.200000    5.936540    6.414422    7.730864
    7.300000    5.847486    6.148303    7.915703
    7.400000    5.765580    5.974847    7.977144
    7.500000    5.552391    5.886442    7.875324
    7.600000    5.396187    5.651734    7.432705
    7.700000    5.199691    5.479893    7.119872
    7.800000    5.184831    5.478951    6.827309
    7.900000    5.241689    5.580822    6.581830
    8.000000    5.217626    5.379562    6.395523
    8.100000    5.142295    5.057628    6.216918
    8.200000    5.070730    4.775699    5.969262
    8.300000    5.018070    4.464909    5.700394
    8.400000    4.904525    4.244252    5.392170
    8.500000    4.845057    4.125137    5.149673
    8.600000    4.853615    4.039450    5.040993
    8.700000    4.806188    3.967458    4.827044
    8.800000    4.811765    3.847254    4.550263
    8.900000    4.850050    3.764682    4.261575
    9.000000    4.817255    3.772527    3.960667
    9.100000    4.716927    3.621519    3.797241
    9.200000    4.633712    3.423949    3.640305
    9.300000    4.567225    3.279452    3.378708
    9.400000    4.454552    3.142589    3.263001
    9.500000    4.295545    2.999534    3.135513
    9.600000    4.181329    2.889150    2.906625
    9.700000    4.004830    2.869095    2.792956
    9.800000    3.735603    2.833137    2.688265
    9.900000    3.609959    2.756011    2.603938
   10.000000    3.502956    2.637570    2.534999
   10.100000    3.411421    2.547886    2.461780
   10.200000    3.297258    2.481270    2.350786
   10.300000    3.216275    2.383278    2.201257
   10.400000    3.175769    2.281631    2.068451
   10.500000    3.102846    2.196017    2.007902
   10.600000    2.981039    2.092537    1.961725
   10.700000    2.927007    2.003759    1.893966
   10.800000    2.849044    1.902645    1.793409
   10.900000    2.741432    1.834753    1.703783
   11.000000    2.663942    1.785448    1.641146
   11.100000    2.578867    1.749517    1.587277
   11.200000    2.485060    1.675283    1.519619
   11.300000    2.472957    1.613284    1.436851
   11.400000    2.406573    1.539421    1.361187
   11.500000    2.372522    1.475970    1.316340
   11.600000    2.298671    1.447735    1.311012
   11.700000    2.181113    1.423077    1.287502
   11.800000    2.064851    1.390926    1.263566
   12.000000    1.886110    1.316194    1.187883
   12.500000    1.606038    1.121097    1.054276
   13.000000    1.314777    0.939701    0.914003
   13.500000    1.142587    0.815942    0.809188
   14.000000    0.932923    0.721785    0.717114
   14.500000    0.833580    0.657701    0.649950
   15.000000    0.748073    0.690264    0.620481
   15.500000    0.628581    0.560756    0.530603
   16.000000    0.582395    0.512844    0.485480
   16.500000    0.519781    0.457969    0.434815
   17.000000    0.484354    0.419175    0.397574
   17.500000    0.430370    0.378865    0.376552
   18.000000    0.391480    0.351438    0.343311
   18.500000    0.351068    0.320314    0.320828
   19.000000    0.316337    0.291767    0.293672
   19.500000    0.285536    0.260470    0.274175
   20.000000    0.261049    0.232909    0.244491
   20.500000    0.234488    0.212383    0.225605
   21.000000    0.211395    0.197496    0.208715
   21.500000    0.192088    0.176773    0.187843
   22.000000    0.181161    0.161067    0.166609
   22.500000    0.159594    0.144657    0.150241
```

Every transition under 30 eV was moved up by the 0.597 eV that brings the gap to HSE06's, with its dipole kept, and ε₁ was found again. That takes the mean static permittivity from 6.43 to 5.86, with principal values from 5.37 to 6.55.

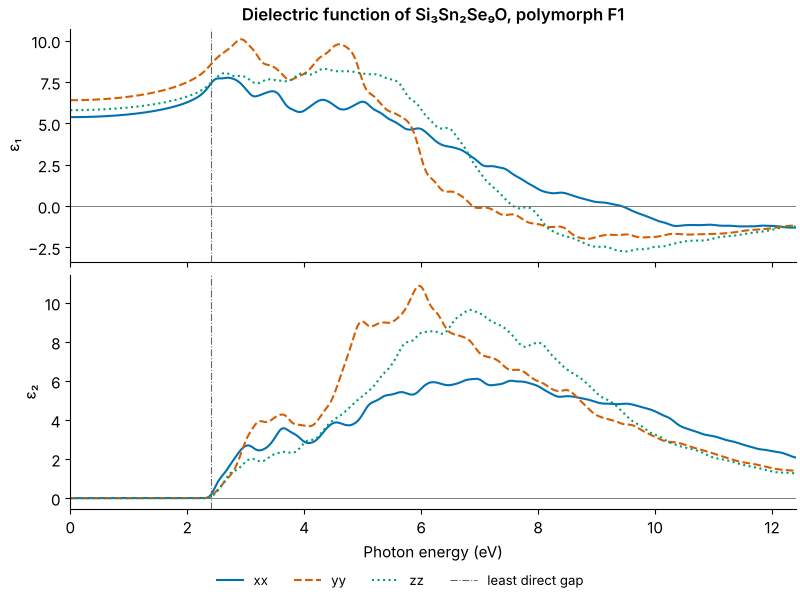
Ordering F1-80 (P1). The real (top) and imaginary (bottom) diagonal parts of the dielectric tensor from independent transitions in r²SCAN+rVV10, moved up by 0.60 eV to HSE06's gap, smoothed by 0.05 eV.

The table gives the tensor that results, in the axes above, each value as a mean over 0.02 eV. The complex index is n + ik = √ε, the absorption coefficient is α = 4πk/λ, and the reflectance face on is |(√ε − 1)/(√ε + 1)|². In the table n, k and α are those of the mean of the tensor's diagonal, and R is the mean over its three principal polarisations.

| Energy (eV) | ε₁ xx | ε₁ yy | ε₁ zz | ε₁ xy | ε₁ xz | ε₁ yz | ε₂ xx | ε₂ yy | ε₂ zz | ε₂ xy | ε₂ xz | ε₂ yz | n | k | α (1/µm) | R (%) |
| --- | --- | --- | --- | --- | --- | --- | --- | --- | --- | --- | --- | --- | --- | --- | --- | --- |
| 0.0 | 5.38 | 6.40 | 5.80 | -0.04 | 0.03 | 0.33 | 0.00 | 0.00 | 0.00 | 0.00 | 0.00 | 0.00 | 2.421 | 0.000 | 0.00 | 17.2 |
| 0.5 | 5.42 | 6.45 | 5.84 | -0.04 | 0.04 | 0.33 | 0.00 | 0.00 | 0.00 | 0.00 | 0.00 | 0.00 | 2.430 | 0.000 | 0.00 | 17.3 |
| 1.0 | 5.55 | 6.61 | 5.96 | -0.04 | 0.04 | 0.36 | 0.00 | 0.00 | 0.00 | 0.00 | 0.00 | 0.00 | 2.458 | 0.000 | 0.00 | 17.7 |
| 1.5 | 5.79 | 6.92 | 6.20 | -0.04 | 0.07 | 0.40 | 0.00 | 0.00 | 0.00 | 0.00 | 0.00 | 0.00 | 2.511 | 0.000 | 0.00 | 18.5 |
| 1.6 | 5.86 | 7.01 | 6.26 | -0.04 | 0.07 | 0.41 | 0.00 | 0.00 | 0.00 | 0.00 | 0.00 | 0.00 | 2.526 | 0.000 | 0.00 | 18.7 |
| 1.7 | 5.95 | 7.11 | 6.34 | -0.04 | 0.08 | 0.43 | 0.00 | 0.00 | 0.00 | 0.00 | 0.00 | 0.00 | 2.542 | 0.000 | 0.00 | 18.9 |
| 1.8 | 6.04 | 7.22 | 6.42 | -0.04 | 0.09 | 0.44 | 0.00 | 0.00 | 0.00 | 0.00 | 0.00 | 0.00 | 2.561 | 0.000 | 0.00 | 19.2 |
| 1.9 | 6.15 | 7.35 | 6.52 | -0.04 | 0.11 | 0.46 | 0.00 | 0.00 | 0.00 | 0.00 | 0.00 | 0.00 | 2.583 | 0.000 | 0.00 | 19.5 |
| 2.0 | 6.28 | 7.50 | 6.63 | -0.04 | 0.12 | 0.48 | 0.00 | 0.00 | 0.00 | 0.00 | 0.00 | 0.00 | 2.607 | 0.000 | 0.00 | 19.8 |
| 2.1 | 6.43 | 7.67 | 6.75 | -0.04 | 0.15 | 0.51 | 0.00 | 0.00 | 0.00 | 0.00 | 0.00 | 0.00 | 2.637 | 0.000 | 0.00 | 20.2 |
| 2.2 | 6.63 | 7.88 | 6.91 | -0.03 | 0.18 | 0.54 | 0.00 | 0.00 | 0.00 | 0.00 | 0.00 | 0.00 | 2.672 | 0.000 | 0.00 | 20.7 |
| 2.3 | 6.92 | 8.16 | 7.12 | -0.02 | 0.25 | 0.58 | 0.00 | 0.00 | 0.00 | 0.00 | 0.00 | 0.00 | 2.720 | 0.000 | 0.00 | 21.3 |
| 2.4 | 7.40 | 8.55 | 7.43 | 0.00 | 0.39 | 0.62 | 0.00 | 0.00 | 0.00 | 0.00 | 0.00 | 0.00 | 2.792 | 0.000 | 0.00 | 22.3 |
| 2.5 | 7.77 | 8.95 | 7.79 | -0.01 | 0.46 | 0.70 | 0.74 | 0.36 | 0.29 | 0.05 | 0.31 | -0.01 | 2.860 | 0.081 | 2.06 | 23.2 |
| 2.6 | 7.69 | 9.23 | 8.04 | -0.01 | 0.33 | 0.83 | 1.15 | 0.71 | 0.66 | 0.05 | 0.44 | 0.02 | 2.888 | 0.145 | 3.83 | 23.6 |
| 2.7 | 7.80 | 9.47 | 8.05 | 0.00 | 0.28 | 0.95 | 1.55 | 1.04 | 1.22 | 0.08 | 0.65 | 0.12 | 2.913 | 0.218 | 5.96 | 24.1 |
| 2.8 | 7.69 | 9.79 | 7.82 | -0.04 | -0.09 | 1.04 | 1.99 | 1.40 | 1.37 | 0.13 | 0.74 | 0.28 | 2.917 | 0.272 | 7.72 | 24.3 |
| 2.9 | 7.49 | 10.15 | 7.90 | -0.07 | -0.25 | 1.05 | 2.44 | 2.11 | 1.56 | 0.14 | 0.56 | 0.46 | 2.938 | 0.347 | 10.19 | 24.7 |
| 3.0 | 7.09 | 9.96 | 7.82 | -0.13 | -0.37 | 1.07 | 2.71 | 3.01 | 1.88 | 0.18 | 0.53 | 0.63 | 2.912 | 0.435 | 13.23 | 24.7 |
| 3.1 | 6.64 | 9.57 | 7.53 | -0.21 | -0.51 | 1.00 | 2.66 | 3.48 | 2.06 | 0.14 | 0.28 | 0.91 | 2.853 | 0.479 | 15.07 | 24.1 |
| 3.2 | 6.64 | 9.11 | 7.39 | -0.25 | -0.36 | 0.74 | 2.42 | 3.96 | 1.91 | 0.10 | 0.09 | 1.08 | 2.820 | 0.490 | 15.89 | 23.8 |
| 3.3 | 6.79 | 8.58 | 7.57 | -0.28 | -0.28 | 0.52 | 2.48 | 3.90 | 1.86 | 0.07 | 0.14 | 1.03 | 2.808 | 0.489 | 16.36 | 23.8 |
| 3.4 | 6.93 | 8.54 | 7.70 | -0.41 | -0.35 | 0.45 | 2.68 | 3.90 | 2.11 | -0.01 | 0.12 | 1.04 | 2.826 | 0.513 | 17.68 | 24.1 |
| 3.5 | 6.96 | 8.38 | 7.61 | -0.40 | -0.31 | 0.30 | 3.08 | 4.16 | 2.26 | -0.28 | -0.06 | 1.08 | 2.822 | 0.561 | 19.91 | 24.4 |
| 3.6 | 6.62 | 8.08 | 7.59 | -0.09 | -0.06 | 0.13 | 3.60 | 4.30 | 2.36 | -0.43 | -0.05 | 1.05 | 2.793 | 0.612 | 22.33 | 24.5 |
| 3.7 | 6.01 | 7.64 | 7.52 | 0.17 | -0.02 | -0.03 | 3.53 | 4.23 | 2.38 | -0.19 | 0.18 | 0.97 | 2.728 | 0.619 | 23.22 | 23.8 |
| 3.8 | 5.84 | 7.64 | 7.67 | 0.05 | -0.18 | -0.13 | 3.34 | 3.79 | 2.29 | 0.00 | 0.30 | 0.81 | 2.718 | 0.578 | 22.25 | 23.4 |
| 3.9 | 5.66 | 7.85 | 7.98 | 0.05 | -0.33 | -0.19 | 3.16 | 3.77 | 2.45 | 0.00 | 0.24 | 0.64 | 2.737 | 0.572 | 22.59 | 23.5 |
| 4.0 | 5.75 | 7.99 | 8.06 | -0.02 | -0.35 | -0.11 | 2.85 | 3.71 | 2.86 | 0.15 | 0.13 | 0.39 | 2.756 | 0.570 | 23.11 | 23.6 |
| 4.1 | 6.02 | 8.27 | 7.91 | -0.21 | -0.29 | 0.14 | 2.81 | 3.66 | 3.00 | 0.13 | 0.12 | 0.32 | 2.779 | 0.568 | 23.60 | 23.8 |
| 4.2 | 6.29 | 8.77 | 8.10 | -0.28 | -0.34 | 0.21 | 2.93 | 3.83 | 3.00 | -0.01 | 0.20 | 0.47 | 2.837 | 0.574 | 24.41 | 24.5 |
| 4.3 | 6.46 | 9.09 | 8.31 | -0.22 | -0.49 | 0.12 | 3.27 | 4.31 | 3.37 | -0.16 | 0.16 | 0.34 | 2.890 | 0.632 | 27.53 | 25.5 |
| 4.4 | 6.37 | 9.26 | 8.28 | -0.04 | -0.56 | 0.44 | 3.65 | 4.66 | 3.75 | -0.16 | 0.03 | 0.15 | 2.907 | 0.691 | 30.84 | 26.0 |
| 4.5 | 6.13 | 9.67 | 8.17 | 0.00 | -0.56 | 0.84 | 3.88 | 5.19 | 4.01 | 0.00 | -0.10 | 0.37 | 2.923 | 0.746 | 34.01 | 26.5 |
| 4.6 | 5.86 | 9.82 | 8.15 | -0.14 | -0.53 | 0.97 | 3.87 | 6.06 | 4.18 | 0.12 | -0.21 | 0.78 | 2.930 | 0.803 | 37.43 | 26.8 |
| 4.7 | 5.83 | 9.69 | 8.17 | -0.29 | -0.43 | 0.94 | 3.74 | 6.93 | 4.43 | 0.06 | -0.29 | 1.07 | 2.938 | 0.857 | 40.81 | 27.1 |
| 4.8 | 5.99 | 9.41 | 8.15 | -0.41 | -0.37 | 0.96 | 3.72 | 7.79 | 4.70 | -0.07 | -0.28 | 1.45 | 2.947 | 0.917 | 44.60 | 27.6 |
| 4.9 | 6.18 | 8.71 | 8.08 | -0.36 | -0.41 | 0.69 | 3.89 | 8.83 | 5.01 | -0.33 | -0.38 | 1.97 | 2.944 | 1.004 | 49.85 | 28.3 |
| 5.0 | 6.37 | 7.45 | 8.01 | -0.07 | -0.19 | 0.12 | 4.28 | 9.13 | 5.23 | -0.41 | -0.51 | 2.29 | 2.902 | 1.070 | 54.25 | 28.9 |
| 5.1 | 6.14 | 6.82 | 7.97 | 0.06 | -0.01 | -0.56 | 4.81 | 8.76 | 5.49 | -0.16 | -0.32 | 2.17 | 2.865 | 1.109 | 57.32 | 29.3 |
| 5.2 | 5.80 | 6.65 | 7.97 | -0.12 | -0.09 | -0.85 | 4.94 | 8.85 | 5.75 | -0.07 | -0.16 | 1.79 | 2.849 | 1.143 | 60.24 | 29.5 |
| 5.3 | 5.68 | 6.23 | 7.93 | -0.13 | -0.20 | -0.93 | 5.11 | 9.00 | 6.20 | -0.19 | -0.17 | 1.61 | 2.835 | 1.194 | 64.13 | 29.9 |
| 5.4 | 5.37 | 5.82 | 7.73 | -0.08 | -0.24 | -1.12 | 5.28 | 9.00 | 6.49 | -0.17 | -0.25 | 1.46 | 2.799 | 1.237 | 67.70 | 30.1 |
| 5.5 | 5.17 | 5.68 | 7.67 | -0.11 | -0.20 | -1.24 | 5.29 | 8.97 | 6.84 | -0.14 | -0.30 | 1.22 | 2.787 | 1.262 | 70.37 | 30.2 |
| 5.6 | 5.00 | 5.52 | 7.55 | -0.14 | -0.16 | -1.27 | 5.41 | 9.23 | 7.35 | -0.18 | -0.28 | 0.98 | 2.785 | 1.316 | 74.70 | 30.7 |
| 5.7 | 4.72 | 5.32 | 7.05 | -0.10 | -0.20 | -1.17 | 5.44 | 9.52 | 7.95 | -0.19 | -0.28 | 0.81 | 2.759 | 1.384 | 79.96 | 31.2 |
| 5.8 | 4.60 | 5.04 | 6.48 | -0.14 | -0.22 | -1.08 | 5.30 | 10.06 | 7.99 | -0.18 | -0.32 | 0.78 | 2.723 | 1.429 | 84.00 | 31.3 |
| 5.9 | 4.69 | 4.28 | 6.32 | -0.17 | -0.24 | -1.02 | 5.31 | 10.76 | 8.17 | -0.28 | -0.38 | 0.86 | 2.707 | 1.493 | 89.26 | 32.0 |
| 6.0 | 4.70 | 2.93 | 5.84 | -0.07 | -0.23 | -1.22 | 5.62 | 10.95 | 8.53 | -0.32 | -0.46 | 1.06 | 2.644 | 1.582 | 96.20 | 33.0 |
| 6.1 | 4.41 | 1.86 | 5.37 | -0.02 | -0.18 | -1.59 | 5.87 | 10.22 | 8.49 | -0.33 | -0.63 | 0.92 | 2.545 | 1.610 | 99.56 | 33.2 |
| 6.2 | 4.07 | 1.64 | 5.05 | 0.05 | 0.07 | -1.74 | 5.96 | 9.66 | 8.59 | -0.28 | -0.70 | 0.65 | 2.491 | 1.620 | 101.78 | 33.2 |
| 6.3 | 3.79 | 1.15 | 4.68 | 0.03 | 0.22 | -1.85 | 5.90 | 9.41 | 8.47 | -0.24 | -0.57 | 0.38 | 2.424 | 1.634 | 104.37 | 33.3 |
| 6.4 | 3.64 | 0.84 | 4.71 | 0.03 | 0.26 | -1.85 | 5.79 | 8.79 | 8.38 | -0.27 | -0.49 | 0.07 | 2.378 | 1.610 | 104.42 | 33.0 |
| 6.5 | 3.59 | 0.90 | 4.72 | 0.08 | 0.33 | -1.74 | 5.78 | 8.43 | 8.83 | -0.24 | -0.38 | -0.21 | 2.381 | 1.613 | 106.25 | 32.9 |
| 6.6 | 3.50 | 0.81 | 4.23 | 0.03 | 0.23 | -1.57 | 5.85 | 8.38 | 9.25 | -0.23 | -0.25 | -0.32 | 2.364 | 1.655 | 110.74 | 33.4 |
| 6.7 | 3.39 | 0.59 | 3.77 | 0.10 | 0.10 | -1.55 | 5.97 | 8.27 | 9.40 | -0.30 | -0.33 | -0.40 | 2.332 | 1.689 | 114.72 | 33.8 |
| 6.8 | 3.14 | 0.28 | 3.22 | 0.16 | 0.17 | -1.52 | 6.09 | 8.18 | 9.67 | -0.21 | -0.52 | -0.59 | 2.290 | 1.741 | 120.02 | 34.5 |
| 6.9 | 2.92 | -0.09 | 2.54 | 0.13 | 0.42 | -1.44 | 6.10 | 7.82 | 9.59 | -0.17 | -0.56 | -0.76 | 2.217 | 1.768 | 123.61 | 34.8 |
| 7.0 | 2.59 | -0.12 | 2.07 | 0.12 | 0.62 | -1.31 | 6.11 | 7.39 | 9.49 | -0.16 | -0.37 | -1.02 | 2.159 | 1.775 | 125.91 | 34.8 |
| 7.1 | 2.38 | -0.07 | 1.56 | 0.12 | 0.62 | -0.95 | 5.85 | 7.25 | 9.28 | -0.14 | -0.11 | -1.16 | 2.105 | 1.772 | 127.51 | 34.4 |
| 7.2 | 2.44 | -0.17 | 1.25 | 0.12 | 0.46 | -0.72 | 5.76 | 7.20 | 9.05 | -0.13 | 0.01 | -1.07 | 2.074 | 1.769 | 129.08 | 34.3 |
| 7.3 | 2.36 | -0.38 | 0.95 | 0.08 | 0.37 | -0.58 | 5.83 | 7.09 | 8.91 | -0.09 | 0.00 | -1.05 | 2.039 | 1.784 | 132.00 | 34.5 |
| 7.4 | 2.31 | -0.57 | 0.57 | 0.04 | 0.31 | -0.42 | 5.85 | 6.81 | 8.79 | -0.12 | -0.07 | -1.00 | 1.995 | 1.791 | 134.34 | 34.7 |
| 7.5 | 2.12 | -0.51 | 0.21 | 0.01 | 0.43 | -0.25 | 6.03 | 6.56 | 8.53 | -0.13 | -0.15 | -0.93 | 1.959 | 1.797 | 136.61 | 34.8 |
| 7.6 | 1.84 | -0.49 | -0.08 | -0.02 | 0.57 | -0.15 | 5.99 | 6.58 | 8.21 | -0.19 | -0.02 | -0.71 | 1.919 | 1.805 | 139.00 | 35.0 |
| 7.7 | 1.69 | -0.70 | -0.16 | -0.02 | 0.55 | -0.24 | 5.98 | 6.58 | 7.81 | -0.25 | 0.16 | -0.55 | 1.880 | 1.805 | 140.88 | 35.2 |
| 7.8 | 1.43 | -0.96 | -0.03 | 0.04 | 0.47 | -0.41 | 5.94 | 6.39 | 7.73 | -0.37 | 0.28 | -0.52 | 1.849 | 1.809 | 143.00 | 35.4 |
| 7.9 | 1.25 | -1.04 | -0.18 | 0.21 | 0.37 | -0.52 | 5.84 | 6.13 | 7.91 | -0.38 | 0.38 | -0.66 | 1.821 | 1.819 | 145.62 | 35.7 |
| 8.0 | 1.02 | -1.08 | -0.54 | 0.28 | 0.23 | -0.52 | 5.75 | 5.98 | 7.97 | -0.28 | 0.40 | -0.88 | 1.785 | 1.840 | 149.17 | 36.2 |
| 8.1 | 0.87 | -1.20 | -1.10 | 0.30 | 0.11 | -0.31 | 5.54 | 5.88 | 7.87 | -0.19 | 0.42 | -1.07 | 1.728 | 1.861 | 152.75 | 36.7 |
| 8.2 | 0.80 | -1.28 | -1.44 | 0.22 | -0.02 | -0.03 | 5.39 | 5.64 | 7.42 | -0.18 | 0.36 | -1.07 | 1.665 | 1.847 | 153.51 | 36.6 |
| 8.3 | 0.77 | -1.25 | -1.60 | 0.30 | -0.09 | 0.18 | 5.21 | 5.50 | 7.13 | -0.24 | 0.26 | -0.94 | 1.627 | 1.828 | 153.77 | 36.3 |
| 8.4 | 0.84 | -1.22 | -1.77 | 0.36 | -0.07 | 0.25 | 5.19 | 5.48 | 6.82 | -0.13 | 0.19 | -0.75 | 1.606 | 1.815 | 154.53 | 36.2 |
| 8.5 | 0.75 | -1.44 | -1.84 | 0.32 | -0.12 | 0.23 | 5.23 | 5.57 | 6.57 | -0.07 | 0.19 | -0.64 | 1.582 | 1.830 | 157.63 | 36.8 |
| 8.6 | 0.63 | -1.76 | -1.94 | 0.30 | -0.19 | 0.17 | 5.21 | 5.36 | 6.38 | -0.08 | 0.12 | -0.60 | 1.536 | 1.839 | 160.32 | 37.6 |
| 8.7 | 0.51 | -1.91 | -2.10 | 0.34 | -0.22 | 0.22 | 5.14 | 5.05 | 6.21 | -0.06 | -0.03 | -0.64 | 1.487 | 1.838 | 162.07 | 38.1 |
| 8.8 | 0.43 | -1.97 | -2.27 | 0.35 | -0.10 | 0.30 | 5.08 | 4.77 | 5.96 | 0.00 | -0.15 | -0.55 | 1.441 | 1.829 | 163.15 | 38.4 |
| 8.9 | 0.31 | -1.98 | -2.41 | 0.31 | 0.01 | 0.29 | 5.02 | 4.46 | 5.69 | 0.05 | -0.14 | -0.49 | 1.392 | 1.815 | 163.76 | 38.7 |
| 9.0 | 0.24 | -1.86 | -2.47 | 0.29 | 0.05 | 0.29 | 4.90 | 4.24 | 5.38 | 0.04 | -0.11 | -0.47 | 1.354 | 1.787 | 163.05 | 38.5 |
| 9.1 | 0.23 | -1.77 | -2.44 | 0.32 | 0.08 | 0.33 | 4.84 | 4.12 | 5.14 | 0.06 | -0.10 | -0.46 | 1.333 | 1.762 | 162.53 | 38.2 |
| 9.2 | 0.18 | -1.73 | -2.48 | 0.33 | 0.12 | 0.37 | 4.85 | 4.04 | 5.03 | 0.16 | -0.09 | -0.40 | 1.321 | 1.757 | 163.80 | 38.2 |
| 9.3 | 0.10 | -1.74 | -2.64 | 0.21 | 0.17 | 0.40 | 4.81 | 3.97 | 4.82 | 0.24 | -0.07 | -0.36 | 1.290 | 1.758 | 165.69 | 38.7 |
| 9.4 | 0.04 | -1.75 | -2.71 | 0.09 | 0.19 | 0.42 | 4.82 | 3.84 | 4.55 | 0.19 | -0.01 | -0.28 | 1.258 | 1.749 | 166.64 | 39.1 |
| 9.5 | -0.09 | -1.69 | -2.76 | 0.08 | 0.20 | 0.40 | 4.85 | 3.76 | 4.24 | 0.09 | 0.05 | -0.22 | 1.231 | 1.740 | 167.52 | 39.4 |
| 9.6 | -0.27 | -1.76 | -2.68 | 0.12 | 0.16 | 0.39 | 4.81 | 3.77 | 3.95 | 0.07 | 0.11 | -0.16 | 1.202 | 1.737 | 168.99 | 39.9 |
| 9.7 | -0.42 | -1.88 | -2.59 | 0.11 | 0.11 | 0.34 | 4.72 | 3.62 | 3.80 | 0.08 | 0.11 | -0.11 | 1.169 | 1.730 | 170.13 | 40.3 |
| 9.8 | -0.54 | -1.90 | -2.62 | 0.12 | 0.08 | 0.29 | 4.63 | 3.42 | 3.64 | 0.05 | 0.11 | -0.12 | 1.131 | 1.722 | 171.07 | 40.8 |
| 9.9 | -0.67 | -1.87 | -2.56 | 0.15 | 0.06 | 0.31 | 4.56 | 3.28 | 3.37 | 0.05 | 0.08 | -0.13 | 1.097 | 1.704 | 170.99 | 41.1 |
| 10.0 | -0.84 | -1.86 | -2.44 | 0.15 | 0.08 | 0.31 | 4.45 | 3.14 | 3.26 | 0.06 | 0.06 | -0.10 | 1.069 | 1.690 | 171.31 | 41.2 |
| 10.1 | -0.95 | -1.81 | -2.46 | 0.18 | 0.11 | 0.32 | 4.28 | 2.99 | 3.13 | 0.07 | 0.10 | -0.09 | 1.034 | 1.676 | 171.61 | 41.5 |
| 10.2 | -1.03 | -1.72 | -2.40 | 0.19 | 0.07 | 0.36 | 4.18 | 2.89 | 2.90 | 0.14 | 0.11 | -0.04 | 1.006 | 1.651 | 170.71 | 41.6 |
| 10.3 | -1.19 | -1.66 | -2.28 | 0.11 | 0.08 | 0.32 | 4.00 | 2.87 | 2.79 | 0.17 | 0.09 | 0.03 | 0.984 | 1.637 | 170.86 | 41.5 |
| 10.4 | -1.20 | -1.69 | -2.21 | 0.11 | 0.08 | 0.30 | 3.73 | 2.83 | 2.68 | 0.12 | 0.13 | 0.05 | 0.954 | 1.615 | 170.28 | 41.5 |
| 10.5 | -1.15 | -1.71 | -2.13 | 0.12 | 0.03 | 0.26 | 3.60 | 2.75 | 2.60 | 0.16 | 0.15 | 0.10 | 0.936 | 1.594 | 169.66 | 41.4 |
| 10.6 | -1.14 | -1.72 | -2.09 | 0.07 | 0.00 | 0.19 | 3.50 | 2.64 | 2.54 | 0.17 | 0.14 | 0.10 | 0.916 | 1.578 | 169.56 | 41.5 |
| 10.7 | -1.15 | -1.70 | -2.08 | 0.06 | -0.01 | 0.18 | 3.41 | 2.55 | 2.46 | 0.13 | 0.13 | 0.07 | 0.897 | 1.564 | 169.60 | 41.5 |
| 10.8 | -1.15 | -1.69 | -2.08 | 0.07 | -0.04 | 0.19 | 3.29 | 2.47 | 2.35 | 0.13 | 0.13 | 0.08 | 0.872 | 1.550 | 169.68 | 41.9 |
| 10.9 | -1.11 | -1.69 | -2.05 | 0.06 | -0.08 | 0.17 | 3.22 | 2.38 | 2.20 | 0.16 | 0.09 | 0.12 | 0.849 | 1.529 | 168.96 | 42.1 |
| 11.0 | -1.13 | -1.68 | -1.96 | 0.01 | -0.05 | 0.13 | 3.18 | 2.29 | 2.07 | 0.16 | 0.03 | 0.12 | 0.831 | 1.510 | 168.40 | 42.3 |
| 11.1 | -1.18 | -1.66 | -1.86 | -0.01 | -0.02 | 0.09 | 3.09 | 2.20 | 2.01 | 0.13 | 0.05 | 0.12 | 0.814 | 1.494 | 168.06 | 42.2 |
| 11.2 | -1.19 | -1.65 | -1.83 | -0.02 | -0.02 | 0.07 | 2.98 | 2.09 | 1.96 | 0.10 | 0.04 | 0.09 | 0.793 | 1.477 | 167.71 | 42.4 |
| 11.3 | -1.18 | -1.61 | -1.80 | -0.03 | -0.01 | 0.07 | 2.93 | 2.00 | 1.89 | 0.08 | 0.04 | 0.09 | 0.777 | 1.461 | 167.31 | 42.5 |
| 11.4 | -1.22 | -1.56 | -1.77 | -0.02 | -0.02 | 0.05 | 2.84 | 1.90 | 1.79 | 0.03 | 0.05 | 0.09 | 0.753 | 1.444 | 166.82 | 42.8 |
| 11.5 | -1.23 | -1.49 | -1.70 | 0.04 | -0.02 | 0.03 | 2.74 | 1.84 | 1.70 | 0.02 | 0.03 | 0.08 | 0.737 | 1.420 | 165.52 | 42.6 |
| 11.6 | -1.22 | -1.45 | -1.64 | 0.07 | -0.02 | 0.03 | 2.66 | 1.78 | 1.64 | 0.07 | 0.03 | 0.04 | 0.724 | 1.400 | 164.64 | 42.5 |
| 11.7 | -1.23 | -1.42 | -1.59 | 0.05 | -0.01 | 0.06 | 2.57 | 1.75 | 1.58 | 0.10 | 0.01 | 0.05 | 0.710 | 1.385 | 164.22 | 42.5 |
| 11.8 | -1.18 | -1.41 | -1.56 | 0.03 | 0.02 | 0.04 | 2.49 | 1.67 | 1.52 | 0.09 | 0.02 | 0.07 | 0.694 | 1.365 | 163.25 | 42.6 |
| 11.9 | -1.18 | -1.37 | -1.50 | 0.03 | 0.02 | 0.03 | 2.47 | 1.61 | 1.44 | 0.09 | 0.05 | 0.06 | 0.682 | 1.349 | 162.68 | 42.7 |
| 12.0 | -1.20 | -1.34 | -1.43 | 0.03 | 0.00 | 0.03 | 2.40 | 1.53 | 1.36 | 0.08 | 0.05 | 0.06 | 0.664 | 1.329 | 161.63 | 42.9 |
| 12.1 | -1.21 | -1.27 | -1.34 | 0.04 | 0.00 | 0.02 | 2.37 | 1.47 | 1.31 | 0.10 | 0.05 | 0.05 | 0.658 | 1.306 | 160.15 | 42.4 |
| 12.2 | -1.27 | -1.22 | -1.27 | 0.02 | -0.02 | 0.02 | 2.30 | 1.45 | 1.31 | 0.12 | 0.06 | 0.05 | 0.651 | 1.295 | 160.07 | 42.1 |
| 12.3 | -1.30 | -1.19 | -1.24 | -0.02 | -0.05 | 0.02 | 2.18 | 1.43 | 1.29 | 0.11 | 0.02 | 0.05 | 0.636 | 1.283 | 160.00 | 42.1 |
| 12.4 | -1.29 | -1.17 | -1.20 | -0.01 | 0.00 | 0.02 | 2.06 | 1.39 | 1.26 | 0.08 | -0.01 | 0.04 | 0.620 | 1.268 | 159.33 | 42.2 |
| 12.5 | -1.25 | -1.14 | -1.18 | 0.00 | 0.01 | 0.01 | 1.94 | 1.33 | 1.23 | 0.08 | 0.02 | 0.05 | 0.602 | 1.246 | 157.91 | 42.3 |
| 13.0 | -1.18 | -1.01 | -0.99 | -0.03 | -0.01 | 0.00 | 1.70 | 1.16 | 1.07 | 0.07 | 0.05 | 0.04 | 0.560 | 1.171 | 154.26 | 41.7 |
| 13.5 | -1.06 | -0.87 | -0.85 | -0.03 | 0.00 | -0.01 | 1.40 | 0.98 | 0.94 | 0.07 | 0.03 | 0.01 | 0.507 | 1.089 | 148.97 | 41.7 |
| 14.0 | -0.89 | -0.72 | -0.72 | -0.03 | -0.01 | 0.00 | 1.18 | 0.84 | 0.82 | 0.04 | 0.03 | 0.00 | 0.473 | 1.001 | 141.99 | 40.6 |
| 14.5 | -0.76 | -0.57 | -0.57 | -0.03 | -0.03 | 0.01 | 0.96 | 0.74 | 0.74 | 0.03 | 0.04 | 0.01 | 0.445 | 0.911 | 133.89 | 39.1 |
| 15.0 | -0.61 | -0.41 | -0.44 | -0.03 | -0.03 | 0.01 | 0.85 | 0.65 | 0.65 | 0.02 | -0.01 | -0.01 | 0.435 | 0.823 | 125.18 | 36.5 |
| 15.5 | -0.50 | -0.34 | -0.37 | -0.03 | -0.01 | 0.02 | 0.77 | 0.69 | 0.63 | 0.01 | 0.01 | 0.02 | 0.450 | 0.778 | 122.19 | 33.6 |
| 16.0 | -0.43 | -0.33 | -0.32 | -0.02 | -0.02 | -0.01 | 0.66 | 0.59 | 0.56 | 0.00 | 0.00 | 0.02 | 0.411 | 0.729 | 118.26 | 34.8 |
| 16.5 | -0.30 | -0.23 | -0.22 | -0.02 | -0.01 | 0.00 | 0.58 | 0.52 | 0.50 | 0.01 | 0.00 | 0.01 | 0.410 | 0.649 | 108.49 | 31.9 |
| 17.0 | -0.22 | -0.18 | -0.16 | -0.02 | -0.01 | -0.01 | 0.53 | 0.47 | 0.45 | 0.00 | 0.00 | 0.01 | 0.406 | 0.596 | 102.72 | 30.4 |
| 17.5 | -0.16 | -0.10 | -0.09 | -0.02 | -0.01 | -0.01 | 0.49 | 0.42 | 0.41 | 0.00 | 0.00 | 0.00 | 0.411 | 0.537 | 95.17 | 27.9 |
| 18.0 | -0.10 | -0.04 | -0.02 | -0.01 | -0.01 | -0.01 | 0.44 | 0.38 | 0.38 | 0.00 | 0.00 | 0.00 | 0.418 | 0.478 | 87.27 | 25.3 |
| 18.5 | -0.05 | 0.00 | 0.02 | -0.01 | -0.01 | -0.01 | 0.40 | 0.36 | 0.35 | 0.00 | 0.00 | 0.00 | 0.424 | 0.436 | 81.77 | 23.5 |
| 19.0 | 0.01 | 0.05 | 0.07 | -0.01 | 0.00 | -0.01 | 0.36 | 0.33 | 0.33 | -0.01 | 0.00 | 0.00 | 0.437 | 0.389 | 74.84 | 21.1 |
| 19.5 | 0.05 | 0.09 | 0.11 | 0.00 | -0.01 | -0.01 | 0.32 | 0.30 | 0.30 | 0.00 | 0.00 | 0.00 | 0.448 | 0.340 | 67.24 | 19.0 |
| 20.0 | 0.10 | 0.13 | 0.15 | -0.01 | 0.00 | -0.01 | 0.29 | 0.26 | 0.27 | 0.00 | 0.00 | -0.01 | 0.466 | 0.296 | 60.04 | 16.7 |
| 20.5 | 0.14 | 0.17 | 0.18 | 0.00 | 0.00 | -0.01 | 0.27 | 0.24 | 0.25 | 0.00 | -0.01 | -0.01 | 0.483 | 0.260 | 54.06 | 14.8 |
| 21.0 | 0.18 | 0.21 | 0.22 | 0.00 | 0.00 | 0.00 | 0.24 | 0.22 | 0.23 | 0.00 | 0.00 | -0.01 | 0.506 | 0.228 | 48.54 | 12.8 |
| 21.5 | 0.22 | 0.25 | 0.25 | 0.00 | 0.00 | 0.00 | 0.21 | 0.20 | 0.21 | 0.00 | 0.00 | 0.00 | 0.529 | 0.198 | 43.17 | 11.0 |
| 22.0 | 0.26 | 0.28 | 0.28 | 0.00 | 0.00 | 0.00 | 0.20 | 0.18 | 0.19 | 0.00 | 0.00 | 0.00 | 0.551 | 0.171 | 38.17 | 9.5 |
| 22.5 | 0.30 | 0.31 | 0.31 | 0.00 | 0.00 | 0.00 | 0.18 | 0.16 | 0.17 | 0.00 | 0.00 | 0.00 | 0.573 | 0.149 | 34.05 | 8.2 |
| 23.0 | 0.32 | 0.34 | 0.34 | 0.00 | 0.00 | 0.00 | 0.16 | 0.15 | 0.15 | 0.00 | 0.00 | 0.00 | 0.591 | 0.132 | 30.66 | 7.2 |
| 23.5 | 0.35 | 0.37 | 0.37 | 0.00 | 0.00 | 0.00 | 0.15 | 0.14 | 0.14 | 0.00 | 0.00 | 0.00 | 0.612 | 0.116 | 27.58 | 6.3 |

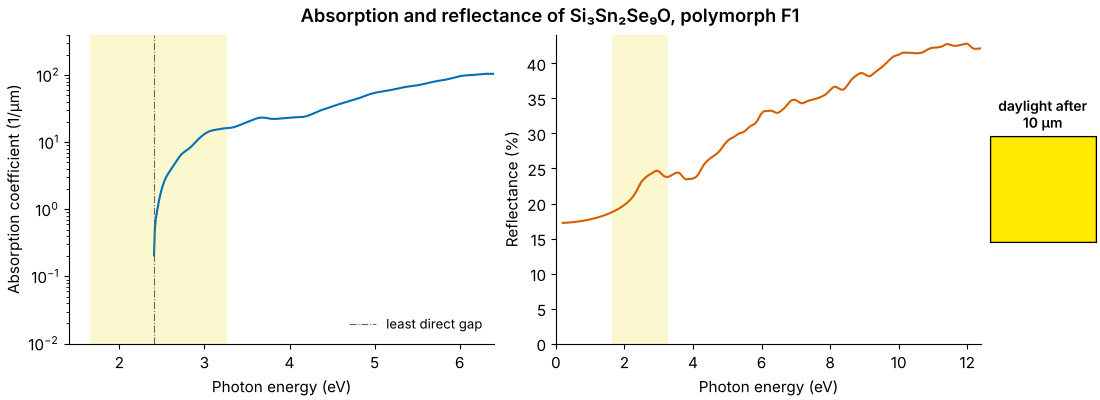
Ordering F1-80 (P1). The absorption coefficient of the mean permittivity (left), and the reflectance face on as a mean over polarisations, smoothed by 0.05 eV (middle), moved up by 0.60 eV to HSE06's gap. Yellow marks the visible range. The square is the colour of daylight after 10 µm of the crystal, with no loss to reflection.

Daylight that has passed 10 µm of the crystal has the CIELAB coordinates L* 93, a* -6, b* 142, which is yellow. With no shift it has L* 1, a* 10, b* 2, which is black. Daylight and the eye are the CIE's standards, D65 and the observer of 1931.

These are the most prominent peaks of the mean ε₂ between bands below 12 eV, after smoothing by 0.1 eV. The shares are those of the transitions within 0.25 eV of each, by the shells on which they start and end.

| Energy (eV) | ε₂ | Largest shares |
| --- | --- | --- |
| 6.04 | 8.21 | Se p → Se p 31%, Se p → Sn p 16% and Se p → Si p 8% |

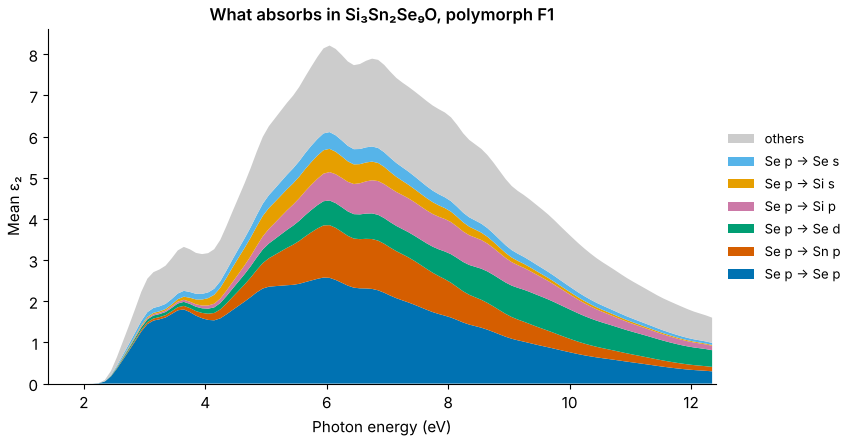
Ordering F1-80 (P1). The mean ε₂, moved up by 0.60 eV to HSE06's gap, smoothed by 0.1 eV and split by the shells on which its transitions start and end. The shares are those at the coarser mesh's points, by the states' weights in the atoms' spheres.

#### Energy loss and films

A fast electron loses energy in proportion to −Im(1/ε), which peaks at a plasmon, where ε₁ passes through zero. A peak at which ε₁ stays far from zero comes from transitions between bands, and the main plasmon can lie above the range shown. Local fields, which are left out, move such peaks, and transitions above 30 eV count here only by their static part.

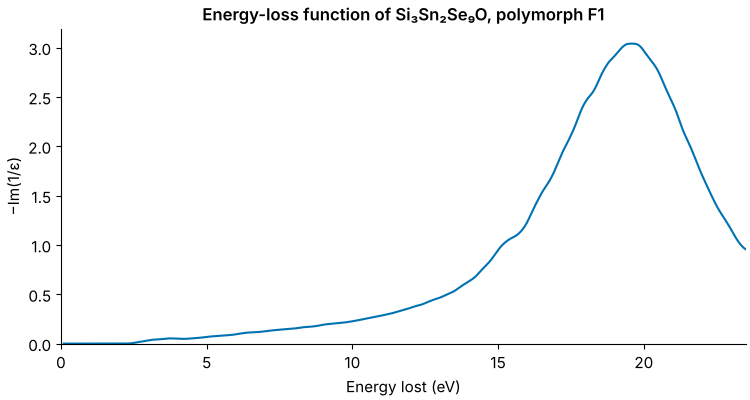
Ordering F1-80 (P1). The loss function of the mean permittivity, as fast electrons would see it at small angles, moved up by 0.60 eV to HSE06's gap, smoothed by 0.1 eV.

| Peak (eV) | −Im(1/ε) | ε₁ there | ε₂ there |
| --- | --- | --- | --- |
| 19.58 | 3.04 | 0.09 | 0.30 |

A free-standing film of thickness d passes the share |(1 − r²) e^(iδ) / (1 − r² e^(2iδ))|² of the light, with r = (√ε − 1)/(√ε + 1) and δ = 2π √ε d/λ. The table gives it in %, for the mean permittivity.

| Wavelength (nm) | 50 nm | 200 nm | 1000 nm |
| --- | --- | --- | --- |
| 193 | 0.4 | 0.0 | 0.0 |
| 248 | 3.8 | 0.0 | 0.0 |
| 355 | 24.4 | 1.1 | 0.0 |
| 405 | 27.8 | 3.2 | 0.0 |
| 486 | 36.9 | 26.7 | 2.8 |
| 589 | 44.6 | 67.9 | 97.9 |
| 656 | 48.3 | 46.7 | 83.5 |
| 1064 | 67.8 | 95.1 | 53.9 |
| 1550 | 81.0 | 53.5 | 81.7 |
| 2500 | 91.6 | 52.7 | 97.0 |

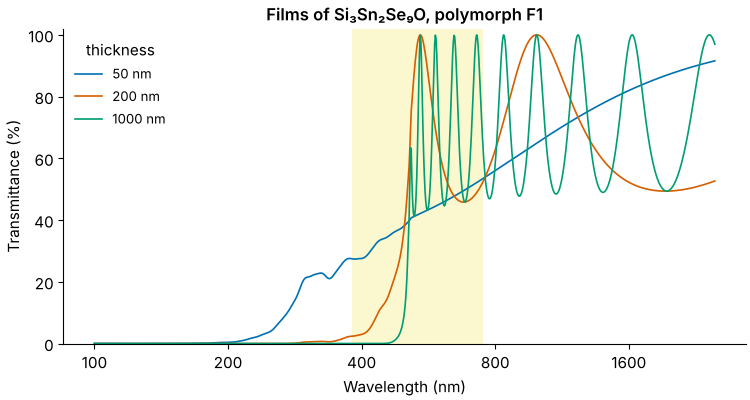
Ordering F1-80 (P1). The transmittance of free-standing films of fine grains, with their interference fringes, moved up by 0.60 eV to HSE06's gap. Yellow marks the visible range.

#### Refractive index

Under the gap the principal indices are the roots of the tensor's eigenvalues, and the birefringence is the greatest less the least. The lattice's part, which lowers the index in the infrared, is left out.

| Wavelength (nm) | Least | Middle | Greatest | Mean | Birefringence |
| --- | --- | --- | --- | --- | --- |
| 589 | 2.516 | 2.578 | 2.812 | 2.635 | 0.296 |
| 656 | 2.466 | 2.521 | 2.746 | 2.578 | 0.280 |
| 1064 | 2.366 | 2.425 | 2.619 | 2.470 | 0.254 |
| 1550 | 2.339 | 2.400 | 2.586 | 2.442 | 0.247 |
| 2500 | 2.326 | 2.388 | 2.569 | 2.428 | 0.243 |
| 5000 | 2.320 | 2.382 | 2.561 | 2.421 | 0.242 |

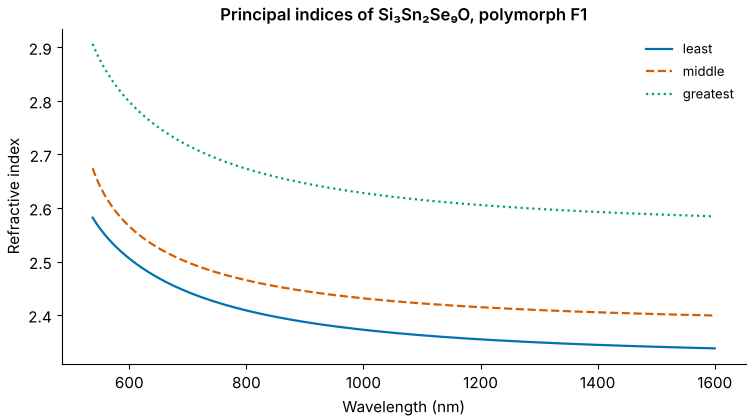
Ordering F1-80 (P1). The three principal refractive indices where the crystal doesn't absorb by direct transitions, moved up by 0.60 eV to HSE06's gap. The lattice's part is left out.

Up to 1.81 eV the mean permittivity fits Sellmeier's form n² = 3.4894 + 2.3730 λ²/(λ² − 0.10764), with λ in µm, and misses by 4.7e-04 as a root mean square. From it come the group index, n − λ dn/dλ, and the dispersion of the group velocity, λ³/(2πc²) d²n/dλ². The lattice's part, which turns the dispersion negative in the infrared, is left out.

| Wavelength (nm) | Index | Group index | Dispersion (fs²/mm) |
| --- | --- | --- | --- |
| 1064 | 2.472 | 2.584 | 709 |
| 1550 | 2.444 | 2.492 | 415 |
| 2500 | 2.430 | 2.447 | 236 |

#### Excitons

The gap is indirect, so this is the exciton between the two band edges, and not the one that light makes directly. The band structure's run gave the edges' curvatures along x, y and z, as inverse masses in units of the free electron's: 0.457, 0.184, 0.052 for holes and 1.428, 2.257, 2.488 for electrons. Their means are 0.231 and 2.058, so the reduced mass is μ = 1/(0.231 + 2.058) = 0.437. With the electronic permittivity ε = 5.86, the hydrogen model binds an exciton by 13.606 eV × μ/ε² = 173 meV, at a radius of 0.529 Å × ε/μ = 7.1 Å. That radius is under 8 Å, the least at which the model is trusted here, so the number only says that the exciton is tightly bound.

#### As a solar absorber

A film of thickness d with a mirror behind it absorbs the share 1 − exp(−2αd) of each energy in the standard spectrum AM1.5G (ASTM G173, 1000 W/m²), which gives its short-circuit current J. Its dark current is taken as the emission of a perfect absorber with its gap of 2.2506 eV, without spin–orbit coupling, at 300 K: J₀ = 2πq (kT)³ (x² + 2x + 2) exp(−x)/(h³c²) = 3.30e-32 mA/cm², with q the electron's charge and x the gap over kT. So a weak edge lowers the current, and isn't allowed to raise the open-circuit voltage, V = kT ln(J/J₀ + 1)/q. The efficiency is the greatest power on the diode's curve, J × V × the fill factor, over the sunlight's. All the sunlight above the gap would give 9.8 mA/cm² and 17.5%, which is Shockley and Queisser's limit. Defects, reflection and transport are left out.

| Thickness (nm) | J (mA/cm²) | Share of the light above the gap (%) | V (V) | Fill factor | Efficiency (%) |
| --- | --- | --- | --- | --- | --- |
| 50 | 3.57 | 37 | 1.907 | 0.929 | 6.3 |
| 100 | 4.93 | 51 | 1.915 | 0.929 | 8.8 |
| 200 | 6.02 | 62 | 1.920 | 0.929 | 10.7 |
| 500 | 6.90 | 71 | 1.924 | 0.929 | 12.3 |
| 1000 | 7.21 | 74 | 1.925 | 0.929 | 12.9 |
| 2000 | 7.36 | 75 | 1.926 | 0.929 | 13.2 |
| 5000 | 7.42 | 76 | 1.926 | 0.929 | 13.3 |

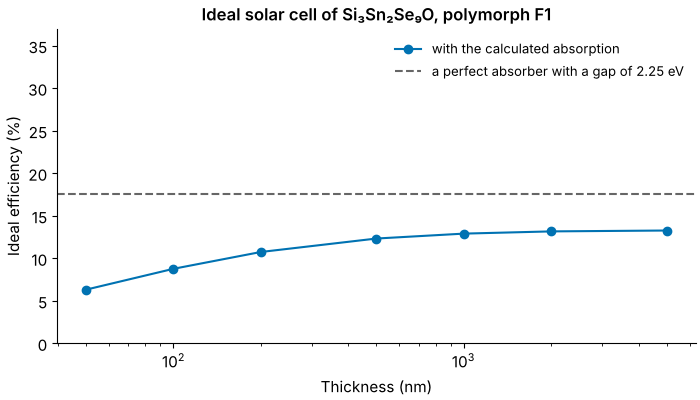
Ordering F1-80 (P1). An ideal solar cell's efficiency against the film's thickness, with two passes of the light and a perfect absorber's dark current.

#### Error bars

Each value was found again from the coarser mesh's spectrum, and with the gap raised by its own error bar. Its error bar is the root of the sum of the two changes' squares. That covers the sampling of the Brillouin zone alone. The last column has each value with r²SCAN+rVV10's own gap, and so shows how much it hangs on the functional. Neither covers excitons, local fields or the lattice's motion.

|  | Finer mesh | Coarser mesh | Gap raised by its error bar | ± | With no shift |
| --- | --- | --- | --- | --- | --- |
| Mean electronic permittivity after the shift | 5.862 | 5.869 | 5.862 | 0.007 | 6.430 |
| Least principal permittivity | 5.371 | 5.367 | 5.371 | 0.004 | 5.875 |
| Greatest principal permittivity | 6.548 | 6.548 | 6.548 | 0.000 | 7.235 |
| Mean index at 589 nm | 2.6353 | 2.6396 | 2.6352 | 0.0043 | – |
| Birefringence at 589 nm without local fields | 0.2963 | 0.2968 | 0.2962 | 0.0006 | – |
| Energy at which absorption first reaches 1 per µm (eV) | 2.446 | 2.445 | 2.447 | 0.001 | 1.868 |
| Absorption 0.5 eV above the least direct gap (1/µm) | 10.41 | 9.94 | 10.41 | 0.46 | 8.16 |
| Absorption 1 eV above the least direct gap (1/µm) | 17.83 | 18.14 | 17.83 | 0.31 | 14.52 |
| Ideal solar efficiency of a 500 nm film (%) | 12.33 | 12.40 | 12.32 | 0.07 | 22.20 |
| Ideal solar efficiency of a 2 µm film (%) | 13.17 | 13.17 | 13.14 | 0.03 | 23.83 |
| Solar limit of a perfect absorber with the same gap (%) | 17.52 | 17.52 | 17.52 | 0.00 | 29.86 |
| Reflectance at 589 nm (%) | 20.21 | 20.27 | 20.21 | 0.06 | 24.61 |

The error bar of HSE06's gaps is the 0.0002 eV between its two meshes, and covers the mesh alone.

### Ordering F1-1 (P1)

#### Set-up

The cell has 45 atoms, and these vectors in Å, which fix the axes x, y and z and all fractional coordinates: a₁ = (4.7759, -0.0021, 0.0007); a₂ = (-2.1784, 15.3772, -0.0489); a₃ = (-0.5030, -7.4046, 16.7183). The ground state is that of r²SCAN+rVV10 in VASP, at 600 eV on a 4×2×1 mesh, with 300 valence electrons.

```
       N       E                     dE             d eps       ncg     rms          rms(c)
DAV:   1    -0.654068200442E+03   -0.65407E+03   -0.79316E+00  4424   0.159E+01    0.507E+00
DAV:   2    -0.653969212592E+03    0.98988E-01   -0.73889E-01  4504   0.635E+00    0.365E+00
DAV:   3    -0.654005217497E+03   -0.36005E-01   -0.64803E-01  4456   0.359E+00    0.855E-01
DAV:   4    -0.653979860870E+03    0.25357E-01   -0.17078E-01  4312   0.271E+00    0.639E-01
DAV:   5    -0.653978329192E+03    0.15317E-02   -0.49488E-02  4400   0.119E+00    0.287E-01
DAV:   6    -0.653979033468E+03   -0.70428E-03   -0.10486E-02  4368   0.542E-01    0.146E-01
DAV:   7    -0.653978781149E+03    0.25232E-03   -0.13623E-03  4056   0.205E-01    0.950E-02
DAV:   8    -0.653978787837E+03   -0.66878E-05   -0.36224E-04  3568   0.820E-02    0.389E-02
DAV:   9    -0.653978628365E+03    0.15947E-03   -0.70151E-05  2632   0.601E-02    0.145E-02
DAV:  10    -0.653978663009E+03   -0.34644E-04   -0.12219E-05  2016   0.614E-02    0.408E-03
DAV:  11    -0.653978650589E+03    0.12420E-04   -0.90212E-06  2016   0.341E-02
   1 F= -.65397865E+03 E0= -.65397865E+03  d E =-.150788E-11
```

Its density was then held while many empty bands were found on other meshes. ε₂ is the sum of the squared dipoles of all the vertical transitions at each energy, broadened by Gaussians of 0.1 eV, since tetrahedra need too much memory in so large a cell. This treats electrons and holes as independent, so it has no excitons, no local fields and no transitions that need a phonon. These are the optical run's main settings.

```
ENCUT = 600
NBANDS = 489
ISMEAR = 0
SIGMA = 0.1
METAGGA = R2SCAN
LUSE_VDW = True
BPARAM = 11.95
CPARAM = 0.0093
ICHARG = 11
LOPTICS = True
OMEGAMAX = 120
NEDOS = 12001
CSHIFT = 1e-06
```

#### Convergence

Both meshes are moved off Γ by half a step, along each axis that has more than one point. A point that lies right on a light band's edge gives that edge too much weight, and here the edge is at Γ.

On the 5×2×1 mesh VASP's real part begins with the static tensor:

```
  frequency dependent      REAL DIELECTRIC FUNCTION (independent particle, no local field effects) density-density
     E(ev)        X           Y           Z
    0.000000    5.842065    7.030198    6.465888
```

On the 7×3×2 mesh VASP's real part begins with the static tensor:

```
  frequency dependent      REAL DIELECTRIC FUNCTION (independent particle, no local field effects) density-density
     E(ev)        X           Y           Z
    0.000000    5.850220    7.022723    6.442945
```

| Mesh | Distinct points | Bands | Complete to (eV) | Least direct gap (eV) | ε₁(0) along x | Along y | Along z | Mean |
| --- | --- | --- | --- | --- | --- | --- | --- | --- |
| 5×2×1 | 5 | 496 | 23.19 | 1.904 | 5.841 | 7.029 | 6.465 | 6.445 |
| 7×3×2 | 21 | 496 | 22.9 | 1.867 | 5.849 | 7.021 | 6.442 | 6.437 |

A run is complete up to its top band's lowest level, measured from the valence top. VASP rounds the number of bands up to suit its processors, so two meshes can have unlike numbers. The finer mesh is the one used from here on. As a check, the static limit was also summed directly from the dipoles at the mesh's points, as ε = 1 + (8π e²/V) Σ w r²/ΔE, where r² is the squared dipole as a mean over x, y and z, with e² = 14.400 eV Å, V = 1226.01 Å³ and w each point's weight with its spins. That gives 6.437, against 6.439 from VASP. Up to 20 eV, where both runs are complete, this sum is 6.405 on the coarser mesh and 6.397 on the finer. The table shows how this sum and the oscillator strengths build up with the transitions' energy.

| Up to (eV) | ε₁(0) so far | Electrons' worth of strength |
| --- | --- | --- |
| 2 | 1.025 | 0.08 |
| 3 | 1.594 | 3.41 |
| 4 | 2.232 | 10.52 |
| 5 | 3.112 | 26.42 |
| 6 | 4.056 | 51.79 |
| 7 | 4.792 | 79.26 |
| 8 | 5.333 | 106.19 |
| 9 | 5.701 | 129.67 |
| 10 | 5.935 | 148.26 |
| 12 | 6.178 | 173.79 |
| 14 | 6.287 | 189.91 |
| 16 | 6.344 | 201.24 |
| 18 | 6.377 | 209.68 |
| 20 | 6.397 | 216.10 |
| 22 | 6.410 | 221.02 |
| 24 | 6.418 | 224.60 |
| 26 | 6.423 | 227.26 |
| 28 | 6.427 | 229.95 |
| 30 | 6.428 | 231.08 |
| all | 6.437 | 242.64 |

A complete set of bands would give about the cell's 300 electrons, so 57 are missing, all in transitions above 22.9 eV. One electron's strength at the energy ΔE adds (4π e² ħ²/mV)/ΔE² = 1.12 eV²/ΔE² to the static permittivity. So the permittivity here is too low, by at most 57 × 1.12/22.9² = 0.12, and by less as far as those transitions lie higher.

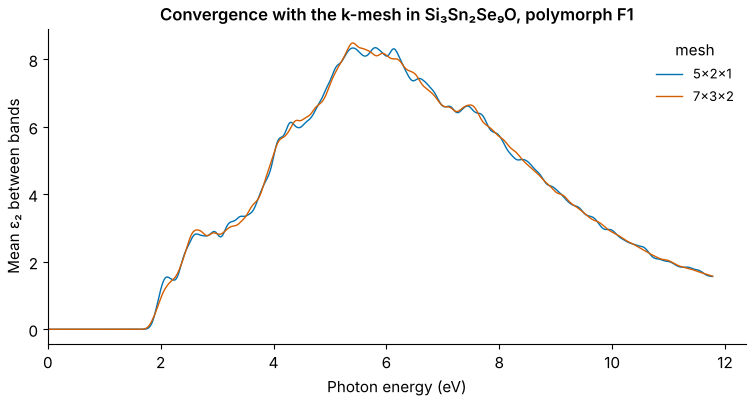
Ordering F1-1 (P1). The mean ε₂ of transitions between bands on each k-mesh, as calculated, with no shift and no further smoothing.

#### The gap

The band edges were sought on the finer mesh and in a further run at the held density, at Γ and at the band edges' own points. These are VASP's levels in eV round the gap, where the edges and the least direct gap lie.

```
 k-point     1 :       0.5000    0.5000    0.2500
  band No.  band energies     occupation
    149       1.7597      2.00000
    150       1.8464      2.00000
    151       3.7134      0.00000
    152       3.8818      0.00000
 k-point     3 :       0.0000    0.0000    0.0000
  band No.  band energies     occupation
    149       1.5544      2.00000
    150       1.6957      2.00000
    151       3.4884      0.00000
    152       3.7365      0.00000
```

So r²SCAN+rVV10 has the valence top at (0.5, 0.5, 0.25) and the conduction bottom at Γ, and its gap is 3.4884 − 1.8464 = 1.642 eV. The least direct gap is 1.793 eV, at Γ.

A semilocal functional tends to make gaps too narrow, so the levels were calculated again in the hybrid HSE06. A gap needs fewer k-points than a spectrum does. It was run at 500 eV on a 4×1×1 mesh, with the band edges' own points added at no weight where the mesh lacks them. r²SCAN was run first with the same settings and no rVV10, to give the starting orbitals and a gap to compare with.

```
 k-point     4 :       0.4000    0.5000    0.0000
  band No.  band energies     occupation
    149       1.7435      2.00000
    150       1.8480      2.00000
    151       3.7955      0.00000
    152       3.8308      0.00000
 k-point     1 :       0.0000    0.0000    0.0000
  band No.  band energies     occupation
    149       1.5622      2.00000
    150       1.7046      2.00000
    151       3.5220      0.00000
    152       3.7601      0.00000
```

Its gap is 3.5220 − 1.8480 = 1.674 eV, and its least direct gap among these few points 1.817 eV. The hybrid then took these settings and cycles.

```
ENCUT = 500
NBANDS = 176
GGA = PE
LHFCALC = True
HFSCREEN = 0.20787
PRECFOCK = Fast
```

```
       N       E                     dE             d eps       ncg     rms          rms(c)
DAV:   1    -0.254008804460E+03   -0.25401E+03   -0.71022E+00  2384   0.127E+01    0.214E+00
DAV:   2    -0.254106315799E+03   -0.97511E-01   -0.76750E-01  2712   0.382E+00    0.204E+00
DAV:   3    -0.254098928527E+03    0.73873E-02   -0.43163E-02  2440   0.111E+00    0.168E+00
DAV:   4    -0.254094754154E+03    0.41744E-02   -0.16873E-02  2176   0.500E-01    0.131E+00
DAV:   5    -0.254094484419E+03    0.26973E-03   -0.91886E-03  1880   0.434E-01    0.101E+00
DAV:   6    -0.254094639984E+03   -0.15557E-03   -0.15129E-03  1088   0.354E-01    0.767E-01
DAV:   7    -0.254094972027E+03   -0.33204E-03   -0.38265E-03  1080   0.438E-01
   1 F= -.25409497E+03 E0= -.25409497E+03  d E =-.124934E-13
```

These are its levels at every point that was run.

```
 k-point     1 :       0.0000    0.0000    0.0000
  band No.  band energies     occupation
    149       1.2322      2.00000
    150       1.3631      2.00000
    151       3.7343      0.00000
    152       4.0170      0.00000
 k-point     2 :       0.2500    0.0000    0.0000
  band No.  band energies     occupation
    149       1.3156      2.00000
    150       1.4366      2.00000
    151       4.0072      0.00000
    152       4.1788      0.00000
 k-point     3 :       0.5000    0.0000    0.0000
  band No.  band energies     occupation
    149       1.3934      2.00000
    150       1.4346      2.00000
    151       3.9752      0.00000
    152       4.1137      0.00000
 k-point     4 :       0.4000    0.5000    0.0000
  band No.  band energies     occupation
    149       1.3910      2.00000
    150       1.4900      2.00000
    151       4.0545      0.00000
    152       4.0855      0.00000
```

The valence top lies at (0.4, 0.5, 0) and the conduction bottom at Γ, so the gap is 3.7343 − 1.4900 = 2.244 eV. Among these points the least direct gap is 2.371 eV, at Γ. At the same settings the hybrid thus changes the gap by +0.570 eV. Those settings, with no rVV10, a lower cutoff and fewer points, take the gap from r²SCAN+rVV10's 1.642 to 1.674 eV, which no error bar here covers. Against the gap of the spectrum's own bands, HSE06's lies 2.2443 − 1.6420 = 0.6023 eV higher. Moving all their empty levels up by that puts their least direct gap at 1.793 + 0.602 = 2.40 eV.

For an error bar both were run again on a 3×1×1 mesh. First r²SCAN, then HSE06:

```
 k-point     3 :       0.4000    0.5000    0.0000
  band No.  band energies     occupation
    149       1.7445      2.00000
    150       1.8485      2.00000
    151       3.7953      0.00000
    152       3.8305      0.00000
 k-point     1 :       0.0000    0.0000    0.0000
  band No.  band energies     occupation
    149       1.5626      2.00000
    150       1.7050      2.00000
    151       3.5219      0.00000
    152       3.7599      0.00000
```

```
 k-point     3 :       0.4000    0.5000    0.0000
  band No.  band energies     occupation
    149       1.3919      2.00000
    150       1.4906      2.00000
    151       4.0551      0.00000
    152       4.0859      0.00000
 k-point     1 :       0.0000    0.0000    0.0000
  band No.  band energies     occupation
    149       1.2323      2.00000
    150       1.3628      2.00000
    151       3.7355      0.00000
    152       4.0174      0.00000
```

Here the gaps are 3.5219 − 1.8485 = 1.673 eV and 3.7355 − 1.4906 = 2.245 eV, so the hybrid's change is +0.571 eV. HSE06's gaps on the two meshes differ by |2.2443 − 2.2449| = 0.0006 eV.

Heavy atoms' orbitals make up part of the band edges, so r²SCAN was also run with spinors and spin–orbit coupling, self-consistently on a 3×1×1 mesh with the band edges' own points added. These are the edges without the coupling, and then with it, where each level holds one electron.

```
 k-point     3 :       0.4000    0.5000    0.0000
  band No.  band energies     occupation
    149       1.7445      2.00000
    150       1.8485      2.00000
    151       3.7952      0.00000
    152       3.8305      0.00000
 k-point     1 :       0.0000    0.0000    0.0000
  band No.  band energies     occupation
    149       1.5626      2.00000
    150       1.7049      2.00000
    151       3.5219      0.00000
    152       3.7599      0.00000
```

```
 k-point     4 :       0.4000    0.5000    0.0000
  band No.  band energies     occupation
    297       1.7463      1.00000
    298       1.7495      1.00000
    299       1.8465      1.00000
    300       1.8573      1.00000
    301       3.7923      0.00000
    302       3.8023      0.00000
    303       3.8299      0.00000
    304       3.8369      0.00000
 k-point     1 :       0.0000    0.0000    0.0000
  band No.  band energies     occupation
    297       1.5936      1.00000
    298       1.5936      1.00000
    299       1.7436      1.00000
    300       1.7436      1.00000
    301       3.5253      0.00000
    302       3.5253      0.00000
    303       3.7632      0.00000
    304       3.7632      0.00000
```

The gap goes from 3.5219 − 1.8485 = 1.673 eV to 3.5253 − 1.8573 = 1.668 eV, a change of -0.005 eV. Added to HSE06's gap, that gives 2.24 eV. The spectrum below leaves the coupling out.

#### Which transitions are allowed

A transition's oscillator strength along an axis is f = ΔE |r|² / (ħ²/2m), with r the dipole between its two states, read from VASP's file WAVEDER. It is added up over degenerate levels, for one spin. ħ²/2m is 3.810 eV Å². Here and below, physical constants are CODATA's. V1 is the highest filled band and C1 the lowest empty one. Here a transition counts as allowed if f reaches 0.05 along some axis, as forbidden if it stays under 0.001, and as weak in between. These are the lowest at the points of the further run, among those from at most the 11 highest filled bands to at most the 7 lowest empty ones, with r²SCAN+rVV10's own energies.

At (0.5, 0.5, 0.25):

| ΔE (eV) | From | To | r² along x, y, z (Å²) | f along x | f along y | f along z | Kind |
| --- | --- | --- | --- | --- | --- | --- | --- |
| 1.867 | V1 (Se p 94%) | C1 (Se p 57% and Sn s 26%) | 0.0063, 0.1315, 0.0109 | 0.0031 | 0.0644 | 0.0053 | allowed |
| 1.954 | V2 (Se p 94%) | C1 (Se p 57% and Sn s 26%) | 0.0448, 0.0714, 0.0005 | 0.0230 | 0.0366 | 0.0003 | weak |
| 2.032 | V3 (Se p 94%) | C1 (Se p 57% and Sn s 26%) | 0.0830, 0.1019, 0.0103 | 0.0443 | 0.0544 | 0.0055 | allowed |
| 2.035 | V1 (Se p 94%) | C2 (Se p 60% and Sn s 25%) | 0.0297, 0.0076, 0.0838 | 0.0159 | 0.0040 | 0.0448 | weak |
| 2.076 | V1 (Se p 94%) | C3 (Se p 62% and Sn s 24%) | 0.1044, 0.0450, 0.0020 | 0.0569 | 0.0245 | 0.0011 | allowed |
| 2.122 | V2 (Se p 94%) | C2 (Se p 60% and Sn s 25%) | 0.0997, 0.0275, 0.0009 | 0.0555 | 0.0153 | 0.0005 | allowed |
| 2.161 | V4 (Se p 93%) | C1 (Se p 57% and Sn s 26%) | 0.1038, 0.1762, 0.0569 | 0.0588 | 0.0999 | 0.0323 | allowed |
| 2.162 | V2 (Se p 94%) | C3 (Se p 62% and Sn s 24%) | 0.0126, 0.1159, 0.0054 | 0.0071 | 0.0658 | 0.0031 | allowed |
| 2.200 | V3 (Se p 94%) | C2 (Se p 60% and Sn s 25%) | 0.0702, 0.0113, 0.0600 | 0.0406 | 0.0066 | 0.0346 | weak |
| 2.240 | V3 (Se p 94%) | C3 (Se p 62% and Sn s 24%) | 0.0187, 0.0617, 0.0027 | 0.0110 | 0.0363 | 0.0016 | weak |
| 2.253 | V1 (Se p 94%) | C4 (Se p 63% and Sn s 24%) | 0.0015, 0.0357, 0.0226 | 0.0009 | 0.0211 | 0.0134 | weak |
| 2.283 | V5 (Se p 92%) | C1 (Se p 57% and Sn s 26%) | 0.0424, 0.0202, 0.0388 | 0.0254 | 0.0121 | 0.0233 | weak |

At (0.4, 0.5, 0):

| ΔE (eV) | From | To | r² along x, y, z (Å²) | f along x | f along y | f along z | Kind |
| --- | --- | --- | --- | --- | --- | --- | --- |
| 1.934 | V1 (Se p 94%) | C1 (Se p 59% and Sn s 25%) | 0.0055, 0.0681, 0.0155 | 0.0028 | 0.0346 | 0.0079 | weak |
| 1.972 | V1 (Se p 94%) | C2 (Se p 60% and Sn s 26%) | 0.1184, 0.0069, 0.0315 | 0.0613 | 0.0036 | 0.0163 | allowed |
| 2.036 | V2 (Se p 94%) | C1 (Se p 59% and Sn s 25%) | 0.0368, 0.0304, 0.0183 | 0.0197 | 0.0163 | 0.0098 | weak |
| 2.074 | V2 (Se p 94%) | C2 (Se p 60% and Sn s 26%) | 0.0142, 0.0199, 0.0113 | 0.0077 | 0.0108 | 0.0061 | weak |
| 2.086 | V3 (Se p 94%) | C1 (Se p 59% and Sn s 25%) | 0.0571, 0.0268, 0.0224 | 0.0312 | 0.0147 | 0.0123 | weak |
| 2.103 | V1 (Se p 94%) | C3 (Se p 60% and Sn s 25%) | 0.0307, 0.1668, 0.0256 | 0.0169 | 0.0921 | 0.0141 | allowed |
| 2.124 | V3 (Se p 94%) | C2 (Se p 60% and Sn s 26%) | 0.0333, 0.0257, 0.0062 | 0.0186 | 0.0143 | 0.0035 | weak |
| 2.204 | V2 (Se p 94%) | C3 (Se p 60% and Sn s 25%) | 0.0872, 0.0593, 0.0207 | 0.0505 | 0.0343 | 0.0120 | allowed |
| 2.255 | V3 (Se p 94%) | C3 (Se p 60% and Sn s 25%) | 0.0305, 0.0044, 0.0414 | 0.0181 | 0.0026 | 0.0245 | weak |
| 2.258 | V1 (Se p 94%) | C4 (Se p 61% and Sn s 25%) | 0.0253, 0.0500, 0.0311 | 0.0150 | 0.0296 | 0.0184 | weak |
| 2.260 | V4 (Se p 93%) | C1 (Se p 59% and Sn s 25%) | 0.0436, 0.1045, 0.0485 | 0.0259 | 0.0620 | 0.0288 | allowed |
| 2.298 | V4 (Se p 93%) | C2 (Se p 60% and Sn s 26%) | 0.0305, 0.0319, 0.0321 | 0.0184 | 0.0192 | 0.0194 | weak |

At Γ:

| ΔE (eV) | From | To | r² along x, y, z (Å²) | f along x | f along y | f along z | Kind |
| --- | --- | --- | --- | --- | --- | --- | --- |
| 1.793 | V1 (Se p 93%) | C1 (Se p 52%, Sn s 22% and Se s 15%) | 1.8056, 0.1032, 0.6905 | 0.8496 | 0.0486 | 0.3249 | allowed |
| 1.934 | V2 (Se p 94%) | C1 (Se p 52%, Sn s 22% and Se s 15%) | 0.5467, 0.6778, 0.4409 | 0.2775 | 0.3440 | 0.2238 | allowed |
| 1.984 | V3 (Se p 94%) | C1 (Se p 52%, Sn s 22% and Se s 15%) | 0.3087, 0.0053, 0.1559 | 0.1607 | 0.0027 | 0.0812 | allowed |
| 2.041 | V1 (Se p 93%) | C2 (Se p 60% and Sn s 25%) | 0.2325, 0.0504, 0.0642 | 0.1245 | 0.0270 | 0.0344 | allowed |
| 2.080 | V4 (Se p 95%) | C1 (Se p 52%, Sn s 22% and Se s 15%) | 0.0477, 0.2661, 0.3076 | 0.0260 | 0.1453 | 0.1679 | allowed |
| 2.110 | V5 (Se p 92%) | C1 (Se p 52%, Sn s 22% and Se s 15%) | 0.0377, 0.4135, 0.3966 | 0.0209 | 0.2290 | 0.2197 | allowed |
| 2.131 | V6 (Se p 95%) | C1 (Se p 52%, Sn s 22% and Se s 15%) | 0.0357, 0.0293, 0.0718 | 0.0199 | 0.0164 | 0.0401 | weak |
| 2.174 | V1 (Se p 93%) | C3 (Se p 62% and Sn s 25%) | 0.0598, 0.0045, 0.0014 | 0.0341 | 0.0026 | 0.0008 | weak |
| 2.182 | V2 (Se p 94%) | C2 (Se p 60% and Sn s 25%) | 0.0223, 0.0998, 0.0059 | 0.0127 | 0.0572 | 0.0034 | allowed |
| 2.211 | V7 (Se p 96%) | C1 (Se p 52%, Sn s 22% and Se s 15%) | 0.3252, 0.3184, 0.0613 | 0.1887 | 0.1847 | 0.0355 | allowed |
| 2.232 | V3 (Se p 94%) | C2 (Se p 60% and Sn s 25%) | 0.1469, 0.0036, 0.0418 | 0.0861 | 0.0021 | 0.0245 | allowed |
| 2.244 | V8 (Se p 94%) | C1 (Se p 52%, Sn s 22% and Se s 15%) | 0.0627, 0.0983, 0.0022 | 0.0369 | 0.0579 | 0.0013 | allowed |

The lowest transition, at Γ, goes from Se p 93% to Se p 52%, Sn s 22% and Se s 15%. It is allowed, with f = 0.850 along x.

#### The spectrum

These are rows of VASP's imaginary part, every 0.1 eV and then every 0.5, on the 7×3×2 mesh, from just under the gap, before any shift.

```
  frequency dependent IMAGINARY DIELECTRIC FUNCTION (independent particle, no local field effects) density-density
     E(ev)      X         Y         Z
    1.500000    0.000000    0.000000    0.000000
    1.600000    0.000087    0.000047    0.000079
    1.700000    0.009567    0.004226    0.008169
    1.800000    0.169722    0.060397    0.132688
    1.900000    0.686409    0.230395    0.471498
    2.000000    1.232807    0.670961    0.825317
    2.100000    1.473014    1.250964    1.078020
    2.200000    1.567694    1.616977    1.135709
    2.300000    1.665604    2.101251    1.155387
    2.400000    2.045401    2.731897    1.541822
    2.500000    2.539566    3.442134    1.915050
    2.600000    2.908138    3.647702    2.205864
    2.700000    2.793127    3.646875    2.332754
    2.800000    2.432604    3.721856    2.216871
    2.900000    2.389244    3.896150    2.189688
    3.000000    2.588180    3.828842    2.092747
    3.100000    3.010910    3.449877    2.099816
    3.200000    3.355583    3.188553    2.452742
    3.300000    3.323809    3.048152    2.815760
    3.400000    3.249936    3.017398    3.180452
    3.500000    3.271872    3.152624    3.593504
    3.600000    3.426009    3.606280    3.784028
    3.700000    3.439358    4.078174    3.881838
    3.800000    3.569114    4.720309    4.145420
    3.900000    3.883645    5.612776    4.537184
    4.000000    3.989758    6.564986    4.985433
    4.100000    4.082759    7.473058    5.231332
    4.200000    4.095632    7.989019    5.117142
    4.300000    4.047645    8.409008    5.378246
    4.400000    4.149439    8.773468    5.634744
    4.500000    4.322776    8.718673    5.569040
    4.600000    4.469437    8.892787    5.563525
    4.700000    4.700096    8.869550    5.850438
    4.800000    4.941069    8.772444    6.235775
    4.900000    5.198460    8.828231    6.526927
    5.000000    5.448856    9.243796    7.081459
    5.100000    5.493538    9.615197    7.806684
    5.200000    5.542975    9.961243    8.310260
    5.300000    5.689434   10.468843    8.564889
    5.400000    5.764625   10.746938    8.928857
    5.500000    5.749222   10.427710    8.970106
    5.600000    5.702962   10.083443    9.191870
    5.700000    5.655424    9.846347    9.176803
    5.800000    5.703494    9.437148    9.221936
    5.900000    5.824974    9.175838    9.503111
    6.000000    5.903193    8.809655    9.651434
    6.100000    5.803052    8.848239    9.450494
    6.200000    5.791436    8.593416    9.632153
    6.300000    5.785651    8.036448    9.613067
    6.400000    5.992468    7.851523    9.142441
    6.500000    6.028013    7.692214    9.001897
    6.600000    5.940170    7.214164    8.862270
    6.700000    5.801753    6.924381    8.767398
    6.800000    5.836450    6.681689    8.511603
    6.900000    5.802311    6.533378    8.088322
    7.000000    5.645192    6.630564    7.617062
    7.100000    5.756325    6.721436    7.272009
    7.200000    5.891082    6.498183    7.106079
    7.300000    5.945004    6.215230    7.325368
    7.400000    6.051533    6.119765    7.670635
    7.500000    6.159429    5.968798    7.808129
    7.600000    6.065390    5.786035    7.578795
    7.700000    5.764898    5.593228    7.161141
    7.800000    5.591341    5.612703    6.826831
    7.900000    5.416866    5.495180    6.704687
    8.000000    5.142978    5.375535    6.667463
    8.100000    5.174802    5.207261    6.387792
    8.200000    5.396663    4.762451    5.978286
    8.300000    5.393441    4.526843    5.795423
    8.400000    5.227239    4.288887    5.595686
    8.500000    5.102276    4.207392    5.337758
    8.600000    5.027476    4.137146    5.023670
    8.700000    4.956096    4.026961    4.757351
    8.800000    4.810031    3.857413    4.516049
    8.900000    4.780063    3.738059    4.204894
    9.000000    4.706017    3.607596    3.900556
    9.100000    4.761480    3.493321    3.726769
    9.200000    4.670199    3.399011    3.516265
    9.300000    4.523405    3.256798    3.333120
    9.400000    4.512815    3.101597    3.137870
    9.500000    4.378849    2.979530    2.997730
    9.600000    4.135063    2.915885    2.876073
    9.700000    3.993751    2.903049    2.769970
    9.800000    3.886674    2.791162    2.723681
    9.900000    3.711315    2.665402    2.592315
   10.000000    3.569875    2.586081    2.502175
   10.100000    3.449974    2.534953    2.404898
   10.200000    3.279503    2.482604    2.288395
   10.300000    3.169830    2.383649    2.187266
   10.400000    3.107672    2.305717    2.090936
   10.500000    3.038503    2.188876    1.983094
   10.600000    2.910722    2.078009    1.924581
   10.700000    2.809494    1.981707    1.849328
   10.800000    2.733485    1.892143    1.761541
   10.900000    2.656707    1.846830    1.716824
   11.000000    2.603076    1.830000    1.676147
   11.100000    2.504658    1.770753    1.570207
   11.200000    2.398344    1.696026    1.525251
   11.300000    2.355773    1.614915    1.502773
   11.400000    2.335023    1.555457    1.443567
   11.500000    2.298696    1.505996    1.363810
   11.600000    2.217523    1.452592    1.338281
   11.700000    2.121203    1.410443    1.321533
   12.000000    1.849090    1.284368    1.199157
   12.500000    1.631354    1.140014    1.087820
   13.000000    1.330720    0.951106    0.940071
   13.500000    1.162300    0.803651    0.831764
   14.000000    0.984649    0.712081    0.709845
   14.500000    0.881006    0.693113    0.651009
   15.000000    0.755653    0.693686    0.630507
   15.500000    0.654415    0.577535    0.537205
   16.000000    0.572506    0.511807    0.472766
   16.500000    0.530560    0.470081    0.445824
   17.000000    0.483831    0.421626    0.419578
   17.500000    0.437094    0.384483    0.378034
   18.000000    0.392960    0.355356    0.345551
   18.500000    0.356244    0.323254    0.312744
   19.000000    0.306329    0.288491    0.283982
   19.500000    0.283739    0.259549    0.262777
   20.000000    0.256644    0.233226    0.245444
   20.500000    0.240536    0.213456    0.229832
   21.000000    0.211308    0.196516    0.205674
   21.500000    0.194631    0.181180    0.189116
   22.000000    0.179004    0.164281    0.167868
   22.500000    0.161819    0.146207    0.154456
```

Every transition under 30 eV was moved up by the 0.602 eV that brings the gap to HSE06's, with its dipole kept, and ε₁ was found again. That takes the mean static permittivity from 6.44 to 5.87, with principal values from 5.34 to 6.50.

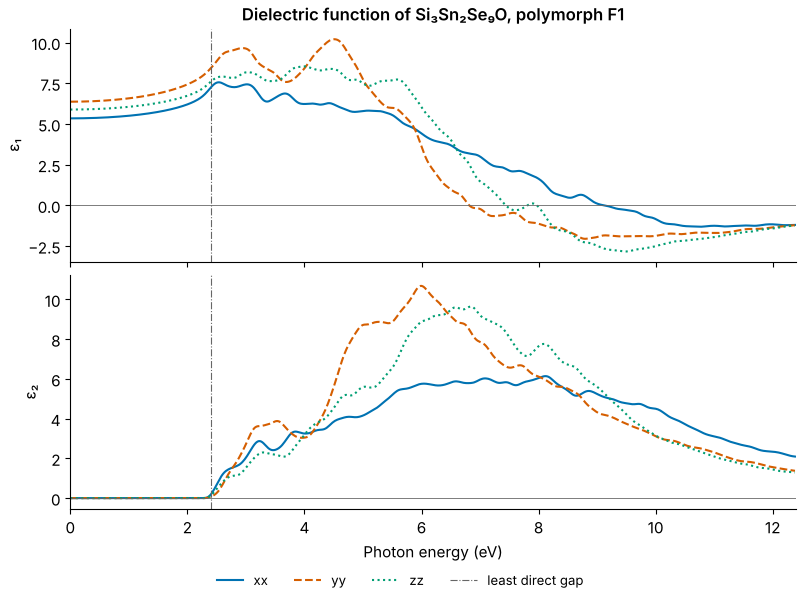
Ordering F1-1 (P1). The real (top) and imaginary (bottom) diagonal parts of the dielectric tensor from independent transitions in r²SCAN+rVV10, moved up by 0.60 eV to HSE06's gap, smoothed by 0.05 eV.

The table gives the tensor that results, in the axes above, each value as a mean over 0.02 eV. The complex index is n + ik = √ε, the absorption coefficient is α = 4πk/λ, and the reflectance face on is |(√ε − 1)/(√ε + 1)|². In the table n, k and α are those of the mean of the tensor's diagonal, and R is the mean over its three principal polarisations.

| Energy (eV) | ε₁ xx | ε₁ yy | ε₁ zz | ε₁ xy | ε₁ xz | ε₁ yz | ε₂ xx | ε₂ yy | ε₂ zz | ε₂ xy | ε₂ xz | ε₂ yz | n | k | α (1/µm) | R (%) |
| --- | --- | --- | --- | --- | --- | --- | --- | --- | --- | --- | --- | --- | --- | --- | --- | --- |
| 0.0 | 5.35 | 6.37 | 5.89 | 0.05 | -0.02 | 0.28 | 0.00 | 0.00 | 0.00 | 0.00 | 0.00 | 0.00 | 2.422 | 0.000 | 0.00 | 17.2 |
| 0.5 | 5.38 | 6.42 | 5.93 | 0.05 | -0.02 | 0.29 | 0.00 | 0.00 | 0.00 | 0.00 | 0.00 | 0.00 | 2.431 | 0.000 | 0.00 | 17.4 |
| 1.0 | 5.50 | 6.57 | 6.05 | 0.05 | -0.03 | 0.30 | 0.00 | 0.00 | 0.00 | 0.00 | 0.00 | 0.00 | 2.459 | 0.000 | 0.00 | 17.7 |
| 1.4 | 5.68 | 6.80 | 6.23 | 0.06 | -0.04 | 0.33 | 0.00 | 0.00 | 0.00 | 0.00 | 0.00 | 0.00 | 2.498 | 0.000 | 0.00 | 18.3 |
| 1.5 | 5.74 | 6.88 | 6.29 | 0.06 | -0.04 | 0.33 | 0.00 | 0.00 | 0.00 | 0.00 | 0.00 | 0.00 | 2.511 | 0.000 | 0.00 | 18.5 |
| 1.6 | 5.81 | 6.96 | 6.36 | 0.06 | -0.05 | 0.34 | 0.00 | 0.00 | 0.00 | 0.00 | 0.00 | 0.00 | 2.525 | 0.000 | 0.00 | 18.7 |
| 1.7 | 5.89 | 7.05 | 6.44 | 0.06 | -0.06 | 0.35 | 0.00 | 0.00 | 0.00 | 0.00 | 0.00 | 0.00 | 2.541 | 0.000 | 0.00 | 18.9 |
| 1.8 | 5.98 | 7.16 | 6.52 | 0.06 | -0.06 | 0.36 | 0.00 | 0.00 | 0.00 | 0.00 | 0.00 | 0.00 | 2.560 | 0.000 | 0.00 | 19.1 |
| 1.9 | 6.08 | 7.29 | 6.62 | 0.06 | -0.07 | 0.38 | 0.00 | 0.00 | 0.00 | 0.00 | 0.00 | 0.00 | 2.581 | 0.000 | 0.00 | 19.4 |
| 2.0 | 6.20 | 7.43 | 6.73 | 0.06 | -0.09 | 0.39 | 0.00 | 0.00 | 0.00 | 0.00 | 0.00 | 0.00 | 2.605 | 0.000 | 0.00 | 19.8 |
| 2.1 | 6.35 | 7.59 | 6.87 | 0.06 | -0.11 | 0.40 | 0.00 | 0.00 | 0.00 | 0.00 | 0.00 | 0.00 | 2.634 | 0.000 | 0.00 | 20.2 |
| 2.2 | 6.54 | 7.80 | 7.03 | 0.07 | -0.14 | 0.41 | 0.00 | 0.00 | 0.00 | 0.00 | 0.00 | 0.00 | 2.669 | 0.000 | 0.00 | 20.6 |
| 2.3 | 6.81 | 8.06 | 7.27 | 0.08 | -0.21 | 0.42 | 0.00 | 0.00 | 0.00 | 0.00 | 0.00 | 0.00 | 2.717 | 0.000 | 0.00 | 21.3 |
| 2.4 | 7.25 | 8.41 | 7.61 | 0.09 | -0.35 | 0.41 | 0.16 | 0.06 | 0.13 | 0.05 | -0.13 | -0.05 | 2.786 | 0.021 | 0.51 | 22.2 |
| 2.5 | 7.59 | 8.85 | 7.87 | 0.01 | -0.29 | 0.45 | 0.67 | 0.23 | 0.46 | 0.08 | -0.42 | -0.14 | 2.848 | 0.080 | 2.02 | 23.1 |
| 2.6 | 7.52 | 9.32 | 7.93 | -0.03 | 0.02 | 0.57 | 1.23 | 0.65 | 0.82 | -0.01 | -0.52 | -0.28 | 2.877 | 0.157 | 4.14 | 23.6 |
| 2.7 | 7.31 | 9.47 | 7.86 | 0.02 | 0.20 | 0.94 | 1.45 | 1.23 | 1.07 | -0.06 | -0.38 | -0.31 | 2.874 | 0.218 | 5.96 | 23.6 |
| 2.8 | 7.24 | 9.54 | 7.80 | 0.05 | 0.29 | 1.25 | 1.57 | 1.63 | 1.14 | -0.04 | -0.33 | 0.01 | 2.873 | 0.252 | 7.14 | 23.5 |
| 2.9 | 7.33 | 9.66 | 8.00 | 0.03 | 0.43 | 1.30 | 1.68 | 2.12 | 1.17 | -0.05 | -0.09 | 0.42 | 2.901 | 0.285 | 8.39 | 23.9 |
| 3.0 | 7.45 | 9.66 | 8.20 | 0.04 | 0.29 | 1.15 | 2.01 | 2.69 | 1.53 | -0.15 | 0.12 | 0.77 | 2.926 | 0.355 | 10.80 | 24.5 |
| 3.1 | 7.38 | 9.39 | 8.17 | 0.19 | 0.15 | 0.87 | 2.52 | 3.41 | 1.89 | -0.17 | 0.14 | 0.95 | 2.918 | 0.446 | 14.03 | 24.8 |
| 3.2 | 6.93 | 8.75 | 8.01 | 0.30 | 0.09 | 0.64 | 2.91 | 3.65 | 2.20 | -0.05 | 0.19 | 0.97 | 2.856 | 0.511 | 16.58 | 24.5 |
| 3.3 | 6.40 | 8.52 | 7.74 | 0.25 | -0.08 | 0.53 | 2.80 | 3.64 | 2.33 | 0.09 | 0.19 | 1.00 | 2.797 | 0.523 | 17.48 | 23.8 |
| 3.4 | 6.37 | 8.30 | 7.61 | 0.15 | -0.17 | 0.32 | 2.43 | 3.72 | 2.22 | 0.12 | 0.08 | 1.04 | 2.772 | 0.504 | 17.35 | 23.4 |
| 3.5 | 6.62 | 8.12 | 7.65 | 0.10 | -0.23 | 0.11 | 2.41 | 3.89 | 2.20 | 0.06 | 0.00 | 0.97 | 2.779 | 0.510 | 18.09 | 23.6 |
| 3.6 | 6.82 | 7.66 | 7.73 | 0.15 | -0.28 | -0.06 | 2.58 | 3.83 | 2.09 | 0.03 | -0.14 | 0.80 | 2.769 | 0.512 | 18.67 | 23.6 |
| 3.7 | 6.91 | 7.55 | 8.08 | 0.17 | -0.22 | -0.07 | 3.00 | 3.47 | 2.09 | 0.08 | -0.31 | 0.56 | 2.788 | 0.511 | 19.18 | 23.8 |
| 3.8 | 6.59 | 7.69 | 8.43 | 0.12 | -0.06 | 0.10 | 3.37 | 3.19 | 2.43 | 0.15 | -0.41 | 0.46 | 2.803 | 0.534 | 20.58 | 24.1 |
| 3.9 | 6.25 | 8.02 | 8.49 | 0.02 | 0.06 | 0.11 | 3.32 | 3.03 | 2.83 | 0.11 | -0.33 | 0.56 | 2.808 | 0.545 | 21.54 | 24.2 |
| 4.0 | 6.22 | 8.39 | 8.57 | 0.03 | 0.03 | -0.01 | 3.24 | 3.03 | 3.18 | 0.02 | -0.31 | 0.43 | 2.835 | 0.555 | 22.52 | 24.5 |
| 4.1 | 6.26 | 8.93 | 8.44 | 0.08 | 0.03 | 0.12 | 3.27 | 3.15 | 3.56 | -0.04 | -0.44 | 0.26 | 2.866 | 0.580 | 24.10 | 24.9 |
| 4.2 | 6.23 | 9.39 | 8.33 | 0.18 | 0.25 | 0.24 | 3.43 | 3.60 | 3.78 | -0.04 | -0.55 | 0.21 | 2.893 | 0.623 | 26.50 | 25.5 |
| 4.3 | 6.16 | 9.72 | 8.26 | 0.24 | 0.45 | 0.51 | 3.43 | 4.08 | 3.89 | 0.05 | -0.44 | 0.11 | 2.912 | 0.652 | 28.44 | 25.8 |
| 4.4 | 6.31 | 10.08 | 8.39 | 0.22 | 0.51 | 0.87 | 3.56 | 4.72 | 4.14 | 0.11 | -0.32 | 0.28 | 2.958 | 0.700 | 31.20 | 26.5 |
| 4.5 | 6.21 | 10.23 | 8.38 | 0.22 | 0.58 | 1.09 | 3.88 | 5.59 | 4.52 | 0.13 | -0.27 | 0.73 | 2.981 | 0.782 | 35.67 | 27.2 |
| 4.6 | 6.03 | 10.14 | 8.26 | 0.24 | 0.73 | 0.91 | 3.99 | 6.54 | 4.97 | 0.24 | -0.17 | 1.22 | 2.982 | 0.866 | 40.38 | 27.7 |
| 4.7 | 5.90 | 9.61 | 7.80 | 0.09 | 0.86 | 0.56 | 4.08 | 7.43 | 5.25 | 0.30 | 0.11 | 1.38 | 2.945 | 0.949 | 45.21 | 28.0 |
| 4.8 | 5.74 | 9.04 | 7.66 | 0.02 | 0.69 | 0.45 | 4.10 | 7.96 | 5.11 | 0.26 | 0.45 | 1.35 | 2.907 | 0.984 | 47.89 | 27.8 |
| 4.9 | 5.75 | 8.47 | 7.76 | -0.02 | 0.40 | 0.47 | 4.06 | 8.44 | 5.36 | 0.23 | 0.52 | 1.62 | 2.895 | 1.028 | 51.06 | 28.1 |
| 5.0 | 5.79 | 7.70 | 7.48 | -0.09 | 0.24 | 0.04 | 4.15 | 8.78 | 5.64 | 0.21 | 0.47 | 1.98 | 2.857 | 1.083 | 54.88 | 28.4 |
| 5.1 | 5.84 | 7.19 | 7.31 | -0.16 | 0.13 | -0.46 | 4.31 | 8.71 | 5.57 | 0.09 | 0.36 | 1.91 | 2.825 | 1.097 | 56.69 | 28.5 |
| 5.2 | 5.78 | 6.76 | 7.45 | -0.13 | 0.15 | -0.87 | 4.47 | 8.87 | 5.56 | -0.06 | 0.30 | 1.74 | 2.814 | 1.119 | 59.00 | 28.8 |
| 5.3 | 5.81 | 6.34 | 7.65 | 0.05 | 0.13 | -1.16 | 4.70 | 8.88 | 5.84 | -0.19 | 0.30 | 1.29 | 2.814 | 1.150 | 61.75 | 29.3 |
| 5.4 | 5.68 | 6.01 | 7.66 | 0.26 | 0.12 | -1.05 | 4.93 | 8.81 | 6.23 | -0.09 | 0.29 | 0.85 | 2.803 | 1.187 | 64.97 | 29.5 |
| 5.5 | 5.58 | 6.00 | 7.67 | 0.30 | 0.09 | -0.70 | 5.19 | 8.81 | 6.53 | 0.06 | 0.30 | 0.75 | 2.810 | 1.217 | 67.86 | 29.8 |
| 5.6 | 5.29 | 5.91 | 7.77 | 0.31 | 0.02 | -0.69 | 5.45 | 9.24 | 7.05 | 0.20 | 0.27 | 1.00 | 2.823 | 1.284 | 72.86 | 30.6 |
| 5.7 | 5.00 | 5.52 | 7.55 | 0.17 | 0.02 | -0.86 | 5.49 | 9.59 | 7.77 | 0.30 | 0.15 | 0.99 | 2.805 | 1.358 | 78.46 | 31.2 |
| 5.8 | 4.85 | 5.17 | 7.02 | 0.10 | 0.14 | -0.94 | 5.54 | 9.93 | 8.30 | 0.24 | 0.12 | 0.90 | 2.778 | 1.426 | 83.83 | 31.7 |
| 5.9 | 4.68 | 4.64 | 6.57 | 0.14 | 0.22 | -1.02 | 5.68 | 10.47 | 8.58 | 0.23 | 0.18 | 0.95 | 2.747 | 1.500 | 89.73 | 32.4 |
| 6.0 | 4.42 | 3.58 | 6.02 | 0.17 | 0.25 | -1.21 | 5.77 | 10.76 | 8.93 | 0.35 | 0.27 | 0.80 | 2.680 | 1.584 | 96.30 | 33.1 |
| 6.1 | 4.16 | 2.68 | 5.55 | -0.06 | 0.24 | -1.23 | 5.75 | 10.44 | 8.94 | 0.49 | 0.36 | 0.67 | 2.595 | 1.614 | 99.78 | 33.1 |
| 6.2 | 3.99 | 2.16 | 5.16 | -0.25 | 0.20 | -1.21 | 5.69 | 10.08 | 9.17 | 0.27 | 0.43 | 0.59 | 2.540 | 1.637 | 102.87 | 33.2 |
| 6.3 | 3.90 | 1.67 | 4.68 | -0.19 | 0.17 | -1.38 | 5.66 | 9.87 | 9.21 | 0.07 | 0.49 | 0.70 | 2.484 | 1.659 | 105.93 | 33.4 |
| 6.4 | 3.83 | 1.24 | 4.37 | -0.01 | 0.16 | -1.69 | 5.70 | 9.43 | 9.23 | 0.00 | 0.58 | 0.37 | 2.435 | 1.668 | 108.20 | 33.6 |
| 6.5 | 3.71 | 0.99 | 4.09 | 0.12 | 0.05 | -1.53 | 5.83 | 9.17 | 9.49 | 0.13 | 0.77 | 0.05 | 2.409 | 1.695 | 111.64 | 33.8 |
| 6.6 | 3.46 | 0.76 | 3.40 | 0.04 | -0.24 | -1.51 | 5.90 | 8.83 | 9.65 | 0.29 | 0.79 | 0.05 | 2.351 | 1.728 | 115.61 | 34.1 |
| 6.7 | 3.27 | 0.59 | 2.99 | -0.13 | -0.35 | -1.63 | 5.80 | 8.83 | 9.44 | 0.21 | 0.70 | -0.18 | 2.305 | 1.741 | 118.20 | 34.3 |
| 6.8 | 3.20 | 0.01 | 2.68 | -0.05 | -0.52 | -1.54 | 5.79 | 8.60 | 9.64 | 0.06 | 0.71 | -0.49 | 2.259 | 1.772 | 122.12 | 34.8 |
| 6.9 | 3.15 | -0.18 | 1.89 | 0.07 | -0.79 | -1.28 | 5.80 | 8.04 | 9.62 | 0.11 | 0.54 | -0.67 | 2.191 | 1.784 | 124.77 | 35.0 |
| 7.0 | 3.03 | -0.17 | 1.45 | 0.12 | -0.87 | -1.16 | 5.99 | 7.85 | 9.16 | 0.20 | 0.25 | -0.60 | 2.149 | 1.784 | 126.58 | 35.0 |
| 7.1 | 2.73 | -0.49 | 1.26 | 0.10 | -0.83 | -1.25 | 6.04 | 7.71 | 9.01 | 0.34 | -0.04 | -0.73 | 2.102 | 1.804 | 129.82 | 35.4 |
| 7.2 | 2.46 | -0.69 | 0.91 | -0.08 | -0.63 | -1.13 | 5.95 | 7.23 | 8.86 | 0.40 | -0.21 | -1.04 | 2.036 | 1.804 | 131.65 | 35.4 |
| 7.3 | 2.37 | -0.62 | 0.59 | -0.16 | -0.48 | -0.76 | 5.78 | 6.93 | 8.75 | 0.30 | -0.25 | -1.27 | 1.997 | 1.791 | 132.51 | 34.9 |
| 7.4 | 2.35 | -0.61 | 0.14 | -0.15 | -0.35 | -0.28 | 5.83 | 6.69 | 8.52 | 0.29 | -0.27 | -1.16 | 1.958 | 1.791 | 134.32 | 34.7 |
| 7.5 | 2.10 | -0.48 | -0.20 | -0.25 | -0.20 | -0.08 | 5.82 | 6.54 | 8.11 | 0.26 | -0.18 | -0.78 | 1.912 | 1.784 | 135.61 | 34.6 |
| 7.6 | 2.09 | -0.43 | -0.32 | -0.20 | -0.27 | -0.17 | 5.65 | 6.62 | 7.63 | 0.11 | -0.03 | -0.51 | 1.883 | 1.761 | 135.63 | 34.2 |
| 7.7 | 2.14 | -0.68 | -0.23 | -0.09 | -0.43 | -0.38 | 5.77 | 6.73 | 7.28 | 0.17 | -0.09 | -0.37 | 1.873 | 1.760 | 137.32 | 34.4 |
| 7.8 | 1.96 | -1.02 | -0.02 | -0.14 | -0.41 | -0.59 | 5.88 | 6.50 | 7.09 | 0.28 | -0.30 | -0.50 | 1.845 | 1.759 | 139.09 | 34.7 |
| 7.9 | 1.83 | -1.05 | 0.18 | -0.27 | -0.23 | -0.62 | 5.94 | 6.21 | 7.32 | 0.25 | -0.37 | -0.68 | 1.847 | 1.757 | 140.71 | 34.7 |
| 8.0 | 1.65 | -1.12 | -0.06 | -0.30 | -0.11 | -0.57 | 6.04 | 6.13 | 7.67 | 0.16 | -0.30 | -0.89 | 1.840 | 1.797 | 145.72 | 35.5 |
| 8.1 | 1.36 | -1.24 | -0.59 | -0.28 | -0.09 | -0.40 | 6.16 | 5.98 | 7.80 | 0.07 | -0.20 | -1.09 | 1.802 | 1.844 | 151.42 | 36.5 |
| 8.2 | 0.90 | -1.37 | -1.15 | -0.20 | -0.15 | -0.05 | 6.08 | 5.79 | 7.60 | 0.07 | -0.19 | -1.15 | 1.729 | 1.877 | 156.01 | 37.2 |
| 8.3 | 0.69 | -1.34 | -1.47 | -0.19 | -0.14 | 0.18 | 5.77 | 5.59 | 7.18 | 0.09 | -0.23 | -0.95 | 1.660 | 1.861 | 156.54 | 37.1 |
| 8.4 | 0.60 | -1.38 | -1.56 | -0.18 | -0.12 | 0.28 | 5.60 | 5.62 | 6.85 | 0.11 | -0.23 | -0.78 | 1.627 | 1.851 | 157.57 | 37.0 |
| 8.5 | 0.46 | -1.60 | -1.62 | -0.19 | -0.15 | 0.26 | 5.42 | 5.51 | 6.71 | 0.14 | -0.28 | -0.57 | 1.586 | 1.853 | 159.65 | 37.3 |
| 8.6 | 0.50 | -1.72 | -1.83 | -0.28 | -0.07 | 0.16 | 5.15 | 5.35 | 6.65 | 0.18 | -0.40 | -0.55 | 1.547 | 1.847 | 161.04 | 37.5 |
| 8.7 | 0.69 | -1.96 | -2.19 | -0.34 | 0.09 | 0.20 | 5.17 | 5.19 | 6.38 | 0.07 | -0.38 | -0.58 | 1.507 | 1.851 | 163.21 | 38.2 |
| 8.8 | 0.59 | -2.08 | -2.27 | -0.27 | 0.17 | 0.24 | 5.39 | 4.78 | 5.98 | 0.03 | -0.30 | -0.51 | 1.462 | 1.841 | 164.20 | 38.7 |
| 8.9 | 0.29 | -1.99 | -2.32 | -0.29 | 0.21 | 0.22 | 5.39 | 4.54 | 5.81 | 0.05 | -0.24 | -0.47 | 1.427 | 1.838 | 165.78 | 39.0 |
| 9.0 | 0.10 | -1.95 | -2.47 | -0.32 | 0.26 | 0.20 | 5.24 | 4.30 | 5.61 | 0.03 | -0.15 | -0.49 | 1.380 | 1.829 | 166.87 | 39.3 |
| 9.1 | 0.01 | -1.82 | -2.63 | -0.35 | 0.27 | 0.28 | 5.10 | 4.20 | 5.35 | -0.02 | -0.06 | -0.55 | 1.346 | 1.814 | 167.35 | 39.3 |
| 9.2 | -0.05 | -1.85 | -2.72 | -0.35 | 0.24 | 0.42 | 5.02 | 4.14 | 5.03 | -0.12 | 0.06 | -0.48 | 1.311 | 1.805 | 168.30 | 39.6 |
| 9.3 | -0.17 | -1.88 | -2.75 | -0.26 | 0.14 | 0.46 | 4.96 | 4.03 | 4.76 | -0.18 | 0.11 | -0.32 | 1.275 | 1.796 | 169.33 | 39.9 |
| 9.4 | -0.24 | -1.90 | -2.80 | -0.20 | 0.09 | 0.39 | 4.82 | 3.86 | 4.52 | -0.13 | 0.11 | -0.23 | 1.235 | 1.781 | 169.67 | 40.2 |
| 9.5 | -0.28 | -1.89 | -2.84 | -0.20 | 0.03 | 0.37 | 4.78 | 3.74 | 4.22 | -0.14 | 0.13 | -0.21 | 1.203 | 1.765 | 169.96 | 40.5 |
| 9.6 | -0.34 | -1.89 | -2.77 | -0.16 | -0.03 | 0.35 | 4.71 | 3.61 | 3.91 | -0.15 | 0.08 | -0.17 | 1.170 | 1.741 | 169.44 | 40.6 |
| 9.7 | -0.41 | -1.87 | -2.68 | -0.13 | -0.03 | 0.36 | 4.76 | 3.50 | 3.73 | -0.09 | 0.06 | -0.12 | 1.156 | 1.729 | 170.01 | 40.6 |
| 9.8 | -0.66 | -1.89 | -2.65 | -0.19 | -0.06 | 0.29 | 4.68 | 3.40 | 3.52 | -0.07 | 0.06 | -0.07 | 1.119 | 1.727 | 171.59 | 41.3 |
| 9.9 | -0.71 | -1.90 | -2.57 | -0.22 | -0.09 | 0.27 | 4.52 | 3.26 | 3.33 | -0.12 | 0.02 | -0.12 | 1.086 | 1.705 | 171.07 | 41.4 |
| 10.0 | -0.82 | -1.87 | -2.51 | -0.23 | -0.07 | 0.29 | 4.52 | 3.11 | 3.14 | -0.19 | -0.02 | -0.09 | 1.061 | 1.691 | 171.41 | 41.7 |
| 10.1 | -1.04 | -1.81 | -2.39 | -0.16 | -0.06 | 0.28 | 4.38 | 2.98 | 3.00 | -0.25 | -0.02 | -0.06 | 1.031 | 1.676 | 171.55 | 41.8 |
| 10.2 | -1.14 | -1.73 | -2.34 | -0.07 | -0.06 | 0.28 | 4.15 | 2.92 | 2.88 | -0.24 | -0.04 | -0.05 | 1.002 | 1.655 | 171.05 | 41.7 |
| 10.3 | -1.14 | -1.73 | -2.22 | -0.03 | -0.05 | 0.29 | 4.00 | 2.90 | 2.76 | -0.21 | -0.04 | -0.02 | 0.986 | 1.633 | 170.52 | 41.4 |
| 10.4 | -1.21 | -1.77 | -2.18 | 0.00 | -0.05 | 0.27 | 3.89 | 2.80 | 2.73 | -0.16 | -0.06 | 0.02 | 0.964 | 1.628 | 171.62 | 41.7 |
| 10.5 | -1.27 | -1.75 | -2.17 | -0.03 | -0.05 | 0.26 | 3.72 | 2.67 | 2.60 | -0.12 | -0.06 | 0.06 | 0.930 | 1.611 | 171.46 | 42.1 |
| 10.6 | -1.28 | -1.69 | -2.11 | -0.04 | -0.04 | 0.20 | 3.57 | 2.58 | 2.50 | -0.16 | -0.08 | 0.09 | 0.908 | 1.588 | 170.56 | 42.0 |
| 10.7 | -1.30 | -1.66 | -2.08 | 0.01 | -0.02 | 0.16 | 3.45 | 2.54 | 2.40 | -0.14 | -0.09 | 0.09 | 0.889 | 1.573 | 170.56 | 42.0 |
| 10.8 | -1.31 | -1.68 | -2.04 | 0.02 | 0.00 | 0.13 | 3.29 | 2.49 | 2.29 | -0.10 | -0.10 | 0.07 | 0.864 | 1.556 | 170.37 | 42.2 |
| 10.9 | -1.26 | -1.68 | -1.99 | 0.00 | 0.03 | 0.13 | 3.17 | 2.39 | 2.19 | -0.06 | -0.09 | 0.04 | 0.842 | 1.535 | 169.56 | 42.2 |
| 11.0 | -1.24 | -1.69 | -1.95 | -0.05 | 0.05 | 0.15 | 3.11 | 2.31 | 2.09 | -0.07 | -0.06 | 0.06 | 0.824 | 1.519 | 169.33 | 42.5 |
| 11.1 | -1.27 | -1.69 | -1.88 | -0.03 | 0.05 | 0.11 | 3.04 | 2.19 | 1.98 | -0.12 | -0.05 | 0.09 | 0.802 | 1.501 | 168.87 | 42.8 |
| 11.2 | -1.30 | -1.65 | -1.81 | 0.02 | 0.04 | 0.08 | 2.92 | 2.08 | 1.92 | -0.08 | -0.02 | 0.07 | 0.779 | 1.481 | 168.15 | 42.8 |
| 11.3 | -1.26 | -1.61 | -1.77 | -0.03 | 0.03 | 0.07 | 2.81 | 1.98 | 1.85 | -0.04 | -0.03 | 0.06 | 0.760 | 1.457 | 166.90 | 42.8 |
| 11.4 | -1.26 | -1.55 | -1.71 | -0.05 | 0.04 | 0.07 | 2.74 | 1.89 | 1.77 | -0.09 | -0.04 | 0.04 | 0.743 | 1.434 | 165.73 | 42.7 |
| 11.5 | -1.23 | -1.47 | -1.63 | -0.02 | 0.05 | 0.07 | 2.65 | 1.84 | 1.72 | -0.09 | -0.02 | 0.04 | 0.735 | 1.408 | 164.16 | 42.1 |
| 11.6 | -1.23 | -1.44 | -1.62 | -0.02 | 0.04 | 0.08 | 2.60 | 1.83 | 1.68 | -0.08 | 0.01 | 0.04 | 0.728 | 1.400 | 164.61 | 42.1 |
| 11.7 | -1.26 | -1.44 | -1.57 | -0.04 | 0.02 | 0.08 | 2.51 | 1.78 | 1.57 | -0.08 | 0.00 | 0.05 | 0.704 | 1.386 | 164.32 | 42.6 |
| 11.8 | -1.21 | -1.43 | -1.48 | -0.03 | 0.02 | 0.07 | 2.39 | 1.70 | 1.52 | -0.10 | 0.01 | 0.05 | 0.688 | 1.360 | 162.66 | 42.4 |
| 11.9 | -1.16 | -1.40 | -1.44 | -0.02 | 0.01 | 0.08 | 2.36 | 1.61 | 1.50 | -0.10 | 0.01 | 0.06 | 0.681 | 1.340 | 161.63 | 42.2 |
| 12.0 | -1.15 | -1.34 | -1.42 | 0.00 | 0.01 | 0.06 | 2.34 | 1.56 | 1.45 | -0.09 | 0.00 | 0.08 | 0.672 | 1.326 | 161.22 | 42.2 |
| 12.1 | -1.19 | -1.31 | -1.37 | 0.00 | 0.01 | 0.04 | 2.30 | 1.51 | 1.37 | -0.07 | -0.01 | 0.08 | 0.658 | 1.312 | 160.85 | 42.3 |
| 12.2 | -1.22 | -1.27 | -1.29 | -0.03 | 0.02 | 0.02 | 2.21 | 1.45 | 1.34 | -0.08 | 0.00 | 0.08 | 0.645 | 1.294 | 159.96 | 42.2 |
| 12.3 | -1.20 | -1.24 | -1.26 | -0.03 | 0.01 | 0.01 | 2.13 | 1.41 | 1.32 | -0.11 | 0.02 | 0.06 | 0.633 | 1.278 | 159.36 | 42.1 |
| 12.5 | -1.22 | -1.15 | -1.18 | 0.03 | -0.01 | 0.01 | 1.99 | 1.32 | 1.23 | -0.11 | 0.00 | 0.06 | 0.608 | 1.247 | 157.93 | 42.1 |
| 13.0 | -1.12 | -0.98 | -0.98 | 0.03 | -0.05 | -0.02 | 1.73 | 1.16 | 1.11 | -0.07 | -0.04 | 0.04 | 0.573 | 1.165 | 153.44 | 40.8 |
| 13.5 | -1.03 | -0.88 | -0.85 | 0.05 | 0.01 | -0.01 | 1.40 | 0.98 | 0.95 | -0.05 | -0.05 | 0.00 | 0.510 | 1.086 | 148.57 | 41.4 |
| 14.0 | -0.87 | -0.74 | -0.71 | 0.05 | 0.01 | 0.00 | 1.22 | 0.84 | 0.85 | -0.04 | -0.04 | -0.01 | 0.483 | 1.003 | 142.34 | 40.1 |
| 14.5 | -0.76 | -0.57 | -0.60 | 0.03 | 0.04 | 0.02 | 1.01 | 0.73 | 0.72 | -0.01 | -0.02 | 0.00 | 0.447 | 0.918 | 134.89 | 39.3 |
| 15.0 | -0.61 | -0.42 | -0.46 | 0.04 | 0.02 | 0.02 | 0.89 | 0.69 | 0.65 | -0.02 | 0.02 | 0.00 | 0.446 | 0.833 | 126.60 | 36.0 |
| 15.5 | -0.53 | -0.36 | -0.39 | 0.04 | 0.01 | 0.03 | 0.77 | 0.71 | 0.65 | 0.00 | 0.00 | 0.03 | 0.447 | 0.792 | 124.50 | 34.3 |
| 16.0 | -0.44 | -0.32 | -0.33 | 0.02 | 0.02 | 0.00 | 0.67 | 0.58 | 0.55 | 0.00 | 0.00 | 0.03 | 0.412 | 0.730 | 118.34 | 34.8 |
| 16.5 | -0.35 | -0.25 | -0.24 | 0.02 | 0.01 | -0.02 | 0.59 | 0.53 | 0.49 | 0.00 | 0.01 | 0.01 | 0.404 | 0.664 | 111.05 | 33.0 |
| 17.0 | -0.24 | -0.19 | -0.15 | 0.01 | 0.01 | -0.02 | 0.53 | 0.48 | 0.45 | -0.01 | 0.01 | 0.01 | 0.407 | 0.599 | 103.26 | 30.4 |
| 17.5 | -0.17 | -0.12 | -0.09 | 0.01 | 0.01 | -0.01 | 0.49 | 0.43 | 0.43 | 0.01 | 0.01 | 0.00 | 0.413 | 0.545 | 96.71 | 28.0 |
| 18.0 | -0.11 | -0.05 | -0.04 | 0.01 | 0.00 | -0.01 | 0.44 | 0.38 | 0.39 | 0.00 | 0.01 | 0.00 | 0.415 | 0.488 | 88.98 | 25.9 |
| 18.5 | -0.05 | 0.00 | 0.01 | 0.01 | 0.00 | 0.00 | 0.40 | 0.36 | 0.35 | 0.00 | 0.00 | 0.00 | 0.421 | 0.441 | 82.66 | 23.9 |
| 19.0 | 0.00 | 0.04 | 0.05 | 0.01 | 0.00 | -0.01 | 0.36 | 0.33 | 0.32 | 0.01 | 0.00 | 0.00 | 0.430 | 0.391 | 75.25 | 21.7 |
| 19.5 | 0.04 | 0.08 | 0.10 | 0.00 | 0.01 | -0.01 | 0.32 | 0.29 | 0.29 | 0.00 | 0.00 | 0.00 | 0.437 | 0.344 | 67.95 | 19.9 |
| 20.0 | 0.10 | 0.12 | 0.15 | 0.00 | 0.00 | -0.01 | 0.29 | 0.26 | 0.27 | 0.01 | 0.00 | -0.01 | 0.459 | 0.298 | 60.40 | 17.2 |
| 20.5 | 0.14 | 0.17 | 0.19 | 0.00 | 0.00 | 0.00 | 0.26 | 0.24 | 0.25 | 0.00 | 0.00 | -0.01 | 0.482 | 0.258 | 53.55 | 14.8 |
| 21.0 | 0.18 | 0.21 | 0.23 | 0.00 | 0.00 | 0.00 | 0.24 | 0.22 | 0.23 | 0.00 | 0.00 | 0.00 | 0.508 | 0.227 | 48.23 | 12.7 |
| 21.5 | 0.22 | 0.24 | 0.25 | 0.00 | 0.00 | 0.00 | 0.22 | 0.20 | 0.21 | 0.00 | 0.00 | 0.00 | 0.526 | 0.200 | 43.62 | 11.2 |
| 22.0 | 0.26 | 0.28 | 0.28 | 0.00 | 0.00 | 0.00 | 0.20 | 0.18 | 0.19 | 0.00 | 0.00 | 0.00 | 0.549 | 0.173 | 38.48 | 9.6 |
| 22.5 | 0.29 | 0.31 | 0.31 | 0.00 | 0.00 | 0.00 | 0.18 | 0.17 | 0.17 | 0.00 | 0.00 | -0.01 | 0.569 | 0.154 | 35.13 | 8.4 |
| 23.0 | 0.32 | 0.34 | 0.34 | 0.00 | 0.00 | 0.00 | 0.17 | 0.15 | 0.16 | 0.00 | 0.00 | 0.00 | 0.590 | 0.134 | 31.19 | 7.3 |
| 23.5 | 0.34 | 0.36 | 0.36 | 0.00 | 0.00 | 0.00 | 0.15 | 0.13 | 0.14 | 0.00 | 0.00 | 0.00 | 0.609 | 0.116 | 27.51 | 6.4 |

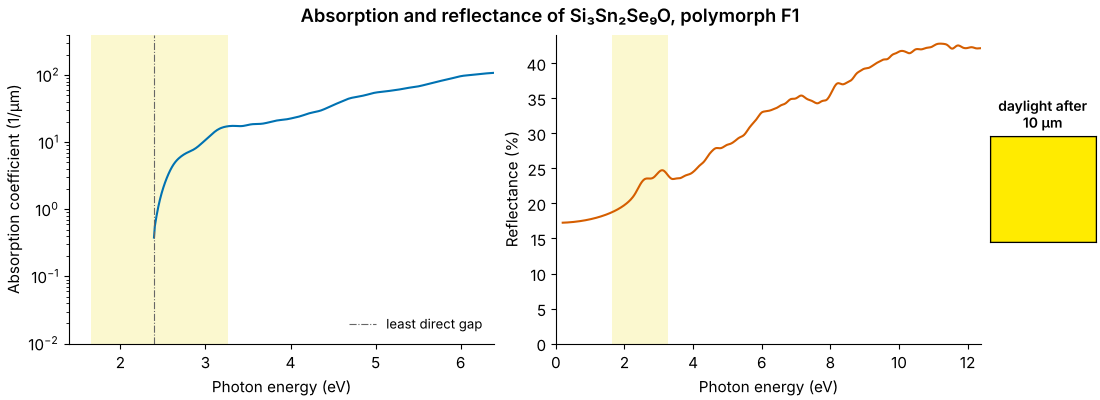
Ordering F1-1 (P1). The absorption coefficient of the mean permittivity (left), and the reflectance face on as a mean over polarisations, smoothed by 0.05 eV (middle), moved up by 0.60 eV to HSE06's gap. Yellow marks the visible range. The square is the colour of daylight after 10 µm of the crystal, with no loss to reflection.

Daylight that has passed 10 µm of the crystal has the CIELAB coordinates L* 93, a* -6, b* 142, which is yellow. With no shift it has L* 1, a* 5, b* 1, which is black. Daylight and the eye are the CIE's standards, D65 and the observer of 1931.

These are the most prominent peaks of the mean ε₂ between bands below 12 eV, after smoothing by 0.1 eV. The shares are those of the transitions within 0.25 eV of each, by the shells on which they start and end.

| Energy (eV) | ε₂ | Largest shares |
| --- | --- | --- |
| 6.06 | 8.38 | Se p → Se p 31%, Se p → Sn p 16% and Se p → Si p 9% |

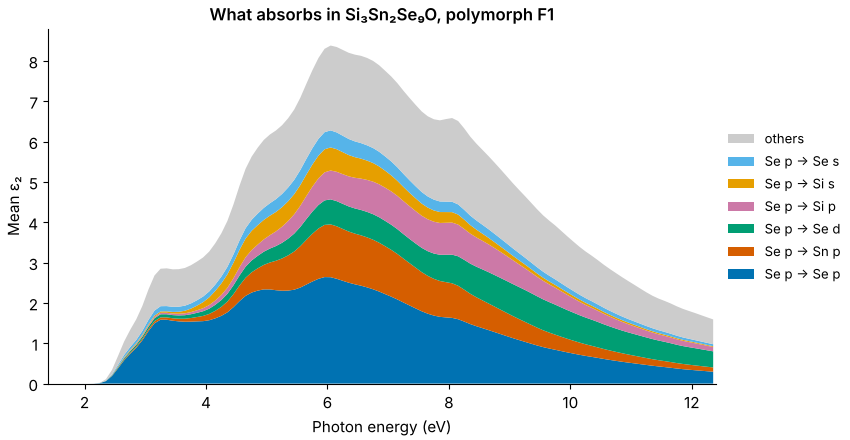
Ordering F1-1 (P1). The mean ε₂, moved up by 0.60 eV to HSE06's gap, smoothed by 0.1 eV and split by the shells on which its transitions start and end. The shares are those at the coarser mesh's points, by the states' weights in the atoms' spheres.

#### Energy loss and films

A fast electron loses energy in proportion to −Im(1/ε), which peaks at a plasmon, where ε₁ passes through zero. A peak at which ε₁ stays far from zero comes from transitions between bands, and the main plasmon can lie above the range shown. Local fields, which are left out, move such peaks, and transitions above 30 eV count here only by their static part.

A free-standing film of thickness d passes the share |(1 − r²) e^(iδ) / (1 − r² e^(2iδ))|² of the light, with r = (√ε − 1)/(√ε + 1) and δ = 2π √ε d/λ. The table gives it in %, for the mean permittivity.

| Wavelength (nm) | 50 nm | 200 nm | 1000 nm |
| --- | --- | --- | --- |
| 193 | 0.3 | 0.0 | 0.0 |
| 248 | 3.7 | 0.0 | 0.0 |
| 355 | 26.8 | 1.7 | 0.0 |
| 405 | 30.2 | 4.7 | 0.0 |
| 486 | 37.0 | 26.8 | 2.8 |
| 589 | 44.7 | 67.6 | 96.8 |
| 656 | 48.3 | 46.8 | 82.5 |
| 1064 | 67.8 | 95.1 | 53.9 |
| 1550 | 81.0 | 53.5 | 81.5 |
| 2500 | 91.6 | 52.6 | 97.0 |

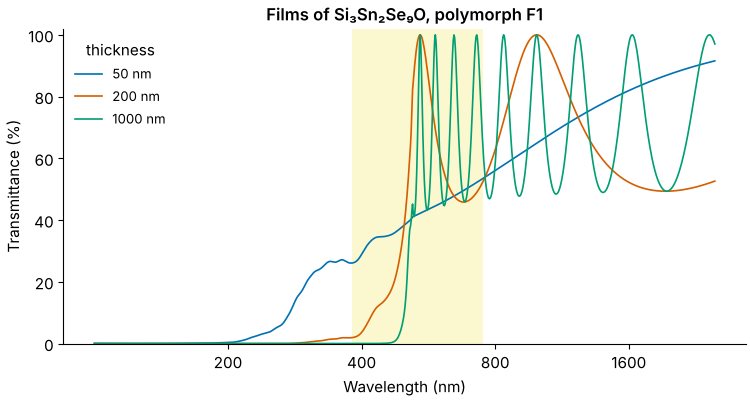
Ordering F1-1 (P1). The transmittance of free-standing films of fine grains, with their interference fringes, moved up by 0.60 eV to HSE06's gap. Yellow marks the visible range.

#### Refractive index

Under the gap the principal indices are the roots of the tensor's eigenvalues, and the birefringence is the greatest less the least. The lattice's part, which lowers the index in the infrared, is left out.

| Wavelength (nm) | Least | Middle | Greatest | Mean | Birefringence |
| --- | --- | --- | --- | --- | --- |
| 589 | 2.513 | 2.596 | 2.790 | 2.633 | 0.277 |
| 656 | 2.459 | 2.542 | 2.728 | 2.576 | 0.269 |
| 1064 | 2.358 | 2.446 | 2.607 | 2.470 | 0.249 |
| 1550 | 2.332 | 2.421 | 2.576 | 2.443 | 0.244 |
| 2500 | 2.319 | 2.408 | 2.559 | 2.429 | 0.240 |
| 5000 | 2.313 | 2.402 | 2.552 | 2.422 | 0.239 |

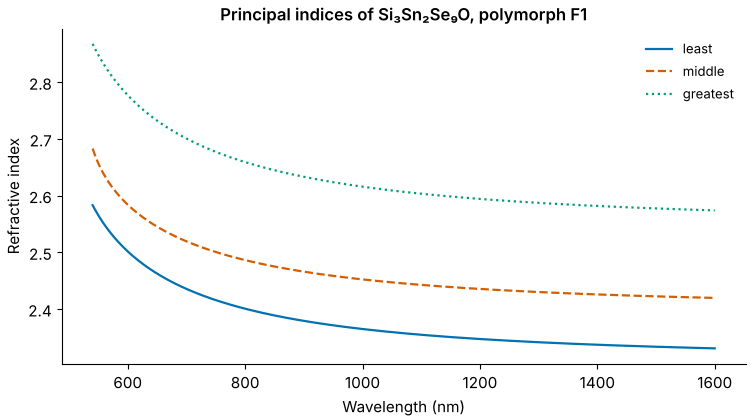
Ordering F1-1 (P1). The three principal refractive indices where the crystal doesn't absorb by direct transitions, moved up by 0.60 eV to HSE06's gap. The lattice's part is left out.

Up to 1.80 eV the mean permittivity fits Sellmeier's form n² = 3.4886 + 2.3791 λ²/(λ² − 0.10591), with λ in µm, and misses by 4.4e-04 as a root mean square. From it come the group index, n − λ dn/dλ, and the dispersion of the group velocity, λ³/(2πc²) d²n/dλ². The lattice's part, which turns the dispersion negative in the infrared, is left out.

| Wavelength (nm) | Index | Group index | Dispersion (fs²/mm) |
| --- | --- | --- | --- |
| 1064 | 2.472 | 2.582 | 695 |
| 1550 | 2.445 | 2.492 | 408 |
| 2500 | 2.431 | 2.448 | 233 |

#### Excitons

The gap is indirect, so this is the exciton between the two band edges, and not the one that light makes directly. The band structure's run gave the edges' curvatures along x, y and z, as inverse masses in units of the free electron's: 0.357, 0.425, 0.105 for holes and 1.869, 2.446, 2.268 for electrons. Their means are 0.296 and 2.194, so the reduced mass is μ = 1/(0.296 + 2.194) = 0.402. With the electronic permittivity ε = 5.87, the hydrogen model binds an exciton by 13.606 eV × μ/ε² = 159 meV, at a radius of 0.529 Å × ε/μ = 7.7 Å. That radius is under 8 Å, the least at which the model is trusted here, so the number only says that the exciton is tightly bound.

#### As a solar absorber

A film of thickness d with a mirror behind it absorbs the share 1 − exp(−2αd) of each energy in the standard spectrum AM1.5G (ASTM G173, 1000 W/m²), which gives its short-circuit current J. Its dark current is taken as the emission of a perfect absorber with its gap of 2.2443 eV, without spin–orbit coupling, at 300 K: J₀ = 2πq (kT)³ (x² + 2x + 2) exp(−x)/(h³c²) = 4.18e-32 mA/cm², with q the electron's charge and x the gap over kT. So a weak edge lowers the current, and isn't allowed to raise the open-circuit voltage, V = kT ln(J/J₀ + 1)/q. The efficiency is the greatest power on the diode's curve, J × V × the fill factor, over the sunlight's. All the sunlight above the gap would give 9.9 mA/cm² and 17.7%, which is Shockley and Queisser's limit. Defects, reflection and transport are left out.

| Thickness (nm) | J (mA/cm²) | Share of the light above the gap (%) | V (V) | Fill factor | Efficiency (%) |
| --- | --- | --- | --- | --- | --- |
| 50 | 3.48 | 35 | 1.900 | 0.929 | 6.1 |
| 100 | 4.90 | 50 | 1.909 | 0.929 | 8.7 |
| 200 | 6.08 | 62 | 1.914 | 0.929 | 10.8 |
| 500 | 7.01 | 71 | 1.918 | 0.929 | 12.5 |
| 1000 | 7.36 | 75 | 1.919 | 0.929 | 13.1 |
| 2000 | 7.51 | 76 | 1.920 | 0.929 | 13.4 |
| 5000 | 7.55 | 77 | 1.920 | 0.929 | 13.5 |

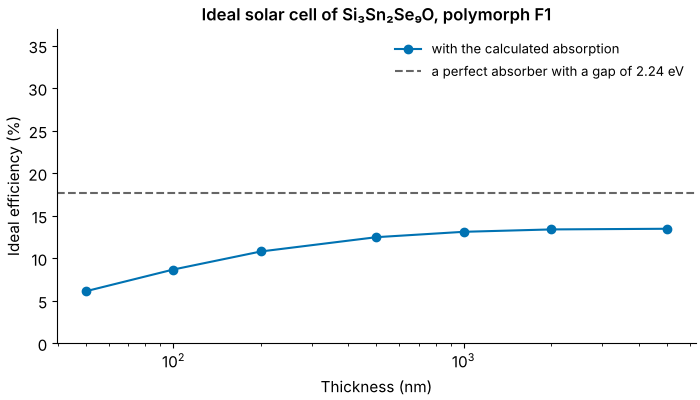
Ordering F1-1 (P1). An ideal solar cell's efficiency against the film's thickness, with two passes of the light and a perfect absorber's dark current.

#### Error bars

Each value was found again from the coarser mesh's spectrum, and with the gap raised by its own error bar. Its error bar is the root of the sum of the two changes' squares. That covers the sampling of the Brillouin zone alone. The last column has each value with r²SCAN+rVV10's own gap, and so shows how much it hangs on the functional. Neither covers excitons, local fields or the lattice's motion.

|  | Finer mesh | Coarser mesh | Gap raised by its error bar | ± | With no shift |
| --- | --- | --- | --- | --- | --- |
| Mean electronic permittivity after the shift | 5.867 | 5.873 | 5.867 | 0.006 | 6.437 |
| Least principal permittivity | 5.340 | 5.334 | 5.340 | 0.006 | 5.841 |
| Greatest principal permittivity | 6.499 | 6.503 | 6.499 | 0.003 | 7.177 |
| Mean index at 589 nm | 2.6328 | 2.6361 | 2.6325 | 0.0033 | – |
| Birefringence at 589 nm without local fields | 0.2769 | 0.2832 | 0.2769 | 0.0063 | – |
| Energy at which absorption first reaches 1 per µm (eV) | 2.440 | 2.457 | 2.440 | 0.017 | 1.860 |
| Absorption 0.5 eV above the least direct gap (1/µm) | 8.30 | 7.89 | 8.30 | 0.41 | 6.48 |
| Absorption 1 eV above the least direct gap (1/µm) | 17.37 | 17.07 | 17.37 | 0.30 | 14.09 |
| Ideal solar efficiency of a 500 nm film (%) | 12.49 | 12.29 | 12.48 | 0.20 | 22.42 |
| Ideal solar efficiency of a 2 µm film (%) | 13.40 | 13.25 | 13.40 | 0.15 | 24.20 |
| Solar limit of a perfect absorber with the same gap (%) | 17.65 | 17.65 | 17.64 | 0.01 | 30.10 |
| Reflectance at 589 nm (%) | 20.18 | 20.23 | 20.18 | 0.04 | 24.11 |

The error bar of HSE06's gaps is the 0.0006 eV between its two meshes, and covers the mesh alone.

### Means over the orderings

The weights are scaled to add to one: 0.839 and 0.161. The spread is the weighted standard deviation, and the error bar is the weighted mean of the orderings' own.

|  | F1-80 (P1) | F1-1 (P1) | Weighted mean | Spread |
| --- | --- | --- | --- | --- |
| Gap in r²SCAN+rVV10 (eV) | 1.65 | 1.64 | 1.65 | 0.00 |
| Least direct gap in r²SCAN+rVV10 (eV) | 1.81 | 1.79 | 1.81 | 0.01 |
| Gap in HSE06 (eV) | 2.25 | 2.24 | 2.25 ± 0.01 | 0.00 |
| Least direct gap after the shift (eV) | 2.41 | 2.40 | 2.40 ± 0.01 | 0.00 |
| Change of the gap by spin–orbit coupling (eV) | 0.00 | -0.01 | 0.00 | 0.00 |
| Gap in HSE06 with r²SCAN's spin–orbit change (eV) | 2.25 | 2.24 | 2.25 ± 0.01 | 0.00 |
| Mean electronic permittivity after the shift | 5.86 | 5.87 | 5.86 ± 0.01 | 0.00 |
| Most that the missing bands could add to it, by the sum rule | 0.12 | 0.12 | 0.12 | 0.00 |
| Least principal permittivity | 5.37 | 5.34 | 5.37 ± 0.01 | 0.01 |
| Greatest principal permittivity | 6.55 | 6.50 | 6.54 ± 0.01 | 0.02 |
| Mean permittivity with no shift | 6.43 | 6.44 | 6.43 | 0.00 |
| Mean index at 589 nm | 2.635 | 2.633 | 2.635 ± 0.004 | 0.001 |
| Birefringence at 589 nm without local fields | 0.296 | 0.277 | 0.293 ± 0.001 | 0.007 |
| Energy at which absorption first reaches 1 per µm (eV) | 2.45 | 2.44 | 2.45 ± 0.01 | 0.00 |
| Absorption 0.5 eV above the least direct gap (1/µm) | 10.4 | 8.3 | 10.1 ± 0.5 | 0.8 |
| Absorption 1 eV above the least direct gap (1/µm) | 17.8 | 17.4 | 17.8 ± 0.3 | 0.2 |
| Exciton's radius in the hydrogen model (Å) | 7.1 | 7.7 | 7.2 | 0.2 |
| Ideal solar efficiency of a 500 nm film (%) | 12.3 | 12.5 | 12.4 ± 0.1 | 0.1 |
| Ideal solar efficiency of a 2 µm film (%) | 13.2 | 13.4 | 13.2 ± 0.1 | 0.1 |
| Solar limit of a perfect absorber with the same gap (%) | 17.5 | 17.7 | 17.5 ± 0.1 | 0.0 |
| Reflectance at 589 nm (%) | 20.2 | 20.2 | 20.2 ± 0.1 | 0.0 |

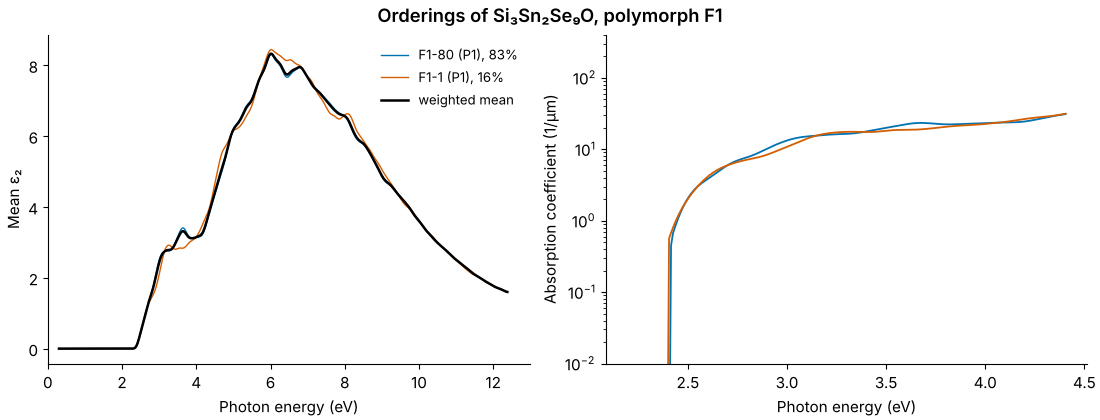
The mean ε₂ of each ordering, with the weight that it stands for at 300 K, and their weighted mean, smoothed by 0.05 eV (left), and each one's absorption near its edge (right). Any shift is each ordering's own.

### Limits

The least gap is 0.16 eV under the least direct one, and absorption between the two, which needs a phonon, is left out.

The shift rests on HSE06. Another hybrid can give another gap, which the error bars don't cover.

The exciton's radius is too small for the hydrogen model, so its binding is only a rough size.

Local fields differ between the axes, so they can change the birefringence by far more than its error bar here. A self-consistent response to a field includes them, and this spectrum doesn't.

Gaussians at a few k-points give the absorption just above the edge as separate bumps, and what they spill under the least direct gap is cut from ε₂ but kept in ε₁. So the onset and any thin film's efficiency are rough.



Further known sources of error: the limited number of empty bands.

## Carrier masses

The bands are VASP's, in r²SCAN, with a Hubbard U where the polymorph has one.

### Carrier masses of Si3Sn2Se9O (F1)

The values are means over the orderings F1-1 (16%) and F1-80 (83%), by the shares that they stand for at 300 K. The other 1% of the polymorph is left out, and may differ. Each is treated as a perfect crystal, so the scattering by disorder among them is left out.

### Ordering F1-1

#### The bands

The cell, in Å, is the one relaxed in r²SCAN+rVV10, with 45 atoms. Tensors below are in its Cartesian frame, directions in square brackets are the nearest short multiples of its vectors, within 8°, and k-points are fractions of its reciprocal vectors.

```
    4.7759    -0.0021     0.0007
   -2.1784    15.3772    -0.0489
   -0.5030    -7.4046    16.7183
```

The density was found in r²SCAN without spin–orbit coupling, in VASP, with plane waves to 500 eV on a 6×2×2 mesh. rVV10, which serves the forces, is left out.

VASP printed these iterations, with the energy, its change and the residuals:

```
       N       E                     dE             d eps       ncg     rms          rms(c)
DAV:   1    -0.662607392314E+03   -0.66261E+03   -0.77876E+00 11200   0.139E+01    0.512E+00
DAV:   2    -0.662463074873E+03    0.14432E+00   -0.86040E-01 12000   0.684E+00    0.365E+00
DAV:   3    -0.662501025840E+03   -0.37951E-01   -0.79677E-01 11760   0.374E+00    0.978E-01
DAV:   4    -0.662468950953E+03    0.32075E-01   -0.20890E-01 11360   0.293E+00    0.723E-01
DAV:   5    -0.662469145549E+03   -0.19460E-03   -0.71346E-02 11592   0.125E+00    0.263E-01
DAV:   6    -0.662469179713E+03   -0.34163E-04   -0.10548E-02 10304   0.535E-01    0.150E-01
DAV:   7    -0.662468922985E+03    0.25673E-03   -0.38079E-03  9624   0.290E-01    0.958E-02
DAV:   8    -0.662468905795E+03    0.17190E-04   -0.79379E-04  8272   0.169E-01    0.441E-02
DAV:   9    -0.662468734940E+03    0.17086E-03   -0.19848E-04  6368   0.114E-01    0.206E-02
DAV:  10    -0.662468786788E+03   -0.51848E-04   -0.44980E-05  5088   0.117E-01    0.465E-03
DAV:  11    -0.662468790624E+03   -0.38360E-05   -0.38408E-05  4968   0.721E-02
   1 F= -.66246879E+03 E0= -.66246879E+03  d E =-.312732E-19
```

Transport needs the bands' slopes within a few kT of each edge, which a uniform mesh smooths over where a valley is narrow. So the levels were found on a 10×4×4 mesh, and its spacing was then halved, up to three times, wherever a band bends sharply near an edge. That gave 91 distinct k-points, 84 of them on the uniform mesh. 21 valence and 8 conduction bands come within 1.2 eV of the edges, and BoltzTraP2 fitted each by a Fourier series that reaches 123 Å in real space. The density, the levels and the fit took 8002 s on 16 CPUs (AMD EPYC).

These are the levels in eV that VASP returned at those k-points, beginning with the nearest to either edge. V1 is the highest valence level and C1 the lowest conduction level.

| k | V3 | V2 | V1 | C1 | C2 | C3 |
| --- | --- | --- | --- | --- | --- | --- |
| (0.5, 0.5, 0.5) | 1.6797 | 1.7685 | 1.8725 | 3.7001 | 3.9170 | 3.9854 |
| (0, 0, 0) | 1.5134 | 1.5636 | 1.7035 | 3.5208 | 3.7595 | 3.8887 |
| (0.5, 0.25, 0.5) | 1.7086 | 1.7651 | 1.8579 | 3.7330 | 3.8965 | 3.9495 |
| (0.4, 0.5, 0.25) | 1.6846 | 1.7500 | 1.8577 | 3.7474 | 3.9041 | 3.9426 |
| (0.5, 0.5, 0.25) | 1.6930 | 1.7706 | 1.8565 | 3.7350 | 3.9013 | 3.9410 |
| (0, 0, 0.125) | 1.5168 | 1.5599 | 1.6999 | 3.5391 | 3.7579 | 3.8900 |
| (0.4, −0.25, 0.25) | 1.6809 | 1.7503 | 1.8501 | 3.7504 | 3.9257 | 3.9932 |
| (0.4, 0.5, 0) | 1.6970 | 1.7469 | 1.8477 | 3.7935 | 3.8298 | 3.9598 |
| (0.5, 0.25, −0.25) | 1.6759 | 1.7596 | 1.8469 | 3.7155 | 3.8882 | 4.0132 |
| (0, 0.125, 0) | 1.5105 | 1.5667 | 1.7023 | 3.5481 | 3.7362 | 3.9053 |
| (0, 0.125, −0.125) | 1.5115 | 1.5588 | 1.6976 | 3.5485 | 3.7567 | 3.8850 |
| (0.4, 0.5, 0.5) | 1.6785 | 1.7441 | 1.8441 | 3.7247 | 3.9252 | 3.9804 |
| (0.05, 0, 0) | 1.5218 | 1.5628 | 1.6832 | 3.5500 | 3.7680 | 3.8867 |
| (0.4, 0.25, 0.25) | 1.7021 | 1.7465 | 1.8423 | 3.7830 | 3.8325 | 3.9436 |
| (0.4, −0.25, 0) | 1.6744 | 1.7529 | 1.8389 | 3.7700 | 3.9047 | 3.9590 |
| (0.5, 0, 0.5) | 1.7391 | 1.7643 | 1.8372 | 3.7762 | 3.8534 | 3.9256 |
| (0.5, 0.5, 0) | 1.7158 | 1.7685 | 1.8368 | 3.7952 | 3.8331 | 3.9550 |
| (0.4, 0, 0.25) | 1.7088 | 1.7421 | 1.8337 | 3.7559 | 3.8834 | 3.9789 |
| (0.5, 0.25, 0.25) | 1.7393 | 1.7644 | 1.8336 | 3.7965 | 3.8342 | 3.9374 |
| (0.4, 0.5, −0.25) | 1.7046 | 1.7306 | 1.8327 | 3.7487 | 3.8860 | 3.9618 |
| (0.4, −0.25, 0.5) | 1.7036 | 1.7481 | 1.8317 | 3.7691 | 3.9159 | 3.9695 |
| (0.05, −0.125, 0.125) | 1.4975 | 1.5455 | 1.7011 | 3.5632 | 3.7666 | 3.8859 |
| (0.05, −0.125, 0) | 1.5139 | 1.5656 | 1.6870 | 3.5652 | 3.7500 | 3.9020 |
| (0.4, 0.25, 0.5) | 1.6813 | 1.7439 | 1.8272 | 3.7441 | 3.8974 | 3.9369 |
| (0.4, 0.25, 0) | 1.7175 | 1.7393 | 1.8258 | 3.7381 | 3.8544 | 3.9684 |
| (0.05, 0, −0.125) | 1.5384 | 1.5720 | 1.6633 | 3.5675 | 3.7709 | 3.8833 |
| (0.3, 0.25, 0) | 1.6443 | 1.6808 | 1.8248 | 3.7420 | 3.8523 | 3.9966 |
| (0.3, 0, 0) | 1.5983 | 1.7060 | 1.8247 | 3.7489 | 3.9209 | 3.9866 |
| (0.3, 0.5, 0) | 1.6354 | 1.7167 | 1.8228 | 3.7838 | 3.8167 | 3.9926 |
| (0.3, −0.25, 0) | 1.6116 | 1.7274 | 1.8210 | 3.7717 | 3.8969 | 3.9820 |
| (0.4, −0.25, −0.25) | 1.7104 | 1.7396 | 1.8193 | 3.8235 | 3.8400 | 3.9692 |
| (0.5, 0.25, 0) | 1.7192 | 1.7594 | 1.8182 | 3.7566 | 3.8698 | 3.9558 |
| (0.5, 0, 0.25) | 1.7325 | 1.7619 | 1.8164 | 3.7468 | 3.8683 | 3.9618 |
| (0.4, 0, 0) | 1.6935 | 1.7453 | 1.8157 | 3.7359 | 3.8854 | 4.0284 |
| (0.3, 0.5, −0.25) | 1.6388 | 1.6840 | 1.8148 | 3.7581 | 3.8542 | 3.9921 |
| (0.4, 0, 0.5) | 1.7167 | 1.7450 | 1.8121 | 3.8037 | 3.8460 | 3.9578 |
| (0.3, 0.25, −0.25) | 1.6442 | 1.6724 | 1.8109 | 3.7280 | 3.9058 | 3.9911 |
| (0.3, −0.25, −0.25) | 1.6235 | 1.7081 | 1.8093 | 3.8096 | 3.8353 | 3.9857 |
| (0, 0, 0.25) | 1.5198 | 1.5549 | 1.6924 | 3.5851 | 3.7566 | 3.8865 |
| (0.4, 0.25, −0.25) | 1.6999 | 1.7370 | 1.8066 | 3.7127 | 3.8789 | 4.0216 |
| (0.3, 0, −0.25) | 1.6195 | 1.7031 | 1.8040 | 3.7626 | 3.9116 | 3.9724 |
| (0.3, −0.25, 0.25) | 1.6068 | 1.7194 | 1.8031 | 3.7756 | 3.9315 | 3.9720 |
| (0.3, 0, 0.25) | 1.6075 | 1.7034 | 1.8011 | 3.7769 | 3.8816 | 4.0033 |
| (0.3, 0.5, 0.25) | 1.6349 | 1.7198 | 1.8005 | 3.7720 | 3.8746 | 3.9798 |
| (0.3, 0.25, 0.25) | 1.6488 | 1.6981 | 1.7959 | 3.7913 | 3.8181 | 3.9936 |
| (0.3, 0.5, 0.5) | 1.6408 | 1.6743 | 1.7931 | 3.7545 | 3.9200 | 3.9706 |
| (0.3, −0.25, 0.5) | 1.6388 | 1.6805 | 1.7914 | 3.7927 | 3.8814 | 3.9925 |
| (0.5, 0, 0) | 1.7278 | 1.7513 | 1.7883 | 3.7282 | 3.8632 | 4.0374 |
| (0.4, 0, −0.25) | 1.7004 | 1.7456 | 1.7866 | 3.7632 | 3.8862 | 3.9642 |
| (0, 0.25, 0) | 1.5049 | 1.5751 | 1.6992 | 3.6075 | 3.7048 | 3.9265 |
| (0.2, 0.25, −0.25) | 1.5455 | 1.6184 | 1.7814 | 3.7291 | 3.8594 | 3.9065 |
| (0.2, 0, −0.25) | 1.5229 | 1.6311 | 1.7774 | 3.7349 | 3.8430 | 3.9376 |
| (0, 0.25, −0.25) | 1.4975 | 1.5660 | 1.6830 | 3.6162 | 3.7559 | 3.8656 |
| (0.3, 0.25, 0.5) | 1.6532 | 1.6868 | 1.7764 | 3.7628 | 3.8872 | 3.9695 |
| (0.1, 0, 0) | 1.5375 | 1.5778 | 1.6602 | 3.6193 | 3.7953 | 3.8831 |
| (0.2, 0.5, −0.25) | 1.5583 | 1.6497 | 1.7723 | 3.7494 | 3.8039 | 3.9412 |
| (0, 0.5, 0) | 1.5048 | 1.5869 | 1.6941 | 3.6216 | 3.7534 | 3.9377 |
| (0.3, 0, 0.5) | 1.6530 | 1.6931 | 1.7715 | 3.8169 | 3.8375 | 3.9960 |
| (0.2, 0.25, 0.5) | 1.5439 | 1.6305 | 1.7701 | 3.7422 | 3.8202 | 3.9246 |
| (0.2, −0.25, −0.25) | 1.5380 | 1.6546 | 1.7664 | 3.7622 | 3.7927 | 3.9547 |
| (0.2, 0.5, 0.5) | 1.5511 | 1.6215 | 1.7633 | 3.7433 | 3.8603 | 3.8901 |
| (0.2, 0.25, 0) | 1.5835 | 1.6277 | 1.7581 | 3.7357 | 3.8149 | 3.9625 |
| (0.2, 0, 0.5) | 1.5579 | 1.6358 | 1.7577 | 3.7665 | 3.7886 | 3.9419 |
| (0.2, 0, 0) | 1.5234 | 1.6237 | 1.7564 | 3.7315 | 3.8870 | 3.9092 |
| (0.2, −0.25, 0.5) | 1.5526 | 1.6287 | 1.7501 | 3.7568 | 3.8251 | 3.9218 |
| (0.2, 0.5, 0) | 1.5608 | 1.6783 | 1.7484 | 3.7332 | 3.8096 | 3.9720 |
| (0.1, 0, 0.25) | 1.5175 | 1.5528 | 1.7093 | 3.6479 | 3.7702 | 3.8964 |
| (0.2, −0.25, 0) | 1.5366 | 1.6656 | 1.7448 | 3.7421 | 3.8332 | 3.9607 |
| (0.1, −0.25, 0.25) | 1.5185 | 1.5488 | 1.7075 | 3.6495 | 3.7894 | 3.8750 |
| (0.2, 0.5, 0.25) | 1.5766 | 1.6427 | 1.7414 | 3.7455 | 3.8167 | 3.9457 |
| (0.1, −0.25, 0) | 1.5130 | 1.6058 | 1.6799 | 3.6535 | 3.7456 | 3.9269 |
| (0.2, 0.25, 0.25) | 1.5928 | 1.6515 | 1.7387 | 3.7502 | 3.7908 | 3.9585 |
| (0.1, 0, −0.25) | 1.5098 | 1.5797 | 1.6846 | 3.6557 | 3.7904 | 3.8826 |
| (0.1, 0.5, 0) | 1.5176 | 1.6226 | 1.7008 | 3.6558 | 3.7761 | 3.9378 |
| (0, 0.25, 0.25) | 1.5002 | 1.5894 | 1.6873 | 3.6564 | 3.7210 | 3.9146 |
| (0, 0, 0.5) | 1.5130 | 1.5577 | 1.6842 | 3.6579 | 3.7574 | 3.8656 |
| (0.1, 0.25, 0) | 1.5284 | 1.6119 | 1.6858 | 3.6647 | 3.7528 | 3.9195 |
| (0, 0.5, 0.25) | 1.4977 | 1.5938 | 1.6765 | 3.6650 | 3.7521 | 3.8822 |
| (0.2, 0, 0.25) | 1.5995 | 1.6182 | 1.7279 | 3.7439 | 3.8342 | 3.9386 |
| (0.2, −0.25, 0.25) | 1.5663 | 1.6343 | 1.7261 | 3.7433 | 3.8762 | 3.9061 |
| (0.1, −0.25, 0.5) | 1.5141 | 1.5688 | 1.7230 | 3.7021 | 3.7779 | 3.8597 |
| (0.1, 0, 0.5) | 1.4982 | 1.5691 | 1.7204 | 3.6924 | 3.7602 | 3.8854 |
| (0.1, 0.25, 0.25) | 1.4963 | 1.5992 | 1.7159 | 3.6807 | 3.7434 | 3.9199 |
| (0.1, 0.5, 0.5) | 1.4757 | 1.5989 | 1.7144 | 3.7241 | 3.7985 | 3.8195 |
| (0.1, 0.5, 0.25) | 1.5054 | 1.5884 | 1.7142 | 3.6861 | 3.7553 | 3.8985 |
| (0.1, 0.25, 0.5) | 1.4675 | 1.6021 | 1.7088 | 3.7181 | 3.7570 | 3.8650 |
| (0, 0.25, 0.5) | 1.4802 | 1.5913 | 1.6691 | 3.6853 | 3.7557 | 3.8487 |
| (0.1, 0.25, −0.25) | 1.5156 | 1.6048 | 1.6792 | 3.6876 | 3.7905 | 3.8550 |
| (0.1, −0.25, −0.25) | 1.5212 | 1.6022 | 1.7043 | 3.6943 | 3.7478 | 3.9139 |
| (0.1, 0.5, −0.25) | 1.5058 | 1.6263 | 1.7016 | 3.6960 | 3.7764 | 3.8913 |
| (0, 0.5, 0.5) | 1.4834 | 1.6099 | 1.6494 | 3.7300 | 3.7746 | 3.7950 |

BoltzTraP2 returned 1.8725 eV for the valence band's top and 3.5208 eV for the conduction band's bottom. Their difference is a gap of 1.648 eV, against 1.650 eV in the run that relaxed the cell, which had rVV10 and other settings. A semilocal gap is too narrow, and a hybrid functional widens it by mixing in exact exchange. In separate runs in our DFT code, the dielectric-dependent hybrid of r²SCAN made this state's gap 0.942 eV wider than r²SCAN did, so for transport the two sides were moved that much further apart. That matters only for carriers that heat excites across it, and leaves the masses as they are.

A series can swing between its points, so 40 further k-points beside the edges were calculated and kept out of the fit:

| k | V1 calculated | V1 fitted | C1 calculated | C1 fitted |
| --- | --- | --- | --- | --- |
| (0.003, −0.018, −0.011) | 1.7033 | 1.7032 | 3.5218 | 3.5217 |
| (−0.016, −0.013, 0.028) | 1.6993 | 1.6987 | 3.5252 | 3.5251 |
| (−0.01, 0.048, −0.071) | 1.7036 | 1.7041 | 3.5271 | 3.5270 |
| (−0.041, 0.088, 0.057) | 1.6841 | 1.6833 | 3.5574 | 3.5573 |
| (0.003, −0.018, 0.239) | 1.6944 | 1.6941 | 3.5772 | 3.5774 |
| (−0.016, −0.013, 0.278) | 1.6809 | 1.6826 | 3.5977 | 3.5979 |
| (−0.01, 0.048, 0.179) | 1.6922 | 1.6922 | 3.5694 | 3.5694 |
| (−0.041, 0.088, 0.307) | 1.6799 | 1.6839 | 3.6410 | 3.6401 |
| (0.003, 0.232, −0.011) | 1.6994 | 1.6993 | 3.5987 | 3.5996 |
| (−0.016, 0.237, 0.028) | 1.6986 | 1.6988 | 3.6051 | 3.6047 |
| (−0.01, 0.298, −0.071) | 1.6976 | 1.6972 | 3.6195 | 3.6142 |
| (−0.041, 0.338, 0.057) | 1.6934 | 1.6933 | 3.6365 | 3.6335 |
| (0.003, 0.232, −0.261) | 1.6807 | 1.6813 | 3.6130 | 3.6142 |
| (−0.016, 0.237, −0.222) | 1.6948 | 1.6935 | 3.6012 | 3.6011 |
| (−0.01, 0.298, −0.321) | 1.6803 | 1.6773 | 3.6476 | 3.6509 |
| (−0.041, 0.338, −0.193) | 1.6999 | 1.6961 | 3.6386 | 3.6321 |
| (0.103, −0.018, −0.011) | 1.6591 | 1.6598 | 3.6228 | 3.6227 |
| (0.084, −0.013, 0.028) | 1.6687 | 1.6669 | 3.5942 | 3.5947 |
| (0.09, 0.048, −0.071) | 1.6521 | 1.6557 | 3.6140 | 3.6144 |
| (0.059, 0.088, 0.057) | 1.6907 | 1.6865 | 3.5848 | 3.5862 |
| (0.403, 0.482, 0.239) | 1.8580 | 1.8580 | 3.7501 | 3.7514 |
| (0.384, 0.487, 0.278) | 1.8509 | 1.8510 | 3.7489 | 3.7486 |
| (0.39, −0.452, 0.179) | 1.8559 | 1.8561 | 3.7572 | 3.7595 |
| (0.359, −0.412, 0.307) | 1.8368 | 1.8375 | 3.7552 | 3.7529 |
| (0.403, −0.268, 0.239) | 1.8521 | 1.8521 | 3.7487 | 3.7487 |
| (0.384, −0.263, 0.278) | 1.8456 | 1.8460 | 3.7563 | 3.7555 |
| (0.39, −0.202, 0.179) | 1.8454 | 1.8455 | 3.7547 | 3.7533 |
| (0.359, −0.162, 0.307) | 1.8278 | 1.8285 | 3.7725 | 3.7705 |
| (−0.497, 0.232, 0.489) | 1.8556 | 1.8553 | 3.7394 | 3.7408 |
| (0.484, 0.237, −0.472) | 1.8559 | 1.8547 | 3.7293 | 3.7284 |
| (0.49, 0.298, 0.429) | 1.8601 | 1.8596 | 3.7355 | 3.7384 |
| (0.459, 0.338, −0.443) | 1.8589 | 1.8568 | 3.7079 | 3.7069 |
| (−0.497, 0.482, 0.239) | 1.8540 | 1.8541 | 3.7414 | 3.7431 |
| (0.484, 0.487, 0.278) | 1.8623 | 1.8616 | 3.7303 | 3.7305 |
| (0.49, −0.452, 0.179) | 1.8516 | 1.8510 | 3.7447 | 3.7464 |
| (0.459, −0.412, 0.307) | 1.8667 | 1.8666 | 3.7194 | 3.7179 |
| (−0.497, 0.482, 0.489) | 1.8723 | 1.8723 | 3.7006 | 3.7006 |
| (0.484, 0.487, −0.472) | 1.8711 | 1.8710 | 3.7008 | 3.7007 |
| (0.49, −0.452, 0.429) | 1.8715 | 1.8718 | 3.7024 | 3.7017 |
| (0.459, −0.412, −0.443) | 1.8610 | 1.8614 | 3.7197 | 3.7197 |

Over all the bands, weighted by how near each level is to its edge, the root mean square miss is 1.8 meV. The series doesn't overshoot the calculated edges.

#### Valleys and band edges

A valley is a minimum of a band's distance from the gap. Minima with a barrier of under 15 meV between them count as one valley, which is placed at a point of symmetry if it holds one, and its depth is that of its lowest point. These lie within 0.3 eV of their edge. Copies are those that symmetry makes, less any that are joined in that way, and more copies or bands hold more carriers at the same energy.

| Carriers | k | Depth (eV) | Copies | Bands |
| --- | --- | --- | --- | --- |
| holes | (0.5, 0.5, 0.5) | 0.000 | 1 | 1 |
| holes | (0.5, 0.5, 0.5) | 0.101 | 1 | 1 |
| holes | (0.5, 0, 0.5) | 0.128 | 1 | 1 |
| holes | (0.5, 0, 0) | 0.208 | 1 | 1 |
| electrons | (0, 0, 0) | 0.000 | 1 | 1 |
| electrons | (0.5, 0.5, 0.5) | 0.179 | 1 | 1 |
| electrons | (0, 0.25, 0.042) | 0.182 | 2 | 1 |
| electrons | (0, 0.5, 0.5) | 0.274 | 1 | 1 |

The highest valence band is 0.22 eV wide among the calculated points, and the lowest conduction band 0.30 eV.

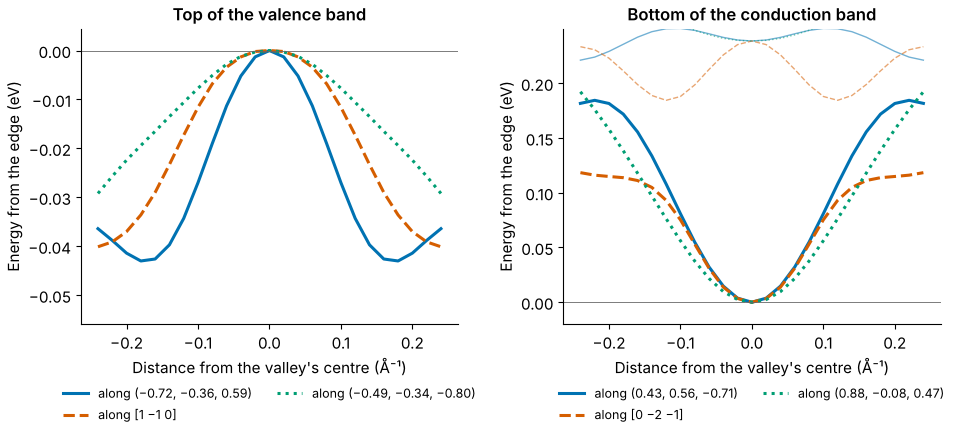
The interpolated bands of ordering F1-1 of Si3Sn2Se9O (F1) near each edge, in r²SCAN, along the three principal axes of that side's conductivity. Thick lines are the band at the edge, and thin ones any of the next three that come into view. The two panels have their own scales.

The band at the holes' edge, in eV from that edge, through k = (0.5, 0.5, 0.5):

| Distance (Å⁻¹) | Along (−0.72, −0.36, 0.59) | Along [1 −1 0] | Along (−0.49, −0.34, −0.80) |
| --- | --- | --- | --- |
| −0.24 | −0.0364 | −0.0401 | −0.0292 |
| −0.22 | −0.0388 | −0.0391 | −0.0257 |
| −0.20 | −0.0414 | −0.0370 | −0.0224 |
| −0.18 | −0.0430 | −0.0336 | −0.0194 |
| −0.16 | −0.0426 | −0.0290 | −0.0165 |
| −0.14 | −0.0397 | −0.0233 | −0.0135 |
| −0.12 | −0.0343 | −0.0173 | −0.0106 |
| −0.10 | −0.0270 | −0.0116 | −0.0077 |
| −0.08 | −0.0190 | −0.0068 | −0.0051 |
| −0.06 | −0.0113 | −0.0034 | −0.0028 |
| −0.04 | −0.0052 | −0.0013 | −0.0012 |
| −0.02 | −0.0013 | −0.0002 | −0.0003 |
| 0.00 | 0.0000 | 0.0000 | 0.0000 |
| 0.02 | −0.0013 | −0.0002 | −0.0003 |
| 0.04 | −0.0052 | −0.0013 | −0.0012 |
| 0.06 | −0.0113 | −0.0034 | −0.0028 |
| 0.08 | −0.0190 | −0.0068 | −0.0051 |
| 0.10 | −0.0270 | −0.0116 | −0.0077 |
| 0.12 | −0.0343 | −0.0173 | −0.0106 |
| 0.14 | −0.0397 | −0.0233 | −0.0135 |
| 0.16 | −0.0426 | −0.0290 | −0.0165 |
| 0.18 | −0.0430 | −0.0336 | −0.0194 |
| 0.20 | −0.0414 | −0.0370 | −0.0224 |
| 0.22 | −0.0388 | −0.0391 | −0.0257 |
| 0.24 | −0.0364 | −0.0401 | −0.0292 |

Its rise is its mean move away from the gap at ±0.04 Å⁻¹, and a parabola has m/mₑ = 3.81 eV Å² × k² over that rise. These masses are the fitted series' at this one point, and the next section's average over all the warm carriers. A rise that is smaller than the fit's miss of 1.8 meV gives only a rough one.

| Along | Rise (meV) | Mass (mₑ) |
| --- | --- | --- |
| (−0.72, −0.36, 0.59) | 5.20 | 1.2 |
| [1 −1 0] | 1.30 | 4.7 |
| (−0.49, −0.34, −0.80) | 1.20 | 5.1 |

The band at the electrons' edge, in eV from that edge, through k = (0, 0, 0):

| Distance (Å⁻¹) | Along (0.43, 0.56, −0.71) | Along [0 −2 −1] | Along (0.88, −0.08, 0.47) |
| --- | --- | --- | --- |
| −0.24 | 0.1817 | 0.1184 | 0.1923 |
| −0.22 | 0.1845 | 0.1161 | 0.1760 |
| −0.20 | 0.1816 | 0.1149 | 0.1579 |
| −0.18 | 0.1719 | 0.1138 | 0.1384 |
| −0.16 | 0.1556 | 0.1112 | 0.1179 |
| −0.14 | 0.1337 | 0.1049 | 0.0971 |
| −0.12 | 0.1080 | 0.0931 | 0.0763 |
| −0.10 | 0.0809 | 0.0753 | 0.0562 |
| −0.08 | 0.0549 | 0.0531 | 0.0376 |
| −0.06 | 0.0322 | 0.0311 | 0.0217 |
| −0.04 | 0.0147 | 0.0138 | 0.0097 |
| −0.02 | 0.0037 | 0.0034 | 0.0024 |
| 0.00 | 0.0000 | 0.0000 | 0.0000 |
| 0.02 | 0.0037 | 0.0034 | 0.0024 |
| 0.04 | 0.0147 | 0.0138 | 0.0097 |
| 0.06 | 0.0322 | 0.0311 | 0.0217 |
| 0.08 | 0.0549 | 0.0531 | 0.0376 |
| 0.10 | 0.0809 | 0.0753 | 0.0562 |
| 0.12 | 0.1080 | 0.0931 | 0.0763 |
| 0.14 | 0.1337 | 0.1049 | 0.0971 |
| 0.16 | 0.1556 | 0.1112 | 0.1179 |
| 0.18 | 0.1719 | 0.1138 | 0.1384 |
| 0.20 | 0.1816 | 0.1149 | 0.1579 |
| 0.22 | 0.1845 | 0.1161 | 0.1760 |
| 0.24 | 0.1817 | 0.1184 | 0.1923 |

Its rises and masses are found in the same way.

| Along | Rise (meV) | Mass (mₑ) |
| --- | --- | --- |
| (0.43, 0.56, −0.71) | 14.70 | 0.41 |
| [0 −2 −1] | 13.80 | 0.44 |
| (0.88, −0.08, 0.47) | 9.70 | 0.63 |

#### Effective masses

The mass that counts for conduction averages over every valley and band that the carriers occupy. With one time τ between collisions, σ = ne²τ/m, so the calculated σ/τ and n give the tensor 1/m without any knowledge of τ.

For holes at 300 K, BoltzTraP2 returned these densities and conductivities, with σ/τ in 10¹⁶ S/(m s):

| Fermi level into the band (eV) | Holes per cm³ | xx | xy | xz | yy | yz | zz |
| --- | --- | --- | --- | --- | --- | --- | --- |
| −0.250 | 1.06×10¹⁶ | 0.0083 | 0.0019 | −0.0045 | 0.0052 | −0.0024 | 0.0059 |
| −0.230 | 2.29×10¹⁶ | 0.0180 | 0.0041 | −0.0098 | 0.0112 | −0.0052 | 0.0129 |
| −0.210 | 4.97×10¹⁶ | 0.0390 | 0.0089 | −0.0212 | 0.0243 | −0.0113 | 0.0279 |
| −0.190 | 1.08×10¹⁷ | 0.0845 | 0.0193 | −0.0459 | 0.0526 | −0.0245 | 0.0604 |
| −0.170 | 2.34×10¹⁷ | 0.1832 | 0.0417 | −0.0994 | 0.1140 | −0.0531 | 0.1308 |
| −0.150 | 5.06×10¹⁷ | 0.3968 | 0.0904 | −0.2153 | 0.2469 | −0.1151 | 0.2834 |
| −0.130 | 1.10×10¹⁸ | 0.8588 | 0.1956 | −0.4659 | 0.5342 | −0.2491 | 0.6132 |
| −0.110 | 2.37×10¹⁸ | 1.8557 | 0.4224 | −1.0059 | 1.1529 | −0.5381 | 1.3239 |
| −0.090 | 5.11×10¹⁸ | 3.9953 | 0.9086 | −2.1623 | 2.4765 | −1.1577 | 2.8459 |
| −0.070 | 1.10×10¹⁹ | 8.5361 | 1.9371 | −4.6047 | 5.2648 | −2.4694 | 6.0600 |
| −0.050 | 2.32×10¹⁹ | 17.9533 | 4.0554 | −9.6175 | 10.9560 | −5.1747 | 12.6561 |
| −0.030 | 4.80×10¹⁹ | 36.6272 | 8.1909 | −19.3426 | 21.8623 | −10.4703 | 25.4542 |
| −0.010 | 9.51×10¹⁹ | 70.8378 | 15.5028 | −36.3764 | 40.4473 | −19.8767 | 47.8985 |

Between those rows, the 1.0×10¹⁷ holes per cm³ of a net doping of 10¹⁷ have this σ/τ, in the same unit:

```
    0.078403     0.017861    -0.042553
    0.017861     0.048805    -0.022750
   -0.042553    -0.022750     0.056009
```

Dividing by ne²/mₑ = 0.2818, also in that unit, gives 1/m in 1/mₑ:

```
    0.27823     0.06338    -0.15101
    0.06338     0.17319    -0.08073
   -0.15101    -0.08073     0.19876
```

Its principal masses are 2.3 along (0.72, 0.36, −0.59), 6.9 along [−1 1 0] and 14 along (0.49, 0.34, 0.80). The conductivity mass of grains side by side is their harmonic mean, 4.61 mₑ. The Fermi level lies 0.192 eV from the edge, inside the gap, where one parabolic band of free electrons would hold 1.50×10¹⁶ per cm³. The density-of-states mass is therefore (1.00×10¹⁷/1.50×10¹⁶)^(2/3) = 3.55 mₑ.

With four different tenths of the k-points left out of the fit, though never the two at the edges, the conductivity mass is 4.747, 4.590, 4.626 and 4.638. Its largest change, 0.13 mₑ, is taken as the error from the sampling.

For electrons at 300 K, BoltzTraP2 returned these densities and conductivities, with σ/τ in 10¹⁶ S/(m s):

| Fermi level into the band (eV) | Electrons per cm³ | xx | xy | xz | yy | yz | zz |
| --- | --- | --- | --- | --- | --- | --- | --- |
| −0.180 | 1.07×10¹⁶ | 0.0361 | 0.0027 | −0.0059 | 0.0432 | −0.0032 | 0.0432 |
| −0.160 | 2.31×10¹⁶ | 0.0782 | 0.0059 | −0.0127 | 0.0937 | −0.0068 | 0.0936 |
| −0.140 | 5.00×10¹⁶ | 0.1693 | 0.0128 | −0.0275 | 0.2029 | −0.0148 | 0.2028 |
| −0.120 | 1.08×10¹⁷ | 0.3663 | 0.0278 | −0.0595 | 0.4390 | −0.0322 | 0.4387 |
| −0.100 | 2.34×10¹⁷ | 0.7907 | 0.0599 | −0.1285 | 0.9473 | −0.0697 | 0.9469 |
| −0.080 | 5.04×10¹⁷ | 1.6993 | 0.1287 | −0.2763 | 2.0338 | −0.1510 | 2.0341 |
| −0.060 | 1.08×10¹⁸ | 3.6170 | 0.2731 | −0.5884 | 4.3203 | −0.3268 | 4.3266 |
| −0.040 | 2.27×10¹⁸ | 7.5526 | 0.5671 | −1.2298 | 8.9840 | −0.7060 | 9.0211 |
| −0.020 | 4.66×10¹⁸ | 15.2229 | 1.1306 | −2.4829 | 17.9557 | −1.5182 | 18.1294 |
| 0.000 | 9.17×10¹⁸ | 28.9762 | 2.1111 | −4.7382 | 33.6250 | −3.2306 | 34.3195 |
| +0.020 | 1.71×10¹⁹ | 51.0599 | 3.6085 | −8.3717 | 57.5372 | −6.7186 | 59.9040 |
| +0.040 | 3.00×10¹⁹ | 82.6591 | 5.5922 | −13.5531 | 88.7350 | −13.3936 | 95.5233 |
| +0.060 | 5.00×10¹⁹ | 123.7640 | 7.8867 | −20.1334 | 123.4990 | −24.9988 | 139.8670 |
| +0.080 | 8.03×10¹⁹ | 173.7160 | 10.1549 | −27.6006 | 156.9070 | −42.6151 | 190.2840 |

Between those rows, the 1.0×10¹⁷ electrons per cm³ of a net doping of 10¹⁷ have this σ/τ, in the same unit:

```
    0.3385     0.0257    -0.0550
    0.0257     0.4057    -0.0297
   -0.0550    -0.0297     0.4054
```

Dividing by ne²/mₑ = 0.2818, also in that unit, gives 1/m in 1/mₑ:

```
    1.201     0.091    -0.195
    0.091     1.440    -0.105
   -0.195    -0.105     1.439
```

Its principal masses are 0.61 along (−0.43, −0.56, 0.71), 0.74 along [0 2 1] and 0.92 along (0.88, −0.09, 0.46). The conductivity mass of grains side by side is their harmonic mean, 0.735 mₑ. The Fermi level lies 0.122 eV from the edge, inside the gap, where one parabolic band of free electrons would hold 2.20×10¹⁷ per cm³. The density-of-states mass is therefore (1.00×10¹⁷/2.20×10¹⁷)^(2/3) = 0.591 mₑ.

With four different tenths of the k-points left out of the fit, though never the two at the edges, the conductivity mass is 0.7354, 0.7323, 0.7383 and 0.7232. Its largest change, 0.012 mₑ, is taken as the error from the sampling. BoltzTraP2's four fits and sums, for both carriers, took 15 s on 4 CPUs (AMD EPYC).

Hotter carriers reach further from the edge, where a band is no longer a parabola and other valleys begin:

| Carriers | T (K) | Lightest | Middle | Heaviest | Conductivity mass | Density-of-states mass |
| --- | --- | --- | --- | --- | --- | --- |
| holes | 300 | 2.31 | 6.94 | 13.7 | 4.61 | 3.55 |
| holes | 600 | 3.75 | 11.5 | 20.5 | 7.45 | 3.54 |
| holes | 900 | 4.93 | 15.1 | 26.4 | 9.77 | 3.45 |
| electrons | 300 | 0.609 | 0.741 | 0.918 | 0.735 | 0.591 |
| electrons | 600 | 1.47 | 2.05 | 2.22 | 1.86 | 0.965 |
| electrons | 900 | 2.78 | 3.93 | 4.39 | 3.56 | 1.32 |

#### The undoped crystal

A band holds carriers as N = 2(m kT/2πħ²)^(3/2) levels at its edge would, with m the density-of-states mass above. Heat then excites nᵢ = √(N_c N_v) exp(−E_g/2kT) of each kind. The gap is 1.648 + 0.942 = 2.590 eV, with the correction from the dielectric-dependent hybrid of r²SCAN, and is kept at its value for atoms at rest. Hybrids differ in how much exact exchange they mix in, and so in the gap. In the calculation of this polymorph's optics, HSE06 widens it by 2.250 − 1.652 = 0.598 eV. That would multiply nᵢ at 300 K by exp((0.942 − 0.598) eV/2kT), which is about 780, and shows how uncertain nᵢ is.

| T (K) | N_c (per cm³) | N_v (per cm³) | E_g/2kT | nᵢ (per cm³) | Fermi level above the valence top (eV) |
| --- | --- | --- | --- | --- | --- |
| 300 | 1.14×10¹⁹ | 1.68×10²⁰ | 50.10 | 0.00764 | 1.330 |
| 600 | 6.73×10¹⁹ | 4.72×10²⁰ | 25.05 | 2.36×10⁹ | 1.346 |
| 900 | 1.98×10²⁰ | 8.36×10²⁰ | 16.70 | 2.27×10¹³ | 1.351 |

#### The Hall effect

With one kind of carrier alone, a Hall measurement gives n/r in place of the carriers' density n. With one time between collisions, the factor r is 1 for a single parabolic band, and departs from it where bands are warped or where light and heavy carriers conduct together. The sums were taken on a mesh of 105×35×33. For each carrier, S is the sum of v²(−∂f/∂E) along an axis, in 1/mₑ, and A is that of the slopes times the band's curvature in the plane of two axes, in 1/mₑ². For a field along axis 3, r₃ = A₁₂/(S₁S₂), and likewise for the others. None is given where the carriers would have to move along an axis with a mass over 3, since they would hop. A time that changes with energy would raise r. The fit and these sums took 6 s on 16 CPUs (AMD EPYC).

For electrons, axes 1, 2 and 3 lie along (0.43, 0.56, −0.71), [0 −2 −1] and (0.88, −0.09, 0.47).

| T (K) | Per cm³ | S₁ | S₂ | S₃ | A₂₃ | A₁₃ | A₁₂ | r₁ | r₂ | r₃ |
| --- | --- | --- | --- | --- | --- | --- | --- | --- | --- | --- |
| 300 | 10¹⁷ | 1.642 | 1.349 | 1.089 | 1.754 | 2.018 | 2.605 | 1.19 | 1.13 | 1.18 |
| 300 | 10¹⁹ | 1.523 | 1.193 | 1.009 | 1.482 | 1.766 | 2.191 | 1.23 | 1.15 | 1.21 |
| 300 | 10²⁰ | 0.9430 | 0.5032 | 0.6426 | 0.4603 | 0.7680 | 0.6131 | 1.44 | 1.27 | 1.30 |
| 600 | 10¹⁷ | 0.6676 | 0.4725 | 0.4760 | 0.4445 | 0.6043 | 0.6256 | 1.98 | 1.90 | 2.00 |
| 600 | 10¹⁹ | 0.6443 | 0.4517 | 0.4613 | 0.4136 | 0.5707 | 0.5790 | 1.99 | 1.92 | 2.01 |
| 600 | 10²⁰ | 0.4934 | 0.3309 | 0.3674 | 0.2401 | 0.3719 | 0.3182 | 1.98 | 2.05 | 1.99 |
| 900 | 10¹⁷ | 0.3324 | 0.2554 | 0.2545 | 0.1592 | 0.2387 | 0.2145 | 2.45 | 2.82 | 2.61 |
| 900 | 10¹⁹ | 0.3269 | 0.2516 | 0.2510 | 0.1539 | 0.2322 | 0.2067 | 2.44 | 2.83 | 2.60 |
| 900 | 10²⁰ | 0.2847 | 0.2234 | 0.2237 | 0.1156 | 0.1842 | 0.1509 | 2.31 | 2.89 | 2.49 |

### Ordering F1-80

#### The bands

The cell, in Å, is the one relaxed in r²SCAN+rVV10, with 45 atoms. Tensors below are in its Cartesian frame, directions in square brackets are the nearest short multiples of its vectors, within 8°, and k-points are fractions of its reciprocal vectors.

```
    4.7654    -0.0371     0.0811
   -2.4073    15.2785    -0.1618
    0.2403    -7.0893    17.0163
```

The density was found in r²SCAN without spin–orbit coupling, in VASP, with plane waves to 500 eV on a 6×2×2 mesh. rVV10, which serves the forces, is left out.

VASP printed these iterations, with the energy, its change and the residuals:

```
       N       E                     dE             d eps       ncg     rms          rms(c)
DAV:   1    -0.662537001537E+03   -0.66254E+03   -0.77627E+00 11152   0.141E+01    0.503E+00
DAV:   2    -0.662396318154E+03    0.14068E+00   -0.97233E-01 12048   0.694E+00    0.368E+00
DAV:   3    -0.662434274870E+03   -0.37957E-01   -0.84564E-01 11936   0.389E+00    0.104E+00
DAV:   4    -0.662401236074E+03    0.33039E-01   -0.21921E-01 11544   0.301E+00    0.777E-01
DAV:   5    -0.662403636966E+03   -0.24009E-02   -0.90667E-02 11720   0.124E+00    0.334E-01
DAV:   6    -0.662402482458E+03    0.11545E-02   -0.10933E-02 10408   0.586E-01    0.153E-01
DAV:   7    -0.662402568898E+03   -0.86440E-04   -0.70259E-03 10184   0.287E-01    0.115E-01
DAV:   8    -0.662402358371E+03    0.21053E-03   -0.87700E-04  8472   0.206E-01    0.497E-02
DAV:   9    -0.662402211784E+03    0.14659E-03   -0.58479E-04  7968   0.123E-01    0.201E-02
DAV:  10    -0.662402255520E+03   -0.43736E-04   -0.46907E-05  5136   0.117E-01    0.906E-03
DAV:  11    -0.662402256610E+03   -0.10902E-05   -0.35729E-05  4992   0.645E-02
   1 F= -.66240226E+03 E0= -.66240226E+03  d E =-.318604E-18
```

Transport needs the bands' slopes within a few kT of each edge, which a uniform mesh smooths over where a valley is narrow. So the levels were found on a 10×4×4 mesh, and its spacing was then halved, up to three times, wherever a band bends sharply near an edge. That gave 98 distinct k-points, 84 of them on the uniform mesh. 21 valence and 8 conduction bands come within 1.2 eV of the edges, and BoltzTraP2 fitted each by a Fourier series that reaches 125 Å in real space. The density, the levels and the fit took 12667 s on 16 CPUs (AMD EPYC).

These are the levels in eV that VASP returned at those k-points, beginning with the nearest to either edge. V1 is the highest valence level and C1 the lowest conduction level.

| k | V3 | V2 | V1 | C1 | C2 | C3 |
| --- | --- | --- | --- | --- | --- | --- |
| (0.5, 0, 0.5) | 1.6913 | 1.7856 | 1.8305 | 3.7446 | 3.8345 | 3.9272 |
| (0, 0, 0) | 1.4757 | 1.4926 | 1.6635 | 3.4974 | 3.8021 | 3.9311 |
| (0.5, 0.25, 0.5) | 1.6792 | 1.7688 | 1.8285 | 3.7483 | 3.8432 | 3.9496 |
| (0.5, 0.5, 0.5) | 1.7049 | 1.7321 | 1.8260 | 3.7270 | 3.8697 | 3.9584 |
| (0.5, 0, 0.25) | 1.6686 | 1.7909 | 1.8223 | 3.7612 | 3.8349 | 3.9301 |
| (0.5, 0.25, 0.25) | 1.7020 | 1.7680 | 1.8213 | 3.7198 | 3.8561 | 3.9623 |
| (0.5, 0.5, 0.25) | 1.7042 | 1.7455 | 1.8186 | 3.7063 | 3.8998 | 3.9392 |
| (0.5, 0.25, −0.25) | 1.6693 | 1.7753 | 1.8179 | 3.7456 | 3.8616 | 3.9613 |
| (0.4, −0.25, 0.25) | 1.6688 | 1.7382 | 1.8172 | 3.7119 | 3.8963 | 3.9639 |
| (0.4, 0.5, 0.25) | 1.6640 | 1.7396 | 1.8168 | 3.6762 | 3.9087 | 3.9684 |
| (0.4, 0.5, 0) | 1.6606 | 1.7448 | 1.8140 | 3.6794 | 3.9038 | 3.9684 |
| (0.4, 0.25, 0.25) | 1.6554 | 1.7640 | 1.8131 | 3.7013 | 3.8656 | 3.9569 |
| (0.5, 0.5, 0) | 1.7024 | 1.7509 | 1.8129 | 3.6919 | 3.8888 | 3.9804 |
| (0.4, 0.5, 0.5) | 1.6574 | 1.7197 | 1.8114 | 3.7283 | 3.8558 | 3.9765 |
| (0, 0, 0.125) | 1.4665 | 1.4910 | 1.6634 | 3.5169 | 3.8001 | 3.9073 |
| (0.5, 0, 0) | 1.6460 | 1.7970 | 1.8104 | 3.7696 | 3.8336 | 3.9581 |
| (0.4, 0.25, 0) | 1.6530 | 1.7602 | 1.8101 | 3.7364 | 3.8362 | 3.9615 |
| (0.4, −0.25, 0.5) | 1.6523 | 1.7272 | 1.8099 | 3.7496 | 3.8523 | 3.9628 |
| (0.5, 0.25, 0) | 1.6937 | 1.7740 | 1.8095 | 3.7217 | 3.8755 | 3.9619 |
| (0.4, 0.5, −0.25) | 1.6574 | 1.7244 | 1.8084 | 3.7297 | 3.8635 | 3.9510 |
| (0.4, 0, 0.25) | 1.6375 | 1.7714 | 1.8080 | 3.7572 | 3.8365 | 3.9415 |
| (0.05, 0, 0) | 1.4805 | 1.4967 | 1.6376 | 3.5205 | 3.8058 | 3.9249 |
| (0.4, −0.25, 0) | 1.6750 | 1.7490 | 1.8065 | 3.6970 | 3.8941 | 3.9915 |
| (0, 0.125, −0.125) | 1.4696 | 1.4899 | 1.6573 | 3.5221 | 3.7968 | 3.9226 |
| (0, 0.125, 0) | 1.4755 | 1.5027 | 1.6586 | 3.5243 | 3.7813 | 3.9085 |
| (0.4, 0.25, 0.5) | 1.6621 | 1.7527 | 1.8016 | 3.7239 | 3.8664 | 3.9518 |
| (0.4, 0, 0) | 1.6689 | 1.7676 | 1.7999 | 3.7443 | 3.8547 | 3.9632 |
| (0.4, −0.25, −0.25) | 1.6685 | 1.7378 | 1.7990 | 3.7257 | 3.8681 | 3.9738 |
| (0.4, 0.25, −0.25) | 1.6576 | 1.7488 | 1.7976 | 3.7721 | 3.8183 | 3.9639 |
| (0.05, −0.125, 0) | 1.4766 | 1.5053 | 1.6426 | 3.5313 | 3.7947 | 3.9190 |
| (0.4, 0, 0.5) | 1.6532 | 1.7628 | 1.7957 | 3.7494 | 3.8474 | 3.9364 |
| (0.05, 0, −0.125) | 1.4716 | 1.4936 | 1.6474 | 3.5325 | 3.8091 | 3.9243 |
| (0.05, −0.125, 0.125) | 1.4716 | 1.4952 | 1.6372 | 3.5348 | 3.8050 | 3.9252 |
| (0.4, 0, −0.25) | 1.6845 | 1.7577 | 1.7861 | 3.7434 | 3.8634 | 3.9450 |
| (0.3, −0.25, 0) | 1.6027 | 1.7022 | 1.7689 | 3.6667 | 3.9298 | 3.9830 |
| (0.3, 0, 0) | 1.6335 | 1.6935 | 1.7657 | 3.7098 | 3.8799 | 3.9655 |
| (0.3, −0.25, 0.25) | 1.5970 | 1.7057 | 1.7654 | 3.6893 | 3.8929 | 3.9777 |
| (0.3, 0, 0.25) | 1.6147 | 1.6983 | 1.7627 | 3.7383 | 3.8467 | 3.9347 |
| (0.3, −0.25, −0.25) | 1.6135 | 1.6545 | 1.7594 | 3.6987 | 3.8921 | 3.9567 |
| (0, 0, 0.25) | 1.4418 | 1.4951 | 1.6636 | 3.5686 | 3.7954 | 3.8640 |
| (0.3, 0, −0.25) | 1.6269 | 1.6472 | 1.7592 | 3.7180 | 3.8826 | 3.9732 |
| (0.3, 0.5, 0.25) | 1.5805 | 1.7190 | 1.7581 | 3.6609 | 3.8945 | 4.0087 |
| (0.3, 0.5, 0) | 1.6172 | 1.7104 | 1.7573 | 3.6600 | 3.9008 | 3.9705 |
| (0.3, 0, 0.5) | 1.5856 | 1.6614 | 1.7568 | 3.7458 | 3.8540 | 3.9333 |
| (0.3, 0.25, 0.25) | 1.6060 | 1.7090 | 1.7556 | 3.7013 | 3.8601 | 3.9420 |
| (0.3, −0.25, 0.5) | 1.5889 | 1.6705 | 1.7553 | 3.7418 | 3.8246 | 3.9733 |
| (0.1, 0, 0) | 1.4958 | 1.5183 | 1.5934 | 3.5743 | 3.8199 | 3.9216 |
| (0.3, 0.25, 0.5) | 1.5689 | 1.6882 | 1.7508 | 3.7159 | 3.8665 | 3.9510 |
| (0.3, 0.25, 0) | 1.6397 | 1.7123 | 1.7506 | 3.7192 | 3.8259 | 3.9608 |
| (0, 0.25, 0) | 1.4762 | 1.5263 | 1.6445 | 3.5798 | 3.7591 | 3.8985 |
| (0.3, 0.25, −0.25) | 1.6206 | 1.6914 | 1.7462 | 3.7395 | 3.8227 | 3.9739 |
| (0, 0.25, −0.25) | 1.4565 | 1.4987 | 1.6390 | 3.5817 | 3.7887 | 3.9198 |
| (0.3, 0.5, −0.25) | 1.6252 | 1.6904 | 1.7410 | 3.7147 | 3.8324 | 3.9754 |
| (0.3, 0.5, 0.5) | 1.5737 | 1.7072 | 1.7404 | 3.7212 | 3.8222 | 4.0052 |
| (0.1, −0.25, 0) | 1.4885 | 1.5439 | 1.6232 | 3.5904 | 3.8020 | 3.9209 |
| (0.1, 0, −0.25) | 1.4816 | 1.5218 | 1.6330 | 3.6053 | 3.8301 | 3.8989 |
| (0, 0.5, 0) | 1.4780 | 1.5775 | 1.6030 | 3.6065 | 3.8151 | 3.8844 |
| (0.1, −0.25, 0.25) | 1.4630 | 1.5467 | 1.6282 | 3.6098 | 3.8115 | 3.9127 |
| (0.2, 0.5, 0.5) | 1.5187 | 1.6300 | 1.7092 | 3.7121 | 3.7876 | 3.9636 |
| (0.1, 0.5, 0) | 1.4927 | 1.5892 | 1.6309 | 3.6218 | 3.8290 | 3.8945 |
| (0.2, 0.5, −0.25) | 1.5361 | 1.6342 | 1.6963 | 3.6805 | 3.8208 | 3.9496 |
| (0.2, 0.5, 0.25) | 1.5321 | 1.6277 | 1.6961 | 3.6612 | 3.8484 | 3.9654 |
| (0.2, 0.25, −0.25) | 1.5342 | 1.6048 | 1.6957 | 3.6985 | 3.8177 | 3.9773 |
| (0.1, 0.25, 0) | 1.5006 | 1.5732 | 1.6078 | 3.6327 | 3.7911 | 3.8949 |
| (0.2, 0.25, 0.5) | 1.5335 | 1.6204 | 1.6942 | 3.7108 | 3.8397 | 3.9042 |
| (0.1, −0.25, −0.25) | 1.4672 | 1.5570 | 1.6610 | 3.6348 | 3.8295 | 3.8471 |
| (0, 0, 0.375) | 1.4296 | 1.5015 | 1.6641 | 3.6365 | 3.7702 | 3.8360 |
| (0.2, −0.25, 0) | 1.5413 | 1.6245 | 1.6604 | 3.6370 | 3.8950 | 3.9546 |
| (0.1, 0, 0.25) | 1.4894 | 1.5250 | 1.6338 | 3.6372 | 3.8037 | 3.8496 |
| (0.2, −0.25, 0.25) | 1.5295 | 1.6218 | 1.6900 | 3.6644 | 3.8545 | 3.9419 |
| (0.1, 0.25, −0.25) | 1.4865 | 1.5489 | 1.6262 | 3.6387 | 3.7880 | 3.9525 |
| (0, 0.5, 0.25) | 1.4668 | 1.5708 | 1.5912 | 3.6397 | 3.7747 | 3.9236 |
| (0.2, 0.25, 0) | 1.5681 | 1.6128 | 1.6877 | 3.6818 | 3.8401 | 3.9220 |
| (0, 0.25, 0.25) | 1.4593 | 1.5301 | 1.6437 | 3.6405 | 3.7925 | 3.8291 |
| (0.2, −0.25, 0.5) | 1.5396 | 1.6308 | 1.6870 | 3.7162 | 3.7805 | 3.9495 |
| (0.2, 0.25, 0.25) | 1.5427 | 1.6365 | 1.6846 | 3.6980 | 3.8459 | 3.8861 |
| (0.2, 0.5, 0) | 1.5681 | 1.6367 | 1.6745 | 3.6452 | 3.8704 | 3.9346 |
| (0.1, 0.5, 0.25) | 1.4837 | 1.5966 | 1.6106 | 3.6495 | 3.7935 | 3.9392 |
| (0.2, 0, 0.5) | 1.5359 | 1.6200 | 1.6753 | 3.7168 | 3.8250 | 3.9003 |
| (0.1, 0.5, −0.25) | 1.4718 | 1.5916 | 1.6440 | 3.6537 | 3.7925 | 3.9180 |
| (0.2, 0, 0.25) | 1.5278 | 1.6362 | 1.6734 | 3.7038 | 3.8327 | 3.8957 |
| (0.2, 0, −0.25) | 1.5314 | 1.5879 | 1.6719 | 3.6751 | 3.8689 | 3.9532 |
| (0.05, −0.125, −0.375) | 1.4448 | 1.5197 | 1.6654 | 3.6583 | 3.7731 | 3.8333 |
| (0.05, 0, 0.375) | 1.4463 | 1.5075 | 1.6571 | 3.6589 | 3.7606 | 3.8361 |
| (0.2, 0, 0) | 1.5499 | 1.6125 | 1.6680 | 3.6663 | 3.8727 | 3.9439 |
| (0.2, −0.25, −0.25) | 1.5453 | 1.6327 | 1.6565 | 3.6613 | 3.8710 | 3.9192 |
| (0, 0, 0.5) | 1.4275 | 1.5044 | 1.6644 | 3.6927 | 3.7242 | 3.8353 |
| (0.1, −0.25, 0.5) | 1.4531 | 1.5594 | 1.6630 | 3.6880 | 3.7501 | 3.8988 |
| (0.05, 0, 0.5) | 1.4409 | 1.5107 | 1.6629 | 3.6894 | 3.7396 | 3.8413 |
| (0, 0.25, 0.5) | 1.4382 | 1.5108 | 1.6383 | 3.6659 | 3.7581 | 3.8831 |
| (0.05, −0.125, 0.5) | 1.4426 | 1.5168 | 1.6614 | 3.6865 | 3.7340 | 3.8564 |
| (0, 0.125, 0.375) | 1.4377 | 1.5103 | 1.6590 | 3.6696 | 3.7552 | 3.8259 |
| (0, 0.125, 0.5) | 1.4302 | 1.5045 | 1.6577 | 3.6765 | 3.7400 | 3.8526 |
| (0.1, 0, 0.5) | 1.4800 | 1.5355 | 1.6569 | 3.6908 | 3.7700 | 3.8569 |
| (0.1, 0.25, 0.25) | 1.5074 | 1.5668 | 1.6245 | 3.6725 | 3.7972 | 3.8596 |
| (0, 0.5, 0.5) | 1.4509 | 1.5605 | 1.5808 | 3.6763 | 3.7714 | 3.9057 |
| (0.1, 0.25, 0.5) | 1.4988 | 1.5494 | 1.6359 | 3.6845 | 3.7921 | 3.8853 |
| (0.1, 0.5, 0.5) | 1.4574 | 1.5948 | 1.6294 | 3.6909 | 3.7725 | 3.9136 |

BoltzTraP2 returned 1.8304 eV for the valence band's top and 3.4974 eV for the conduction band's bottom. Their difference is a gap of 1.667 eV, against 1.661 eV in the run that relaxed the cell, which had rVV10 and other settings. A semilocal gap is too narrow, and a hybrid functional widens it by mixing in exact exchange. In separate runs in our DFT code, the dielectric-dependent hybrid of r²SCAN made this state's gap 0.929 eV wider than r²SCAN did, so for transport the two sides were moved that much further apart. That matters only for carriers that heat excites across it, and leaves the masses as they are.

A series can swing between its points, so 40 further k-points beside the edges were calculated and kept out of the fit:

| k | V1 calculated | V1 fitted | C1 calculated | C1 fitted |
| --- | --- | --- | --- | --- |
| (0.003, −0.018, −0.011) | 1.6634 | 1.6634 | 3.4983 | 3.4983 |
| (−0.016, −0.013, 0.028) | 1.6609 | 1.6610 | 3.5006 | 3.5007 |
| (−0.01, 0.048, −0.071) | 1.6612 | 1.6610 | 3.5035 | 3.5034 |
| (−0.041, 0.088, 0.057) | 1.6521 | 1.6524 | 3.5260 | 3.5256 |
| (0.003, −0.018, 0.239) | 1.6627 | 1.6628 | 3.5594 | 3.5606 |
| (−0.016, −0.013, 0.278) | 1.6645 | 1.6646 | 3.5778 | 3.5787 |
| (−0.01, 0.048, 0.179) | 1.6645 | 1.6647 | 3.5483 | 3.5471 |
| (−0.041, 0.088, 0.307) | 1.6655 | 1.6656 | 3.6200 | 3.6182 |
| (0.003, 0.232, −0.011) | 1.6463 | 1.6464 | 3.5717 | 3.5721 |
| (−0.016, 0.237, 0.028) | 1.6491 | 1.6497 | 3.5757 | 3.5745 |
| (−0.01, 0.298, −0.071) | 1.6367 | 1.6338 | 3.5873 | 3.5853 |
| (−0.041, 0.338, 0.057) | 1.6389 | 1.6358 | 3.6039 | 3.5999 |
| (0.003, 0.232, −0.261) | 1.6419 | 1.6426 | 3.5792 | 3.5803 |
| (−0.016, 0.237, −0.222) | 1.6406 | 1.6410 | 3.5698 | 3.5698 |
| (−0.01, 0.298, −0.321) | 1.6284 | 1.6264 | 3.6111 | 3.6137 |
| (−0.041, 0.338, −0.193) | 1.6233 | 1.6172 | 3.6011 | 3.5984 |
| (0.103, −0.018, −0.011) | 1.5926 | 1.5936 | 3.5746 | 3.5742 |
| (0.084, −0.013, 0.028) | 1.6047 | 1.6038 | 3.5564 | 3.5566 |
| (0.09, 0.048, −0.071) | 1.6049 | 1.6022 | 3.5695 | 3.5694 |
| (0.059, 0.088, 0.057) | 1.6273 | 1.6249 | 3.5616 | 3.5609 |
| (−0.497, −0.018, 0.239) | 1.8211 | 1.8210 | 3.7644 | 3.7639 |
| (0.484, −0.013, 0.278) | 1.8252 | 1.8250 | 3.7618 | 3.7612 |
| (0.49, 0.048, 0.179) | 1.8198 | 1.8192 | 3.7589 | 3.7590 |
| (0.459, 0.088, 0.307) | 1.8267 | 1.8251 | 3.7408 | 3.7429 |
| (−0.497, −0.018, 0.489) | 1.8305 | 1.8304 | 3.7449 | 3.7449 |
| (0.484, −0.013, −0.472) | 1.8286 | 1.8285 | 3.7449 | 3.7453 |
| (0.49, 0.048, 0.429) | 1.8302 | 1.8299 | 3.7430 | 3.7437 |
| (0.459, 0.088, −0.443) | 1.8226 | 1.8206 | 3.7478 | 3.7471 |
| (−0.497, 0.232, 0.239) | 1.8199 | 1.8201 | 3.7219 | 3.7218 |
| (0.484, 0.237, 0.278) | 1.8264 | 1.8251 | 3.7195 | 3.7202 |
| (0.49, 0.298, 0.179) | 1.8201 | 1.8191 | 3.7089 | 3.7086 |
| (0.459, 0.338, 0.307) | 1.8277 | 1.8259 | 3.7045 | 3.7053 |
| (−0.497, 0.232, 0.489) | 1.8286 | 1.8286 | 3.7485 | 3.7486 |
| (0.484, 0.237, −0.472) | 1.8287 | 1.8278 | 3.7504 | 3.7494 |
| (0.49, 0.298, 0.429) | 1.8284 | 1.8280 | 3.7339 | 3.7350 |
| (0.459, 0.338, −0.443) | 1.8238 | 1.8234 | 3.7433 | 3.7425 |
| (−0.497, 0.482, 0.489) | 1.8260 | 1.8260 | 3.7271 | 3.7271 |
| (0.484, 0.487, −0.472) | 1.8256 | 1.8257 | 3.7280 | 3.7279 |
| (0.49, −0.452, 0.429) | 1.8255 | 1.8254 | 3.7252 | 3.7257 |
| (0.459, −0.412, −0.443) | 1.8232 | 1.8237 | 3.7342 | 3.7328 |

Over all the bands, weighted by how near each level is to its edge, the root mean square miss is 1.5 meV. The series doesn't overshoot the calculated edges.

#### Valleys and band edges

A valley is a minimum of a band's distance from the gap. Minima with a barrier of under 15 meV between them count as one valley, which is placed at a point of symmetry if it holds one, and its depth is that of its lowest point. These lie within 0.3 eV of their edge. Copies are those that symmetry makes, less any that are joined in that way, and more copies or bands hold more carriers at the same energy.

| Carriers | k | Depth (eV) | Copies | Bands |
| --- | --- | --- | --- | --- |
| holes | (0.5, 0, 0.5) | 0.000 | 1 | 1 |
| holes | (0.5, 0, 0) | 0.034 | 1 | 1 |
| holes | (0.5, 0.5, 0.5) | 0.125 | 1 | 1 |
| holes | (0.5, 0.5, 0.5) | 0.242 | 1 | 1 |
| electrons | (0, 0, 0) | 0.000 | 1 | 1 |
| electrons | (0, 0, 0.5) | 0.227 | 1 | 1 |

The highest valence band is 0.25 eV wide among the calculated points, and the lowest conduction band 0.27 eV.

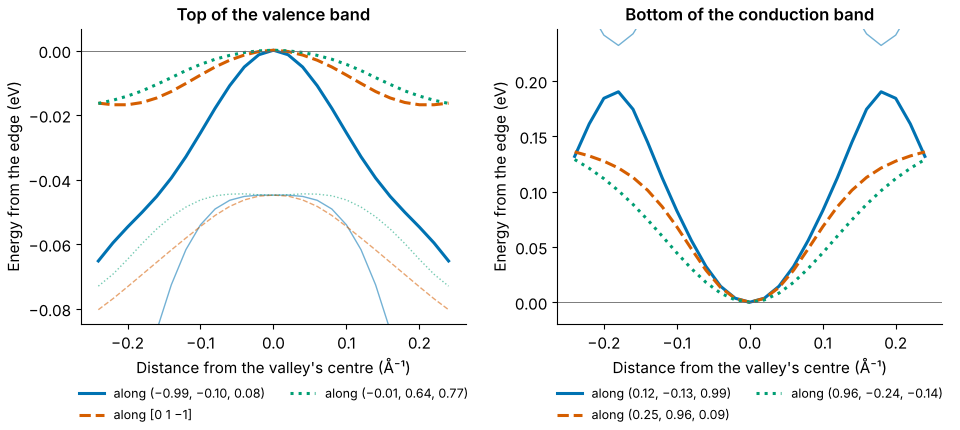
The interpolated bands of ordering F1-80 of Si3Sn2Se9O (F1) near each edge, in r²SCAN, along the three principal axes of that side's conductivity. Thick lines are the band at the edge, and thin ones any of the next three that come into view. The two panels have their own scales.

The band at the holes' edge, in eV from that edge, through k = (0.5, 0, 0.5):

| Distance (Å⁻¹) | Along (−0.99, −0.10, 0.08) | Along [0 1 −1] | Along (−0.01, 0.64, 0.77) |
| --- | --- | --- | --- |
| −0.24 | −0.0652 | −0.0163 | −0.0164 |
| −0.22 | −0.0596 | −0.0168 | −0.0154 |
| −0.20 | −0.0547 | −0.0168 | −0.0141 |
| −0.18 | −0.0501 | −0.0161 | −0.0125 |
| −0.16 | −0.0452 | −0.0147 | −0.0105 |
| −0.14 | −0.0395 | −0.0127 | −0.0084 |
| −0.12 | −0.0329 | −0.0102 | −0.0062 |
| −0.10 | −0.0255 | −0.0076 | −0.0043 |
| −0.08 | −0.0179 | −0.0051 | −0.0027 |
| −0.06 | −0.0109 | −0.0030 | −0.0015 |
| −0.04 | −0.0051 | −0.0014 | −0.0006 |
| −0.02 | −0.0013 | −0.0003 | −0.0001 |
| 0.00 | 0.0001 | 0.0001 | 0.0001 |
| 0.02 | −0.0013 | −0.0003 | −0.0001 |
| 0.04 | −0.0051 | −0.0014 | −0.0006 |
| 0.06 | −0.0109 | −0.0030 | −0.0015 |
| 0.08 | −0.0179 | −0.0051 | −0.0027 |
| 0.10 | −0.0255 | −0.0076 | −0.0043 |
| 0.12 | −0.0329 | −0.0102 | −0.0062 |
| 0.14 | −0.0395 | −0.0127 | −0.0084 |
| 0.16 | −0.0452 | −0.0147 | −0.0105 |
| 0.18 | −0.0501 | −0.0161 | −0.0125 |
| 0.20 | −0.0547 | −0.0168 | −0.0141 |
| 0.22 | −0.0596 | −0.0168 | −0.0154 |
| 0.24 | −0.0652 | −0.0163 | −0.0164 |

Its rise is its mean move away from the gap at ±0.04 Å⁻¹, and a parabola has m/mₑ = 3.81 eV Å² × k² over that rise. These masses are the fitted series' at this one point, and the next section's average over all the warm carriers. A rise that is smaller than the fit's miss of 1.5 meV gives only a rough one.

| Along | Rise (meV) | Mass (mₑ) |
| --- | --- | --- |
| (−0.99, −0.10, 0.08) | 5.20 | 1.2 |
| [0 1 −1] | 1.50 | 4.1 |
| (−0.01, 0.64, 0.77) | 0.70 | 8.7 |

The band at the electrons' edge, in eV from that edge, through k = (0, 0, 0):

| Distance (Å⁻¹) | Along (0.12, −0.13, 0.99) | Along (0.25, 0.96, 0.09) | Along (0.96, −0.24, −0.14) |
| --- | --- | --- | --- |
| −0.24 | 0.1318 | 0.1359 | 0.1290 |
| −0.22 | 0.1612 | 0.1322 | 0.1210 |
| −0.20 | 0.1843 | 0.1275 | 0.1117 |
| −0.18 | 0.1902 | 0.1213 | 0.1008 |
| −0.16 | 0.1744 | 0.1128 | 0.0884 |
| −0.14 | 0.1446 | 0.1012 | 0.0745 |
| −0.12 | 0.1124 | 0.0863 | 0.0597 |
| −0.10 | 0.0827 | 0.0682 | 0.0446 |
| −0.08 | 0.0558 | 0.0482 | 0.0304 |
| −0.06 | 0.0323 | 0.0289 | 0.0179 |
| −0.04 | 0.0144 | 0.0133 | 0.0082 |
| −0.02 | 0.0036 | 0.0034 | 0.0021 |
| 0.00 | 0.0000 | 0.0000 | 0.0000 |
| 0.02 | 0.0036 | 0.0034 | 0.0021 |
| 0.04 | 0.0144 | 0.0133 | 0.0082 |
| 0.06 | 0.0323 | 0.0289 | 0.0179 |
| 0.08 | 0.0558 | 0.0482 | 0.0304 |
| 0.10 | 0.0827 | 0.0682 | 0.0446 |
| 0.12 | 0.1124 | 0.0863 | 0.0597 |
| 0.14 | 0.1446 | 0.1012 | 0.0745 |
| 0.16 | 0.1744 | 0.1128 | 0.0884 |
| 0.18 | 0.1902 | 0.1213 | 0.1008 |
| 0.20 | 0.1843 | 0.1275 | 0.1117 |
| 0.22 | 0.1612 | 0.1322 | 0.1210 |
| 0.24 | 0.1318 | 0.1359 | 0.1290 |

Its rises and masses are found in the same way.

| Along | Rise (meV) | Mass (mₑ) |
| --- | --- | --- |
| (0.12, −0.13, 0.99) | 14.40 | 0.42 |
| (0.25, 0.96, 0.09) | 13.30 | 0.46 |
| (0.96, −0.24, −0.14) | 8.20 | 0.74 |

#### Effective masses

The mass that counts for conduction averages over every valley and band that the carriers occupy. With one time τ between collisions, σ = ne²τ/m, so the calculated σ/τ and n give the tensor 1/m without any knowledge of τ.

For holes at 300 K, BoltzTraP2 returned these densities and conductivities, with σ/τ in 10¹⁶ S/(m s):

| Fermi level into the band (eV) | Holes per cm³ | xx | xy | xz | yy | yz | zz |
| --- | --- | --- | --- | --- | --- | --- | --- |
| −0.260 | 1.29×10¹⁶ | 0.0106 | 0.0009 | −0.0006 | 0.0020 | −0.0006 | 0.0017 |
| −0.240 | 2.79×10¹⁶ | 0.0229 | 0.0019 | −0.0014 | 0.0042 | −0.0012 | 0.0037 |
| −0.220 | 6.04×10¹⁶ | 0.0496 | 0.0041 | −0.0030 | 0.0092 | −0.0027 | 0.0081 |
| −0.200 | 1.31×10¹⁷ | 0.1076 | 0.0088 | −0.0065 | 0.0199 | −0.0058 | 0.0176 |
| −0.180 | 2.84×10¹⁷ | 0.2331 | 0.0191 | −0.0140 | 0.0431 | −0.0127 | 0.0380 |
| −0.160 | 6.15×10¹⁷ | 0.5050 | 0.0415 | −0.0303 | 0.0934 | −0.0274 | 0.0824 |
| −0.140 | 1.33×10¹⁸ | 1.0934 | 0.0897 | −0.0654 | 0.2023 | −0.0592 | 0.1782 |
| −0.120 | 2.88×10¹⁸ | 2.3640 | 0.1937 | −0.1407 | 0.4375 | −0.1278 | 0.3846 |
| −0.100 | 6.21×10¹⁸ | 5.0956 | 0.4162 | −0.3001 | 0.9438 | −0.2742 | 0.8258 |
| −0.080 | 1.33×10¹⁹ | 10.9137 | 0.8858 | −0.6283 | 2.0250 | −0.5815 | 1.7549 |
| −0.060 | 2.82×10¹⁹ | 23.0672 | 1.8476 | −1.2651 | 4.2961 | −1.2038 | 3.6488 |
| −0.040 | 5.82×10¹⁹ | 47.4901 | 3.7039 | −2.3483 | 8.9123 | −2.3765 | 7.2693 |

Between those rows, the 1.0×10¹⁷ holes per cm³ of a net doping of 10¹⁷ have this σ/τ, in the same unit:

```
    0.082128     0.006745    -0.004930
    0.006745     0.015188    -0.004458
   -0.004930    -0.004458     0.013401
```

Dividing by ne²/mₑ = 0.2818, also in that unit, gives 1/m in 1/mₑ:

```
    0.29145     0.02394    -0.01749
    0.02394     0.05390    -0.01582
   -0.01749    -0.01582     0.04756
```

Its principal masses are 3.4 along (0.99, 0.10, −0.08), 16 along [0 1 −1] and 29 along (−0.01, 0.64, 0.77). The conductivity mass of grains side by side is their harmonic mean, 7.64 mₑ. The Fermi level lies 0.207 eV from the edge, inside the gap, where one parabolic band of free electrons would hold 8.36×10¹⁵ per cm³. The density-of-states mass is therefore (1.00×10¹⁷/8.36×10¹⁵)^(2/3) = 5.23 mₑ.

With four different tenths of the k-points left out of the fit, though never the two at the edges, the conductivity mass is 7.684, 7.867, 7.636 and 7.734. Its largest change, 0.23 mₑ, is taken as the error from the sampling.

For electrons at 300 K, BoltzTraP2 returned these densities and conductivities, with σ/τ in 10¹⁶ S/(m s):

| Fermi level into the band (eV) | Electrons per cm³ | xx | xy | xz | yy | yz | zz |
| --- | --- | --- | --- | --- | --- | --- | --- |
| −0.186 | 1.06×10¹⁶ | 0.0222 | 0.0030 | 0.0038 | 0.0349 | −0.0023 | 0.0500 |
| −0.166 | 2.29×10¹⁶ | 0.0482 | 0.0066 | 0.0082 | 0.0756 | −0.0050 | 0.1084 |
| −0.146 | 4.96×10¹⁶ | 0.1043 | 0.0142 | 0.0178 | 0.1636 | −0.0108 | 0.2349 |
| −0.126 | 1.07×10¹⁷ | 0.2257 | 0.0307 | 0.0385 | 0.3541 | −0.0235 | 0.5084 |
| −0.106 | 2.32×10¹⁷ | 0.4875 | 0.0664 | 0.0832 | 0.7648 | −0.0510 | 1.0987 |
| −0.086 | 5.01×10¹⁷ | 1.0489 | 0.1431 | 0.1793 | 1.6450 | −0.1111 | 2.3662 |
| −0.066 | 1.07×10¹⁸ | 2.2379 | 0.3064 | 0.3842 | 3.5074 | −0.2433 | 5.0587 |
| −0.046 | 2.28×10¹⁸ | 4.6939 | 0.6470 | 0.8127 | 7.3462 | −0.5380 | 10.6564 |
| −0.026 | 4.72×10¹⁸ | 9.5319 | 1.3312 | 1.6776 | 14.8747 | −1.2064 | 21.8276 |
| −0.006 | 9.46×10¹⁸ | 18.3219 | 2.6191 | 3.3194 | 28.4286 | −2.7370 | 42.6398 |
| +0.014 | 1.80×10¹⁹ | 32.5440 | 4.8225 | 6.1639 | 49.9674 | −6.1681 | 77.8508 |
| +0.034 | 3.24×10¹⁹ | 52.6453 | 8.1717 | 10.5633 | 79.4237 | −13.3572 | 131.3590 |
| +0.054 | 5.52×10¹⁹ | 77.5966 | 12.6378 | 16.5659 | 114.0860 | −26.9199 | 205.2720 |
| +0.074 | 9.03×10¹⁹ | 105.2870 | 17.7831 | 23.6603 | 149.9560 | −49.4639 | 299.9570 |

Between those rows, the 1.0×10¹⁷ electrons per cm³ of a net doping of 10¹⁷ have this σ/τ, in the same unit:

```
    0.2103     0.0286     0.0358
    0.0286     0.3299    -0.0219
    0.0358    -0.0219     0.4736
```

Dividing by ne²/mₑ = 0.2818, also in that unit, gives 1/m in 1/mₑ:

```
    0.746     0.102     0.127
    0.102     1.171    -0.078
    0.127    -0.078     1.681
```

Its principal masses are 0.59 along (0.12, −0.12, 0.99), 0.84 along [1 1 0] and 1.4 along (0.96, −0.23, −0.14). The conductivity mass of grains side by side is their harmonic mean, 0.834 mₑ. The Fermi level lies 0.128 eV from the edge, inside the gap, where one parabolic band of free electrons would hold 1.78×10¹⁷ per cm³. The density-of-states mass is therefore (1.00×10¹⁷/1.78×10¹⁷)^(2/3) = 0.680 mₑ.

With four different tenths of the k-points left out of the fit, though never the two at the edges, the conductivity mass is 0.8581, 0.8276, 0.8461 and 0.8329. Its largest change, 0.024 mₑ, is taken as the error from the sampling. BoltzTraP2's four fits and sums, for both carriers, took 11 s on 4 CPUs (AMD EPYC).

Hotter carriers reach further from the edge, where a band is no longer a parabola and other valleys begin:

| Carriers | T (K) | Lightest | Middle | Heaviest | Conductivity mass | Density-of-states mass |
| --- | --- | --- | --- | --- | --- | --- |
| holes | 300 | 3.39 | 15.9 | 28.9 | 7.64 | 5.23 |
| holes | 600 | 3.93 | 18.5 | over 30 | 8.79 | 4.29 |
| holes | 900 | 4.79 | 19.9 | over 30 | 10.3 | 3.90 |
| electrons | 300 | 0.586 | 0.841 | 1.42 | 0.834 | 0.680 |
| electrons | 600 | 1.20 | 2.36 | 3.82 | 1.97 | 1.07 |
| electrons | 900 | 2.10 | 4.59 | 7.28 | 3.61 | 1.38 |

#### The undoped crystal

A band holds carriers as N = 2(m kT/2πħ²)^(3/2) levels at its edge would, with m the density-of-states mass above. Heat then excites nᵢ = √(N_c N_v) exp(−E_g/2kT) of each kind. The gap is 1.667 + 0.929 = 2.596 eV, with the correction from the dielectric-dependent hybrid of r²SCAN, and is kept at its value for atoms at rest. Hybrids differ in how much exact exchange they mix in, and so in the gap. In the calculation of this polymorph's optics, HSE06 widens it by 2.250 − 1.652 = 0.598 eV. That would multiply nᵢ at 300 K by exp((0.929 − 0.598) eV/2kT), which is about 600, and shows how uncertain nᵢ is.

| T (K) | N_c (per cm³) | N_v (per cm³) | E_g/2kT | nᵢ (per cm³) | Fermi level above the valence top (eV) |
| --- | --- | --- | --- | --- | --- |
| 300 | 1.41×10¹⁹ | 3.00×10²⁰ | 50.21 | 0.0102 | 1.338 |
| 600 | 7.89×10¹⁹ | 6.31×10²⁰ | 25.10 | 2.79×10⁹ | 1.352 |
| 900 | 2.12×10²⁰ | 1.00×10²¹ | 16.74 | 2.49×10¹³ | 1.358 |

#### The Hall effect

With one kind of carrier alone, a Hall measurement gives n/r in place of the carriers' density n. With one time between collisions, the factor r is 1 for a single parabolic band, and departs from it where bands are warped or where light and heavy carriers conduct together. The sums were taken on a mesh of 105×35×33. For each carrier, S is the sum of v²(−∂f/∂E) along an axis, in 1/mₑ, and A is that of the slopes times the band's curvature in the plane of two axes, in 1/mₑ². For a field along axis 3, r₃ = A₁₂/(S₁S₂), and likewise for the others. None is given where the carriers would have to move along an axis with a mass over 3, since they would hop. A time that changes with energy would raise r. The fit and these sums took 6 s on 16 CPUs (AMD EPYC).

For electrons, axes 1, 2 and 3 lie along (0.12, −0.12, 0.99), [1 1 0] and (0.96, −0.23, −0.14).

| T (K) | Per cm³ | S₁ | S₂ | S₃ | A₂₃ | A₁₃ | A₁₂ | r₁ | r₂ | r₃ |
| --- | --- | --- | --- | --- | --- | --- | --- | --- | --- | --- |
| 300 | 10¹⁷ | 1.706 | 1.189 | 0.7025 | 1.067 | 1.389 | 2.361 | 1.28 | 1.16 | 1.16 |
| 300 | 10¹⁹ | 1.626 | 1.077 | 0.6382 | 0.9036 | 1.223 | 2.078 | 1.32 | 1.18 | 1.19 |
| 300 | 10²⁰ | 1.194 | 0.5560 | 0.3519 | 0.2979 | 0.5463 | 0.8811 | 1.54 | 1.30 | 1.35 |
| 600 | 10¹⁷ | 0.8282 | 0.4299 | 0.2641 | 0.2623 | 0.4123 | 0.6926 | 2.32 | 1.89 | 1.96 |
| 600 | 10¹⁹ | 0.8091 | 0.4136 | 0.2547 | 0.2451 | 0.3914 | 0.6568 | 2.34 | 1.90 | 1.98 |
| 600 | 10²⁰ | 0.6745 | 0.3098 | 0.1941 | 0.1448 | 0.2619 | 0.4370 | 2.42 | 2.00 | 2.13 |
| 900 | 10¹⁷ | 0.4697 | 0.2222 | 0.1385 | 0.09827 | 0.1722 | 0.2924 | 3.20 | 2.65 | 2.84 |
| 900 | 10¹⁹ | 0.4638 | 0.2185 | 0.1362 | 0.09498 | 0.1677 | 0.2848 | 3.20 | 2.66 | 2.85 |
| 900 | 10²⁰ | 0.4169 | 0.1898 | 0.1190 | 0.07124 | 0.1338 | 0.2282 | 3.17 | 2.70 | 2.93 |

### The polymorph's means

Each ordering counts by the share that it stands for at 300 K, among those that have the value.

| Ordering | Share | Holes' mass | Electrons' mass |
| --- | --- | --- | --- |
| F1-1 | 0.160 | 4.61 | 0.735 |
| F1-80 | 0.833 | 7.64 | 0.834 |
| Mean | 0.992 | 7.15 | 0.818 |

#### Limits

A mass's error bar is its largest change when a tenth of the k-points is left out of the fit. That covers the sampling alone, and not the functional or the model. Spin–orbit coupling is left out of F1-1 and F1-80, though heavy elements make up much of a band edge in the run that relaxed the cell, so that side's mass is uncertain. No Boltzmann mobility of F1-1 is given for holes. The holes' conductivity mass is over 3 electron masses, so they would go only about an atomic spacing between collisions, and band transport doesn't describe them. No Boltzmann mobility of F1-1 is given for electrons. It would need the static permittivity and the elastic constants of this cell from DFT. Whether the crystal can be doped is a question for its defects.

## Thermoelectric transport

The bands are VASP's, in r²SCAN, with a Hubbard U where the polymorph has one.

### Thermoelectric transport in Si3Sn2Se9O (F1)

The values are means over the orderings F1-1 (16%) and F1-80 (83%), by the shares that they stand for at 300 K. The other 1% of the polymorph is left out, and may differ. Each is treated as a perfect crystal, so the scattering by disorder among them is left out. The bands, and any rates of scattering, are those of the calculation of the carriers.

### Ordering F1-1

#### From the bands alone

The Seebeck coefficient S is the mean entropy that a carrier takes with it, over its charge. It depends on how the time between collisions changes with energy, and not on its size, so with few carriers, all of one kind, the bands nearly settle it. Rigid bands are filled to each doping. Two simple models show how much it hangs on the scattering: one time for all carriers, and a rate in proportion to the density of states, as sound waves give. σ/τ is the conductivity for each second of that one time. A mean S is tr(σS)/tr σ, in which each direction counts by its conductivity, so off-diagonal terms can put it outside the three entries shown. The second model's rate can turn the sign of S, which is that model's doing and no prediction. Where heat excites about as many carriers as the doping gives, electrons and holes cancel in S, which then hangs on the gap and on the ratio of their times.

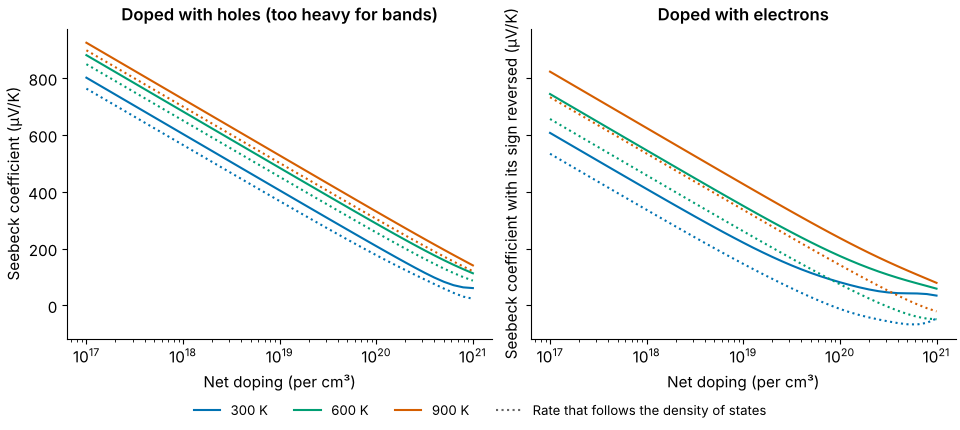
The Seebeck coefficient of ordering F1-1 of Si3Sn2Se9O (F1) from its bands alone, for grains side by side. Solid lines give every carrier the same time between collisions, and dotted ones a rate of scattering in proportion to the density of states. Where the carriers are too heavy for bands, the values are only formal.

With holes, which are too heavy for band transport, so that these are formal values, BoltzTraP2's sums give the following, with S in μV/K:

| T (K) | Net doping per cm³ | Fermi level into the band (eV) | S xx | S yy | S zz | Mean S | Mean S in the second model | σ/τ (S/(m s)) |
| --- | --- | --- | --- | --- | --- | --- | --- | --- |
| 300 | 10¹⁷ | −0.192 | +853 | +769 | +793 | +802 | +763 | 6.11×10¹⁴ |
| 300 | 3×10¹⁷ | −0.164 | +758 | +674 | +698 | +707 | +669 | 1.83×10¹⁵ |
| 300 | 10¹⁸ | −0.132 | +654 | +571 | +594 | +603 | +565 | 6.10×10¹⁵ |
| 300 | 3×10¹⁸ | −0.104 | +560 | +476 | +500 | +509 | +470 | 1.83×10¹⁶ |
| 300 | 10¹⁹ | −0.072 | +457 | +372 | +396 | +405 | +367 | 6.05×10¹⁶ |
| 300 | 3×10¹⁹ | −0.043 | +363 | +277 | +302 | +311 | +275 | 1.78×10¹⁷ |
| 300 | 10²⁰ | −0.008 | +262 | +171 | +200 | +209 | +177 | 5.55×10¹⁷ |
| 300 | 3×10²⁰ | +0.030 | +174 | +71 | +110 | +119 | +95 | 1.39×10¹⁸ |
| 300 | 10²¹ | +0.097 | +88 | +35 | +58 | +61 | +24 | 2.87×10¹⁸ |
| 600 | 10¹⁷ | −0.437 | +917 | +849 | +879 | +881 | +849 | 3.78×10¹⁴ |
| 600 | 3×10¹⁷ | −0.381 | +822 | +754 | +785 | +786 | +755 | 1.13×10¹⁵ |
| 600 | 10¹⁸ | −0.318 | +718 | +650 | +681 | +683 | +651 | 3.78×10¹⁵ |
| 600 | 3×10¹⁸ | −0.261 | +624 | +556 | +586 | +588 | +556 | 1.13×10¹⁶ |
| 600 | 10¹⁹ | −0.199 | +520 | +452 | +483 | +484 | +453 | 3.77×10¹⁶ |
| 600 | 3×10¹⁹ | −0.141 | +425 | +358 | +389 | +390 | +359 | 1.12×10¹⁷ |
| 600 | 10²⁰ | −0.076 | +322 | +256 | +287 | +288 | +257 | 3.61×10¹⁷ |
| 600 | 3×10²⁰ | −0.012 | +227 | +169 | +199 | +198 | +168 | 9.97×10¹⁷ |
| 600 | 10²¹ | +0.078 | +123 | +104 | +122 | +113 | +87 | 2.65×10¹⁸ |
| 900 | 10¹⁷ | −0.700 | +938 | +910 | +933 | +925 | +898 | 2.88×10¹⁴ |
| 900 | 3×10¹⁷ | −0.615 | +844 | +816 | +838 | +830 | +804 | 8.65×10¹⁴ |
| 900 | 10¹⁸ | −0.522 | +740 | +712 | +734 | +726 | +700 | 2.88×10¹⁵ |
| 900 | 3×10¹⁸ | −0.437 | +645 | +617 | +640 | +632 | +605 | 8.64×10¹⁵ |
| 900 | 10¹⁹ | −0.343 | +541 | +514 | +536 | +528 | +502 | 2.88×10¹⁶ |
| 900 | 3×10¹⁹ | −0.257 | +447 | +420 | +442 | +434 | +407 | 8.58×10¹⁶ |
| 900 | 10²⁰ | −0.161 | +342 | +318 | +339 | +331 | +305 | 2.81×10¹⁷ |
| 900 | 3×10²⁰ | −0.069 | +247 | +229 | +248 | +238 | +213 | 8.02×10¹⁷ |
| 900 | 10²¹ | +0.049 | +138 | +146 | +156 | +141 | +121 | 2.31×10¹⁸ |

With four different tenths of the k-points left out of the fit, the mean S at 300 K and 10¹⁹ holes per cm³ is +404.9, +403.5, +404.8 and +404.7.

With electrons, BoltzTraP2's sums give the following, with S in μV/K:

| T (K) | Net doping per cm³ | Fermi level into the band (eV) | S xx | S yy | S zz | Mean S | Mean S in the second model | σ/τ (S/(m s)) |
| --- | --- | --- | --- | --- | --- | --- | --- | --- |
| 300 | 10¹⁷ | −0.122 | −619 | −594 | −609 | −607 | −534 | 3.83×10¹⁵ |
| 300 | 3×10¹⁷ | −0.094 | −525 | −500 | −515 | −513 | −440 | 1.15×10¹⁶ |
| 300 | 10¹⁸ | −0.062 | −422 | −396 | −412 | −410 | −337 | 3.80×10¹⁶ |
| 300 | 3×10¹⁸ | −0.033 | −330 | −303 | −320 | −318 | −244 | 1.12×10¹⁷ |
| 300 | 10¹⁹ | +0.002 | −234 | −205 | −223 | −221 | −146 | 3.50×10¹⁷ |
| 300 | 3×10¹⁹ | +0.040 | −160 | −123 | −146 | −144 | −64 | 8.90×10¹⁷ |
| 300 | 10²⁰ | +0.089 | −99 | −54 | −83 | −82 | +12 | 1.96×10¹⁸ |
| 300 | 3×10²⁰ | +0.144 | −52 | −40 | −65 | −47 | +55 | 3.12×10¹⁸ |
| 300 | 10²¹ | +0.216 | −9 | −9 | −45 | −35 | +46 | 4.75×10¹⁸ |
| 600 | 10¹⁷ | −0.337 | −754 | −723 | −756 | −744 | −656 | 1.52×10¹⁵ |
| 600 | 3×10¹⁷ | −0.280 | −659 | −628 | −661 | −650 | −562 | 4.55×10¹⁵ |
| 600 | 10¹⁸ | −0.217 | −555 | −524 | −558 | −546 | −458 | 1.51×10¹⁶ |
| 600 | 3×10¹⁸ | −0.160 | −461 | −430 | −464 | −452 | −364 | 4.50×10¹⁶ |
| 600 | 10¹⁹ | −0.097 | −359 | −329 | −363 | −351 | −261 | 1.46×10¹⁷ |
| 600 | 3×10¹⁹ | −0.038 | −270 | −239 | −275 | −262 | −170 | 4.09×10¹⁷ |
| 600 | 10²⁰ | +0.031 | −179 | −152 | −190 | −174 | −75 | 1.12×10¹⁸ |
| 600 | 3×10²⁰ | +0.102 | −107 | −91 | −132 | −111 | +2 | 2.31×10¹⁸ |
| 600 | 10²¹ | +0.198 | −38 | −30 | −74 | −59 | +48 | 4.16×10¹⁸ |
| 900 | 10¹⁷ | −0.589 | −823 | −802 | −840 | −823 | −733 | 7.91×10¹⁴ |
| 900 | 3×10¹⁷ | −0.503 | −728 | −707 | −746 | −728 | −638 | 2.37×10¹⁵ |
| 900 | 10¹⁸ | −0.410 | −624 | −603 | −642 | −625 | −535 | 7.90×10¹⁵ |
| 900 | 3×10¹⁸ | −0.325 | −530 | −509 | −548 | −530 | −440 | 2.36×10¹⁶ |
| 900 | 10¹⁹ | −0.231 | −427 | −406 | −445 | −427 | −337 | 7.79×10¹⁶ |
| 900 | 3×10¹⁹ | −0.144 | −333 | −313 | −352 | −335 | −243 | 2.27×10¹⁷ |
| 900 | 10²⁰ | −0.047 | −234 | −216 | −255 | −237 | −142 | 6.87×10¹⁷ |
| 900 | 3×10²⁰ | +0.048 | −149 | −134 | −175 | −157 | −56 | 1.66×10¹⁸ |
| 900 | 10²¹ | +0.172 | −64 | −53 | −92 | −80 | +21 | 3.52×10¹⁸ |

With four different tenths of the k-points left out of the fit, the mean S at 300 K and 10¹⁹ electrons per cm³ is −219.9, −220.1, −221.9 and −218.3.

### Ordering F1-80

#### From the bands alone

The Seebeck coefficient S is the mean entropy that a carrier takes with it, over its charge. It depends on how the time between collisions changes with energy, and not on its size, so with few carriers, all of one kind, the bands nearly settle it. Rigid bands are filled to each doping. Two simple models show how much it hangs on the scattering: one time for all carriers, and a rate in proportion to the density of states, as sound waves give. σ/τ is the conductivity for each second of that one time. A mean S is tr(σS)/tr σ, in which each direction counts by its conductivity, so off-diagonal terms can put it outside the three entries shown. The second model's rate can turn the sign of S, which is that model's doing and no prediction. Where heat excites about as many carriers as the doping gives, electrons and holes cancel in S, which then hangs on the gap and on the ratio of their times.

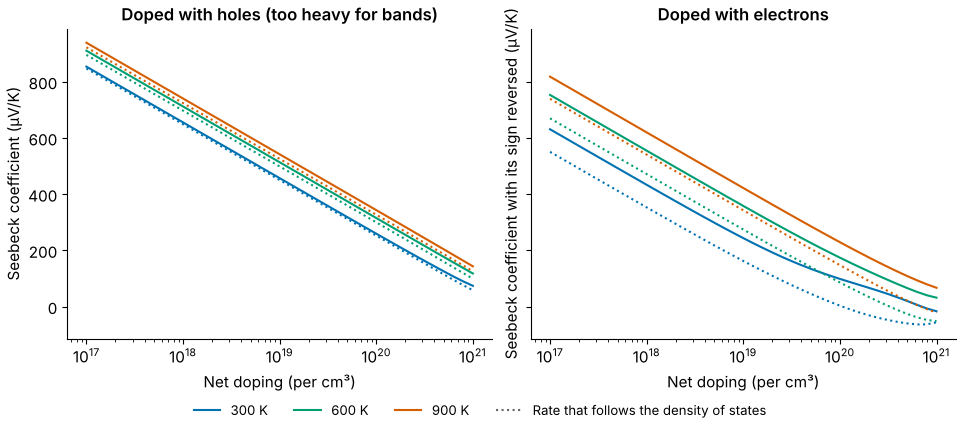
The Seebeck coefficient of ordering F1-80 of Si3Sn2Se9O (F1) from its bands alone, for grains side by side. Solid lines give every carrier the same time between collisions, and dotted ones a rate of scattering in proportion to the density of states. Where the carriers are too heavy for bands, the values are only formal.

With holes, which are too heavy for band transport, so that these are formal values, BoltzTraP2's sums give the following, with S in μV/K:

| T (K) | Net doping per cm³ | Fermi level into the band (eV) | S xx | S yy | S zz | Mean S | Mean S in the second model | σ/τ (S/(m s)) |
| --- | --- | --- | --- | --- | --- | --- | --- | --- |
| 300 | 10¹⁷ | −0.207 | +862 | +881 | +813 | +854 | +847 | 3.69×10¹⁴ |
| 300 | 3×10¹⁷ | −0.179 | +768 | +786 | +719 | +759 | +752 | 1.11×10¹⁵ |
| 300 | 10¹⁸ | −0.147 | +664 | +682 | +615 | +655 | +649 | 3.69×10¹⁵ |
| 300 | 3×10¹⁸ | −0.119 | +569 | +588 | +520 | +561 | +554 | 1.11×10¹⁶ |
| 300 | 10¹⁹ | −0.088 | +465 | +483 | +417 | +457 | +450 | 3.68×10¹⁶ |
| 300 | 3×10¹⁹ | −0.058 | +370 | +388 | +323 | +362 | +356 | 1.10×10¹⁷ |
| 300 | 10²⁰ | −0.024 | +266 | +281 | +223 | +259 | +252 | 3.62×10¹⁷ |
| 300 | 3×10²⁰ | +0.014 | +169 | +176 | +147 | +167 | +158 | 1.06×10¹⁸ |
| 300 | 10²¹ | +0.082 | +69 | +55 | +125 | +74 | +58 | 3.23×10¹⁸ |
| 600 | 10¹⁷ | −0.452 | +905 | +918 | +938 | +910 | +896 | 3.20×10¹⁴ |
| 600 | 3×10¹⁷ | −0.396 | +810 | +823 | +844 | +816 | +801 | 9.61×10¹⁴ |
| 600 | 10¹⁸ | −0.333 | +706 | +719 | +740 | +712 | +697 | 3.20×10¹⁵ |
| 600 | 3×10¹⁸ | −0.276 | +612 | +624 | +645 | +617 | +602 | 9.61×10¹⁵ |
| 600 | 10¹⁹ | −0.214 | +508 | +521 | +542 | +513 | +499 | 3.20×10¹⁶ |
| 600 | 3×10¹⁹ | −0.156 | +413 | +426 | +448 | +419 | +404 | 9.58×10¹⁶ |
| 600 | 10²⁰ | −0.091 | +309 | +321 | +348 | +315 | +300 | 3.17×10¹⁷ |
| 600 | 3×10²⁰ | −0.026 | +212 | +225 | +262 | +220 | +204 | 9.28×10¹⁷ |
| 600 | 10²¹ | +0.065 | +104 | +126 | +177 | +118 | +99 | 2.82×10¹⁸ |
| 900 | 10¹⁷ | −0.715 | +926 | +948 | +990 | +939 | +922 | 2.74×10¹⁴ |
| 900 | 3×10¹⁷ | −0.629 | +831 | +854 | +896 | +844 | +828 | 8.21×10¹⁴ |
| 900 | 10¹⁸ | −0.536 | +728 | +750 | +792 | +740 | +724 | 2.74×10¹⁵ |
| 900 | 3×10¹⁸ | −0.451 | +633 | +655 | +697 | +646 | +629 | 8.21×10¹⁵ |
| 900 | 10¹⁹ | −0.357 | +529 | +551 | +594 | +542 | +526 | 2.73×10¹⁶ |
| 900 | 3×10¹⁹ | −0.271 | +434 | +457 | +499 | +447 | +431 | 8.18×10¹⁶ |
| 900 | 10²⁰ | −0.175 | +330 | +353 | +396 | +343 | +327 | 2.70×10¹⁷ |
| 900 | 3×10²⁰ | −0.083 | +234 | +258 | +304 | +248 | +231 | 7.92×10¹⁷ |
| 900 | 10²¹ | +0.036 | +125 | +156 | +203 | +143 | +126 | 2.40×10¹⁸ |

With four different tenths of the k-points left out of the fit, the mean S at 300 K and 10¹⁹ holes per cm³ is +456.6, +458.5, +457.0 and +456.4.

With electrons, BoltzTraP2's sums give the following, with S in μV/K:

| T (K) | Net doping per cm³ | Fermi level into the band (eV) | S xx | S yy | S zz | Mean S | Mean S in the second model | σ/τ (S/(m s)) |
| --- | --- | --- | --- | --- | --- | --- | --- | --- |
| 300 | 10¹⁷ | −0.128 | −621 | −612 | −646 | −631 | −550 | 3.38×10¹⁵ |
| 300 | 3×10¹⁷ | −0.099 | −526 | −518 | −551 | −536 | −456 | 1.01×10¹⁶ |
| 300 | 10¹⁸ | −0.068 | −423 | −414 | −448 | −433 | −353 | 3.36×10¹⁶ |
| 300 | 3×10¹⁸ | −0.039 | −330 | −321 | −356 | −341 | −260 | 9.91×10¹⁶ |
| 300 | 10¹⁹ | −0.004 | −233 | −223 | −259 | −244 | −162 | 3.14×10¹⁷ |
| 300 | 3×10¹⁹ | +0.031 | −153 | −141 | −180 | −165 | −80 | 8.24×10¹⁷ |
| 300 | 10²⁰ | +0.078 | −84 | −70 | −110 | −99 | −3 | 1.97×10¹⁸ |
| 300 | 3×10²⁰ | +0.130 | −33 | −43 | −54 | −47 | +46 | 3.47×10¹⁸ |
| 300 | 10²¹ | +0.210 | +18 | −5 | +19 | +17 | +56 | 3.86×10¹⁸ |
| 600 | 10¹⁷ | −0.345 | −741 | −737 | −764 | −753 | −670 | 1.43×10¹⁵ |
| 600 | 3×10¹⁷ | −0.288 | −646 | −642 | −669 | −658 | −575 | 4.29×10¹⁵ |
| 600 | 10¹⁸ | −0.226 | −542 | −539 | −565 | −555 | −471 | 1.43×10¹⁶ |
| 600 | 3×10¹⁸ | −0.169 | −448 | −444 | −471 | −461 | −377 | 4.25×10¹⁶ |
| 600 | 10¹⁹ | −0.106 | −346 | −342 | −369 | −358 | −274 | 1.39×10¹⁷ |
| 600 | 3×10¹⁹ | −0.047 | −255 | −252 | −277 | −267 | −182 | 3.93×10¹⁷ |
| 600 | 10²⁰ | +0.022 | −162 | −162 | −183 | −174 | −86 | 1.11×10¹⁸ |
| 600 | 3×10²⁰ | +0.094 | −88 | −98 | −104 | −98 | −6 | 2.33×10¹⁸ |
| 600 | 10²¹ | +0.198 | −33 | −46 | −33 | −32 | +52 | 3.62×10¹⁸ |
| 900 | 10¹⁷ | −0.594 | −810 | −813 | −825 | −818 | −739 | 7.80×10¹⁴ |
| 900 | 3×10¹⁷ | −0.509 | −715 | −718 | −730 | −723 | −644 | 2.34×10¹⁵ |
| 900 | 10¹⁸ | −0.415 | −611 | −615 | −627 | −620 | −541 | 7.79×10¹⁵ |
| 900 | 3×10¹⁸ | −0.330 | −517 | −520 | −532 | −525 | −446 | 2.33×10¹⁶ |
| 900 | 10¹⁹ | −0.236 | −414 | −417 | −429 | −422 | −343 | 7.69×10¹⁶ |
| 900 | 3×10¹⁹ | −0.150 | −321 | −324 | −335 | −329 | −249 | 2.24×10¹⁷ |
| 900 | 10²⁰ | −0.052 | −222 | −227 | −235 | −229 | −148 | 6.82×10¹⁷ |
| 900 | 3×10²⁰ | +0.044 | −139 | −148 | −149 | −144 | −59 | 1.64×10¹⁸ |
| 900 | 10²¹ | +0.174 | −70 | −78 | −67 | −67 | +21 | 3.20×10¹⁸ |

With four different tenths of the k-points left out of the fit, the mean S at 300 K and 10¹⁹ electrons per cm³ is −248.6, −243.1, −245.1 and −243.4.

#### Limits

The error bar on a Seebeck coefficient from the bands alone is its largest change when a tenth of the k-points is left out of the fit. That covers the sampling alone, and not the functional or the model. Spin–orbit coupling is left out of F1-1 and F1-80, though heavy elements make up much of a band edge in the run that relaxed the cell, so that side's mass is uncertain. No power factor of F1-1 is given for holes. The holes' conductivity mass is over 3 electron masses, so they would go only about an atomic spacing between collisions, and band transport doesn't describe them. No power factor of F1-1 is given for electrons. It would need the static permittivity and the elastic constants of this cell from DFT. The holes are so heavy that they may hop, and the Seebeck coefficient of a band then doesn't apply. The bands are taken as rigid, and as they are at 0 K. Whether the crystal can be doped so far, or survives these temperatures, isn't decided here.
